# Simulated properties of CoSn4S2N2O12, polymorph S6 (part 1 of 3)

The nominal charges in CoSn4S2N2O12 are Co +2, Sn +4, S +6, N -3 and O -2. A structure search gave the polymorphs and their orderings their names. “The learned potential” is the interatomic potential of that search. PET-MAD and PET-OMat are open learned potentials, and are named wherever they're used. Our DFT code, like VASP, is a plane-wave DFT code. These logs supplement a report on the compound, whose other calculations supply the inputs that aren't derived here.

S6, an ordered state, as relaxed in r²SCAN+rVV10 with no U, in fractional coordinates:
P1; a 4.677, b 6.416, c 19.920, α 80.8, β 88.1, γ 90.0
Co 0.231 0.783 0.619
Co 0.231 0.322 0.619
Sn 0.643 0.374 0.977
Sn 0.161 0.182 0.856
Sn 0.667 0.493 0.738
Sn 0.124 0.069 0.101
Sn 0.638 0.873 0.979
Sn 0.161 0.686 0.856
Sn 0.673 0.997 0.730
Sn 0.124 0.556 0.101
S 0.937 0.053 0.618
S 0.806 0.227 0.273
S 0.737 0.585 0.553
S 0.588 0.764 0.198
N 0.149 0.137 0.463
N 0.965 0.147 0.430
N 0.454 0.593 0.382
N 0.454 0.764 0.383
O 0.346 0.336 0.055
O 0.836 0.100 0.024
O 0.441 0.144 0.934
O 0.381 0.454 0.817
O 0.453 0.275 0.697
O 0.892 0.227 0.775
O 0.554 0.772 0.553
O 0.453 0.752 0.697
O 0.959 0.030 0.283
O 0.433 0.969 0.176
O 0.836 0.602 0.024
O 0.947 0.289 0.149
O 0.441 0.647 0.934
O 0.945 0.412 0.900
O 0.943 0.912 0.900
O 0.381 0.956 0.812
O 0.962 0.611 0.502
O 0.892 0.722 0.775
O 0.555 0.399 0.553
O 0.908 0.550 0.624
O 0.959 0.413 0.283
O 0.433 0.582 0.176
O 0.313 0.836 0.055
O 0.877 0.790 0.146
Co has 3 O at 1.89–2.12 Å; Sn has 5 or 6 O at 1.99–2.18 Å; S has 0 to 4 O at 1.42–1.68 Å; N–N contacts of 1.10 Å.
By those neighbours, the Co polyhedra share corners with one another and form isolated groups; the Sn polyhedra share corners and edges with one another and form sheets; no two S share an anion. All the bonds between cations and anions together form isolated groups and sheets.

A calculation below may use another cell or other axes, or relax the structure again.

## Magnetism of CoSn4S2N2O12, polymorph S6

The report has this polymorph's magnetic study, which fixed its Hubbard U as follows.

Our DFT code, linear response in r²SCAN+U, polymorph S6, in a first state, with U in = Co 4.0 eV, cell repeated 2×1×1
Crystal: 84 atoms, lattice volume = 1179.313 Å³
Co (atom 32 and its equivalents): n₀ = 7.2370, χ₀ = -0.0838 eV⁻¹, χ = -0.0605 eV⁻¹, U = 4.586 eV
Co (atom 33 and its equivalents): n₀ = 7.2369, χ₀ = -0.0838 eV⁻¹, χ = -0.0605 eV⁻¹, U = 4.584 eV

Our DFT code, linear response in r²SCAN+U, polymorph S6, in the lowest state of that study, with U in = Co 4.58 eV, cell repeated 2×1×1
Crystal: 84 atoms, lattice volume = 1179.313 Å³
Co (atom 32 and its equivalents): n₀ = 7.2238, χ₀ = -0.0764 eV⁻¹, χ = -0.0567 eV⁻¹, U = 4.549 eV
Co (atom 33 and its equivalents): n₀ = 7.2237, χ₀ = -0.0764 eV⁻¹, χ = -0.0567 eV⁻¹, U = 4.547 eV

U by element, polymorph S6. The U used comes from the state before the last search, as the mean over that element's sites, and the last column is how far it moves when recalculated in that search's lowest state
element  U used (eV)  from             change (eV)
Co       4.58         linear response  -0.03

## The Hubbard U of CoSn4S2N2O12, polymorph S6

Semilocal functionals spread the electrons of a partly filled d or f shell too far, because each electron partly repels itself. DFT+U adds a penalty on fractional occupations of that shell, and its strength U has to come from somewhere. Here it is calculated in two ways, in VASP 6.6.1 with r²SCAN.

The structure is polymorph S6. These are its lattice vectors in Å, and its atoms with their fractional coordinates:

```
   4.6769   -0.0007    0.0029
   0.0013    6.4157    0.0039
   0.6610    3.1803   19.6539
1 N 0.1495 0.1372 0.4634
2 N 0.9654 0.1472 0.4304
3 N 0.4538 0.5933 0.3820
4 N 0.4539 0.7640 0.3828
5 O 0.3459 0.3356 0.0548
6 O 0.8361 0.1003 0.0239
7 O 0.4407 0.1437 0.9341
8 O 0.3807 0.4535 0.8174
9 O 0.4535 0.2749 0.6968
10 O 0.8923 0.2274 0.7747
11 O 0.5545 0.7718 0.5534
12 O 0.4534 0.7523 0.6968
13 O 0.9592 0.0300 0.2830
14 O 0.4329 0.9691 0.1756
15 O 0.8361 0.6016 0.0239
16 O 0.9467 0.2888 0.1490
17 O 0.4407 0.6474 0.9341
18 O 0.9446 0.4125 0.9001
19 O 0.9431 0.9125 0.9000
20 O 0.3807 0.9563 0.8119
21 O 0.9618 0.6109 0.5022
22 O 0.8923 0.7222 0.7747
23 O 0.5549 0.3985 0.5535
24 O 0.9081 0.5498 0.6245
25 O 0.9587 0.4134 0.2835
26 O 0.4327 0.5819 0.1757
27 O 0.3129 0.8357 0.0546
28 O 0.8774 0.7904 0.1455
29 S 0.9373 0.0528 0.6183
30 S 0.8063 0.2270 0.2727
31 S 0.7371 0.5854 0.5530
32 S 0.5879 0.7641 0.1985
33 Co 0.2308 0.7832 0.6186
34 Co 0.2309 0.3219 0.6186
35 Sn 0.6428 0.3740 0.9774
36 Sn 0.1605 0.1824 0.8562
37 Sn 0.6665 0.4930 0.7382
38 Sn 0.1236 0.0693 0.1008
39 Sn 0.6378 0.8731 0.9792
40 Sn 0.1605 0.6861 0.8562
41 Sn 0.6733 0.9969 0.7302
42 Sn 0.1237 0.5562 0.1008
```

### The U that matches a hybrid functional

A hybrid functional removes part of the same self-interaction error as a U does, with no parameter for each element. So one way to fix U is to ask at which value r²SCAN+U leaves the same moment on the open shell as HSE06 does. That moment measures how far the shell's electrons are shared with its neighbours. All these runs have the cell of 42 atoms, a 3×2×1 k-mesh and a cutoff of 500 eV, so that they can be compared directly. The U has Dudarev's form, in which it stands for U − J. Every run starts from the orbitals at U = 4 eV, directly or through its neighbours in U, and is restarted if it doesn't settle, sometimes from free atoms. The inputs shown are excerpts, and the cycles shown are the last start's last. HSE06 has PRECFOCK = Fast. In the tables of moments, ion 33 is Co, ion 34 is Co.

#### r²SCAN+U at U = 0 eV

```
DAV:  10    -0.496717295330E+03   -0.14588E-03   -0.82043E-04  4664   0.299E-01    0.637E-02
DAV:  11    -0.496717256768E+03    0.38562E-04   -0.55343E-05  2400   0.211E-01
   1 F= -.49671726E+03 E0= -.49671726E+03  d E =-.439894E-48  mag=     6.0000

 magnetization (x)
# of ion       s       p       d       f       tot
   33        0.011   0.031   2.485   0.000   2.528
   34        0.011   0.031   2.486   0.000   2.528
```

| Spin | Highest filled level (eV) | Lowest empty level (eV) |
| --- | --- | --- |
| 1 | 3.1998 | 4.3263 |
| 2 | 3.4932 | 4.1890 |

The gap is 4.1890 − (3.4932) = 0.6958 eV.

#### r²SCAN+U at U = 2 eV

```
DAV:  10    -0.495056365308E+03   -0.16220E-03   -0.80660E-04  4656   0.278E-01    0.542E-02
DAV:  11    -0.495056374347E+03   -0.90389E-05   -0.88331E-05  2520   0.149E-01
   1 F= -.49505637E+03 E0= -.49505637E+03  d E =-.187288E-14  mag=     6.0000

 magnetization (x)
# of ion       s       p       d       f       tot
   33        0.012   0.030   2.567   0.000   2.609
   34        0.012   0.030   2.567   0.000   2.609
```

| Spin | Highest filled level (eV) | Lowest empty level (eV) |
| --- | --- | --- |
| 1 | 3.0016 | 4.3311 |
| 2 | 3.0457 | 4.2311 |

The gap is 4.2311 − (3.0457) = 1.1854 eV.

#### r²SCAN+U at U = 4 eV

```
ENCUT = 500
LASPH = True
LMAXMIX = 6
EDIFF = 4.2e-05
ISMEAR = 0
SIGMA = 0.03
ISPIN = 2
LDAU = True
LDAUTYPE = 2
LDAUL = -1 -1 -1 2 -1
LDAUU = 0 0 0 4 0
LDAUJ = 0 0 0 0 0
METAGGA = R2SCAN
ISTART = 0
ICHARG = 2
```

```
DAV:  29    -0.493596579356E+03   -0.60028E-04   -0.33507E-04  3000   0.339E-01    0.319E-02
DAV:  30    -0.493596618752E+03   -0.39396E-04   -0.21869E-04  2912   0.206E-01
   1 F= -.49359662E+03 E0= -.49359662E+03  d E =-.746586E-49  mag=     6.0002

 magnetization (x)
# of ion       s       p       d       f       tot
   33        0.012   0.029   2.632   0.000   2.674
   34        0.012   0.029   2.632   0.000   2.674
```

| Spin | Highest filled level (eV) | Lowest empty level (eV) |
| --- | --- | --- |
| 1 | 2.8838 | 4.3357 |
| 2 | 2.7545 | 4.2605 |

The gap is 4.2605 − (2.8838) = 1.3767 eV.

#### r²SCAN+U at U = 6 eV

```
DAV:   9    -0.492292107077E+03   -0.10264E-03   -0.25020E-03  6352   0.464E-01    0.113E-01
DAV:  10    -0.492292105343E+03    0.17339E-05   -0.13454E-04  3424   0.190E-01
   1 F= -.49229211E+03 E0= -.49229211E+03  d E =-.396519E-46  mag=     6.0000

 magnetization (x)
# of ion       s       p       d       f       tot
   33        0.013   0.028   2.682   0.000   2.723
   34        0.013   0.028   2.683   0.000   2.724
```

| Spin | Highest filled level (eV) | Lowest empty level (eV) |
| --- | --- | --- |
| 1 | 2.8129 | 4.3408 |
| 2 | 2.6093 | 4.2824 |

The gap is 4.2824 − (2.8129) = 1.4695 eV.

#### r²SCAN+U at U = 8 eV

```
DAV:  10    -0.491110675355E+03   -0.10726E-03   -0.58049E-04  5080   0.358E-01    0.986E-02
DAV:  11    -0.491110690269E+03   -0.14914E-04   -0.11845E-04  2928   0.220E-01
   1 F= -.49111069E+03 E0= -.49111069E+03  d E =-.151203E-56  mag=     6.0000

 magnetization (x)
# of ion       s       p       d       f       tot
   33        0.013   0.027   2.721   0.000   2.762
   34        0.013   0.027   2.722   0.000   2.762
```

| Spin | Highest filled level (eV) | Lowest empty level (eV) |
| --- | --- | --- |
| 1 | 2.7598 | 4.3484 |
| 2 | 2.5365 | 4.3023 |

The gap is 4.3023 − (2.7598) = 1.5425 eV.

#### r²SCAN+U at U = 10 eV

```
DAV:  10    -0.490028808646E+03   -0.17223E-03   -0.10176E-03  5296   0.458E-01    0.118E-01
DAV:  11    -0.490028817458E+03   -0.88123E-05   -0.92824E-05  2872   0.222E-01
   1 F= -.49002882E+03 E0= -.49002882E+03  d E =-.131818E-69  mag=     6.0000

 magnetization (x)
# of ion       s       p       d       f       tot
   33        0.014   0.026   2.752   0.000   2.792
   34        0.014   0.026   2.752   0.000   2.792
```

| Spin | Highest filled level (eV) | Lowest empty level (eV) |
| --- | --- | --- |
| 1 | 2.7181 | 4.3519 |
| 2 | 2.4980 | 4.3149 |

The gap is 4.3149 − (2.7181) = 1.5968 eV.

#### HSE06

```
ENCUT = 500
LASPH = True
LMAXMIX = 6
EDIFF = 0.000168
ISMEAR = 0
SIGMA = 0.03
ISPIN = 2
GGA = PE
LHFCALC = True
HFSCREEN = 0.20787
PRECFOCK = Fast
ISTART = 1
ICHARG = 0
```

```
DAV:   6    -0.339956354744E+03   -0.20992E-03   -0.76020E-04  3216   0.397E-01    0.358E-01
DAV:   7    -0.339956471703E+03   -0.11696E-03   -0.40375E-04  2936   0.293E-01
   1 F= -.33995647E+03 E0= -.33995647E+03  d E =-.824736E-66  mag=     6.0000

 magnetization (x)
# of ion       s       p       d       f       tot
   33        0.010   0.029   2.578   0.000   2.617
   34        0.010   0.029   2.579   0.000   2.618
```

| Spin | Highest filled level (eV) | Lowest empty level (eV) |
| --- | --- | --- |
| 1 | 2.3743 | 4.4863 |
| 2 | 2.3067 | 4.4056 |

The gap is 4.4056 − (2.3743) = 2.0313 eV.

#### Matching

HSE06's gap is 2.0313 eV, and the scan's gaps run from 0.6958 to 1.5968 eV. No two neighbouring runs with a gap and HSE06's spin state lie on either side of it, so the gap fixes no U.

The gap reaches half of HSE06's at U = 0 + 2 × (1.0156 − 0.6958) / (1.1854 − 0.6958) = 1.31 eV. No shell that gets a U is given a lower one, so that the crystal stays clearly an insulator, as it is in HSE06.

Co's mean moment is 2.5785 μB in HSE06, and 2.5670 and 2.6320 at U = 2 and 4 eV. So U = 2 + 2 × (2.5785 − 2.5670) / (2.6320 − 2.5670) = 2.35 eV. Atom by atom the same working gives 2.34, 2.37, and those that match have a standard deviation of 0.02 eV. The moment changes by 0.0325 μB per eV there, so its last printed digit is worth 0.03 eV. In quadrature these give ± 0.03 eV, which is numerical only.

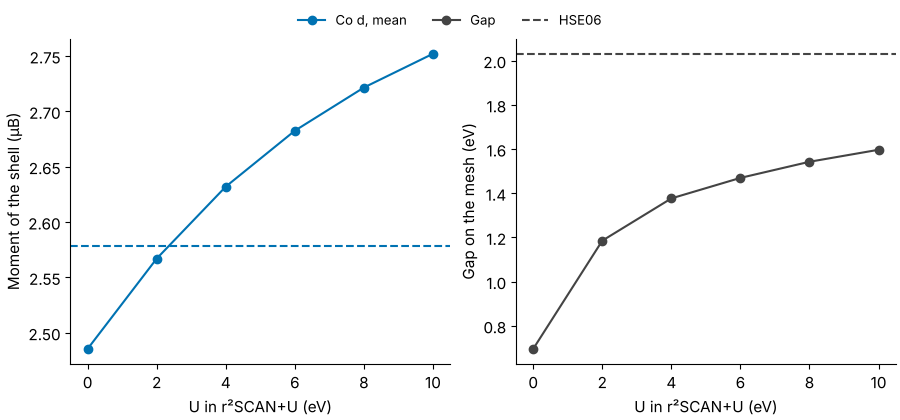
The open shell's moment (left) and the gap (right) in r²SCAN+U against U. The dashed lines are HSE06's values on the same cell and k-mesh.

### Linear response

The exact energy is straight between whole numbers of electrons, and a semilocal functional's is curved. DFT+U assumes that the same should hold for one shell. Linear response measures that curvature. The levels of one atom's shell are lowered by a small amount α, and the shell's electrons N are counted. With the density held the answer is χ₀ = dN/dα, which comes from the orbitals mixing anew, and in a metal also from their refilling. Once the density is self-consistent it is χ, which the electrons' repulsion has made smaller. Then U = 1/χ − 1/χ₀. In VASP the shift is LDAUTYPE = 3, whose LDAUU and LDAUJ lower the two spins' levels. It can't be joined with a U, so the state that answers is plain r²SCAN's. A meta-GGA's potential depends on the kinetic-energy density too, so that is held along with the density. The occupation matrices are held with them, which is why the bare count is read from the table of charges. Only the shifted atom's own answer is inverted, and not the matrix over all sites.

#### Co (atom 33), in a cell of 42 atoms

The cell is the primitive one, which puts the shifted atom's nearest image 4.68 Å away, and the k-mesh is 4×3×1. The shifted atom is made a species of its own, so these outputs number the ions anew, with it as ion 1. Of the other Co, ion 42 lies 2.96 Å from it.

The main lines of the ground state's input and its cycles, both from its last start if it needed several, the shell's occupation matrix for each spin, and the charges and moments:

```
ENCUT = 500
LASPH = True
LMAXMIX = 6
EDIFF = 8.4e-07
ISMEAR = 0
SIGMA = 0.03
ISPIN = 2
METAGGA = R2SCAN
LDAU = True
LDAUTYPE = 3
LDAUL = 2 -1 -1 -1 -1 2
LDAUU = 0 0 0 0 0 0
LDAUJ = 0 0 0 0 0 0
ISTART = 0
ICHARG = 2
```

```
       N       E                     dE             d eps       ncg     rms          rms(c)
DAV:   1     0.107408828347E+05    0.10741E+05   -0.62771E+04  9296   0.929E+03
DAV:   2     0.471399608097E+04   -0.60269E+04   -0.49896E+04  6304   0.223E+03
DAV:   3     0.123928185158E+04   -0.34747E+04   -0.32468E+04  8016   0.761E+02
DAV:   4    -0.472421315176E+02   -0.12865E+04   -0.11856E+04 11376   0.697E+02
DAV:   5    -0.463355627786E+03   -0.41611E+03   -0.38099E+03 11464   0.537E+02
DAV:   6    -0.611534022641E+03   -0.14818E+03   -0.13926E+03 11576   0.343E+02    0.822E+01
DAV:   7    -0.513970531371E+03    0.97563E+02   -0.42391E+02 11048   0.327E+02    0.683E+01
DAV:   8    -0.496134001585E+03    0.17837E+02   -0.14599E+02 10488   0.291E+02    0.431E+01
DAV:   9    -0.494653724759E+03    0.14803E+01   -0.56029E+01 11616   0.113E+02    0.304E+01
DAV:  10    -0.496936065068E+03   -0.22823E+01   -0.32155E+01 11584   0.920E+01    0.184E+01
DAV:  11    -0.497369287863E+03   -0.43322E+00   -0.88544E+00 11200   0.416E+01    0.173E+01
DAV:  12    -0.497386379500E+03   -0.17092E-01   -0.16825E+00 11472   0.183E+01    0.878E+00
DAV:  13    -0.496699874068E+03    0.68651E+00   -0.29746E+00 11008   0.320E+01    0.729E+00
DAV:  14    -0.496758661306E+03   -0.58787E-01   -0.47886E-01 11304   0.635E+00    0.397E+00
DAV:  15    -0.496751371109E+03    0.72902E-02   -0.41513E-02 11352   0.484E+00    0.434E+00
DAV:  16    -0.496758600168E+03   -0.72291E-02   -0.55233E-02 11568   0.661E+00    0.234E+00
DAV:  17    -0.496754739013E+03    0.38612E-02   -0.31448E-02 11640   0.296E+00    0.179E+00
DAV:  18    -0.496753008825E+03    0.17302E-02   -0.73416E-03 11648   0.168E+00    0.127E+00
DAV:  19    -0.496750143474E+03    0.28654E-02   -0.25135E-03 11624   0.232E+00    0.908E-01
DAV:  20    -0.496746913345E+03    0.32301E-02   -0.27714E-03 11632   0.262E+00    0.509E-01
DAV:  21    -0.496744273819E+03    0.26395E-02   -0.41569E-03 11624   0.292E+00    0.121E-01
DAV:  22    -0.496743359890E+03    0.91393E-03   -0.45128E-03 11648   0.224E+00    0.103E-01
DAV:  23    -0.496743279736E+03    0.80154E-04   -0.29478E-03 11632   0.108E+00    0.138E-01
DAV:  24    -0.496743328818E+03   -0.49082E-04   -0.96505E-04 11304   0.356E-01    0.157E-01
DAV:  25    -0.496743329873E+03   -0.10546E-05   -0.14308E-04 11032   0.160E-01    0.159E-01
DAV:  26    -0.496743312896E+03    0.16977E-04   -0.28441E-05  9816   0.981E-02    0.147E-01
DAV:  27    -0.496743083696E+03    0.22920E-03   -0.79995E-04 11112   0.157E+00    0.160E-01
DAV:  28    -0.496743071996E+03    0.11699E-04   -0.32392E-04 11304   0.310E-01    0.126E-01
DAV:  29    -0.496743092608E+03   -0.20612E-04   -0.72103E-05 11048   0.895E-02    0.139E-01
DAV:  30    -0.496743069109E+03    0.23499E-04   -0.10838E-05  7368   0.101E-01    0.115E-01
DAV:  31    -0.496743054130E+03    0.14980E-04   -0.28122E-04 11104   0.366E-01    0.522E-02
DAV:  32    -0.496743067204E+03   -0.13074E-04   -0.10101E-04 10760   0.105E-01    0.453E-02
DAV:  33    -0.496743063653E+03    0.35509E-05   -0.98335E-06  7856   0.347E-02    0.436E-02
DAV:  34    -0.496743061484E+03    0.21691E-05   -0.74590E-06  6048   0.171E-01    0.139E-02
DAV:  35    -0.496743056783E+03    0.47009E-05   -0.16140E-05  8112   0.960E-02    0.157E-02
DAV:  36    -0.496743059565E+03   -0.27821E-05   -0.62008E-06  5352   0.390E-02    0.149E-02
DAV:  37    -0.496743059635E+03   -0.70635E-07   -0.36552E-06  5088   0.173E-02
   1 F= -.49674306E+03 E0= -.49674306E+03  d E =-.103501E-18  mag=     5.9999
```

```
spin component  1
  0.9266  0.0011 -0.0064  0.0012  0.0023
  0.0011  0.9102  0.0024  0.0007 -0.0032
 -0.0064  0.0024  0.9281 -0.0006 -0.0011
  0.0012  0.0007 -0.0006  0.9282 -0.0002
  0.0023 -0.0032 -0.0011 -0.0002  0.9068
spin component  2
  0.1480 -0.0217  0.0844  0.0052 -0.0708
 -0.0217  0.8595 -0.0770  0.1162 -0.0461
  0.0844 -0.0770  0.2118 -0.0061 -0.2469
  0.0052  0.1162 -0.0061  0.1390  0.0437
 -0.0708 -0.0461 -0.2469  0.0437  0.7507
```

```
 total charge
# of ion       s       p       d       f       tot
    1        2.154   6.250   6.681   0.010  15.096
   42        2.154   6.250   6.681   0.010  15.095

 magnetization (x)
# of ion       s       p       d       f       tot
    1        0.011   0.031   2.486   0.000   2.528
   42        0.011   0.031   2.486   0.000   2.529
```

The two traces add to 4.5999 + 2.1090 = 6.7089 d electrons. The table of charges is a slightly different projection, and has 6.681. A run with the density held has this input, and a self-consistent one ICHARG = 1 in place of 11:

```
ENCUT = 500
LASPH = True
LMAXMIX = 6
EDIFF = 8.4e-07
ISMEAR = 0
SIGMA = 0.03
ISPIN = 2
METAGGA = R2SCAN
LDAU = True
LDAUTYPE = 3
LDAUL = 2 -1 -1 -1 -1 2
LDAUU = 0.2 0.0 0.0 0.0 0.0 0.0
LDAUJ = 0.2 0.0 0.0 0.0 0.0 0.0
ISTART = 1
ICHARG = 11
```

With the density held, and LDAUU = 0 and LDAUJ = 0, which should give back the ground state:

```
DAV:   5    -0.496743057294E+03   -0.37864E-07   -0.37990E-07  3776   0.890E-03
DAV:   6    -0.496743057326E+03   -0.31796E-07   -0.31898E-07  3776   0.883E-03
   1 F= -.49674306E+03 E0= -.49674306E+03  d E =-.218733E-11  mag=     5.9999

 total charge
# of ion       s       p       d       f       tot
    1        2.154   6.250   6.681   0.010  15.096
   42        2.154   6.250   6.681   0.010  15.095

 magnetization (x)
# of ion       s       p       d       f       tot
    1        0.011   0.031   2.486   0.000   2.528
   42        0.011   0.031   2.486   0.000   2.529
```

With the density held, and LDAUU = 0.2 and LDAUJ = 0.2:

```
DAV:   5    -0.498088754985E+03   -0.24153E-06   -0.24163E-06  3848   0.209E-02
DAV:   6    -0.498088755162E+03   -0.17744E-06   -0.17726E-06  3776   0.164E-02
   1 F= -.49808876E+03 E0= -.49808876E+03  d E =-.157166E-21  mag=     5.9999

 total charge
# of ion       s       p       d       f       tot
    1        2.154   6.249   6.721   0.010  15.134
   42        2.154   6.250   6.674   0.010  15.088

 magnetization (x)
# of ion       s       p       d       f       tot
    1        0.011   0.032   2.463   0.000   2.506
   42        0.011   0.031   2.493   0.000   2.535
```

With the density held, and LDAUU = -0.2 and LDAUJ = -0.2:

```
DAV:   5    -0.495405192129E+03   -0.24014E-06   -0.24014E-06  3944   0.205E-02
DAV:   6    -0.495405192303E+03   -0.17447E-06   -0.17456E-06  3776   0.164E-02
   1 F= -.49540519E+03 E0= -.49540519E+03  d E =-.550536E-32  mag=     5.9999

 total charge
# of ion       s       p       d       f       tot
    1        2.154   6.251   6.643   0.010  15.058
   42        2.154   6.250   6.688   0.010  15.103

 magnetization (x)
# of ion       s       p       d       f       tot
    1        0.011   0.031   2.508   0.000   2.550
   42        0.011   0.031   2.479   0.000   2.522
```

Self-consistent, with LDAUU = 0.2 and LDAUJ = 0.2:

```
DAV:   9    -0.498086152439E+03    0.32259E-06   -0.96457E-07  4296   0.210E-02    0.194E-03
DAV:  10    -0.498086152206E+03    0.23293E-06   -0.71527E-07  4032   0.177E-02
   1 F= -.49808615E+03 E0= -.49808615E+03  d E =-.261454E-37  mag=     6.0000

spin component  1
  0.9269  0.0010 -0.0063  0.0013  0.0022
  0.0010  0.9106  0.0024  0.0007 -0.0032
 -0.0063  0.0024  0.9284 -0.0006 -0.0011
  0.0013  0.0007 -0.0006  0.9286 -0.0002
  0.0022 -0.0032 -0.0011 -0.0002  0.9072
spin component  2
  0.1515 -0.0211  0.0861  0.0055 -0.0693
 -0.0211  0.8599 -0.0768  0.1177 -0.0459
  0.0861 -0.0768  0.2153 -0.0059 -0.2472
  0.0055  0.1177 -0.0059  0.1417  0.0436
 -0.0693 -0.0459 -0.2472  0.0436  0.7523
```

The traces are 4.6017 + 2.1207 = 6.7224.

Self-consistent, with LDAUU = -0.2 and LDAUJ = -0.2:

```
DAV:   9    -0.495402670083E+03   -0.10063E-06   -0.12636E-06  4488   0.254E-02    0.198E-03
DAV:  10    -0.495402670197E+03   -0.11423E-06   -0.72037E-07  3952   0.200E-02
   1 F= -.49540267E+03 E0= -.49540267E+03  d E =-.310507E-43  mag=     6.0000

spin component  1
  0.9263  0.0011 -0.0064  0.0012  0.0024
  0.0011  0.9098  0.0024  0.0008 -0.0033
 -0.0064  0.0024  0.9279 -0.0007 -0.0012
  0.0012  0.0008 -0.0007  0.9278 -0.0002
  0.0024 -0.0033 -0.0012 -0.0002  0.9063
spin component  2
  0.1446 -0.0220  0.0829  0.0050 -0.0728
 -0.0220  0.8589 -0.0779  0.1149 -0.0465
  0.0829 -0.0779  0.2084 -0.0064 -0.2464
  0.0050  0.1149 -0.0064  0.1364  0.0436
 -0.0728 -0.0465 -0.2464  0.0436  0.7490
```

The traces are 4.5981 + 2.0973 = 6.6954.

With the density held, and LDAUU = 0.1 and LDAUJ = 0.1:

```
DAV:   5    -0.497414917789E+03   -0.21116E-06   -0.21095E-06  3776   0.203E-02
DAV:   6    -0.497414917956E+03   -0.16713E-06   -0.16663E-06  3776   0.156E-02
   1 F= -.49741492E+03 E0= -.49741492E+03  d E =-.307950E-16  mag=     5.9999

 total charge
# of ion       s       p       d       f       tot
    1        2.154   6.250   6.701   0.010  15.115
   42        2.154   6.250   6.678   0.010  15.092

 magnetization (x)
# of ion       s       p       d       f       tot
    1        0.011   0.031   2.475   0.000   2.517
   42        0.011   0.031   2.489   0.000   2.532
```

With the density held, and LDAUU = -0.1 and LDAUJ = -0.1:

```
DAV:   5    -0.496073151680E+03   -0.20320E-06   -0.20323E-06  3776   0.201E-02
DAV:   6    -0.496073151842E+03   -0.16180E-06   -0.16167E-06  3776   0.151E-02
   1 F= -.49607315E+03 E0= -.49607315E+03  d E =-.273331E-31  mag=     5.9999

 total charge
# of ion       s       p       d       f       tot
    1        2.154   6.251   6.662   0.010  15.077
   42        2.154   6.250   6.685   0.010  15.099

 magnetization (x)
# of ion       s       p       d       f       tot
    1        0.011   0.031   2.497   0.000   2.539
   42        0.011   0.031   2.483   0.000   2.525
```

Self-consistent, with LDAUU = 0.1 and LDAUJ = 0.1:

```
DAV:   9    -0.497414261661E+03    0.10843E-06   -0.81292E-07  4016   0.111E-02    0.112E-03
DAV:  10    -0.497414261578E+03    0.82990E-07   -0.47084E-07  3776   0.127E-02
   1 F= -.49741426E+03 E0= -.49741426E+03  d E =-.136790E-37  mag=     6.0000

spin component  1
  0.9268  0.0010 -0.0063  0.0012  0.0023
  0.0010  0.9104  0.0024  0.0007 -0.0032
 -0.0063  0.0024  0.9283 -0.0006 -0.0011
  0.0012  0.0007 -0.0006  0.9284 -0.0002
  0.0023 -0.0032 -0.0011 -0.0002  0.9070
spin component  2
  0.1497 -0.0214  0.0853  0.0053 -0.0702
 -0.0214  0.8597 -0.0771  0.1170 -0.0461
  0.0853 -0.0771  0.2135 -0.0060 -0.2470
  0.0053  0.1170 -0.0060  0.1404  0.0436
 -0.0702 -0.0461 -0.2470  0.0436  0.7515
```

The traces are 4.6009 + 2.1148 = 6.7157.

Self-consistent, with LDAUU = -0.1 and LDAUJ = -0.1:

```
DAV:   9    -0.496072522701E+03    0.75059E-07   -0.94236E-07  4152   0.146E-02    0.121E-03
DAV:  10    -0.496072522697E+03    0.41182E-08   -0.44016E-07  3776   0.141E-02
   1 F= -.49607252E+03 E0= -.49607252E+03  d E =-.126497E-40  mag=     6.0000

spin component  1
  0.9264  0.0011 -0.0064  0.0012  0.0024
  0.0011  0.9100  0.0024  0.0008 -0.0033
 -0.0064  0.0024  0.9280 -0.0007 -0.0012
  0.0012  0.0008 -0.0007  0.9280 -0.0002
  0.0024 -0.0033 -0.0012 -0.0002  0.9065
spin component  2
  0.1463 -0.0218  0.0837  0.0051 -0.0720
 -0.0218  0.8591 -0.0776  0.1156 -0.0463
  0.0837 -0.0776  0.2101 -0.0062 -0.2466
  0.0051  0.1156 -0.0062  0.1377  0.0436
 -0.0720 -0.0463 -0.2466  0.0436  0.7499
```

The traces are 4.5989 + 2.1031 = 6.7020.

With the density held, and LDAUU = 0.2 and LDAUJ = -0.2:

```
DAV:   5    -0.497245119376E+03   -0.24404E-06   -0.24368E-06  3944   0.210E-02
DAV:   6    -0.497245119552E+03   -0.17648E-06   -0.17672E-06  3776   0.163E-02
   1 F= -.49724512E+03 E0= -.49724512E+03  d E =-.550527E-32  mag=     5.9999

 total charge
# of ion       s       p       d       f       tot
    1        2.154   6.250   6.659   0.010  15.074
   42        2.154   6.250   6.688   0.010  15.102

 magnetization (x)
# of ion       s       p       d       f       tot
    1        0.011   0.030   2.524   0.000   2.566
   42        0.011   0.031   2.479   0.000   2.521
```

With the density held, and LDAUU = -0.2 and LDAUJ = 0.2:

```
DAV:   5    -0.496248827738E+03   -0.23789E-06   -0.23809E-06  3848   0.204E-02
DAV:   6    -0.496248827913E+03   -0.17488E-06   -0.17511E-06  3776   0.165E-02
   1 F= -.49624883E+03 E0= -.49624883E+03  d E =-.157164E-21  mag=     5.9999

 total charge
# of ion       s       p       d       f       tot
    1        2.154   6.250   6.704   0.010  15.118
   42        2.154   6.250   6.675   0.010  15.089

 magnetization (x)
# of ion       s       p       d       f       tot
    1        0.011   0.032   2.446   0.000   2.490
   42        0.011   0.031   2.493   0.000   2.536
```

Self-consistent, with LDAUU = 0.2 and LDAUJ = -0.2:

```
DAV:   9    -0.497244862469E+03    0.51359E-06   -0.14541E-06  4264   0.226E-02    0.273E-03
DAV:  10    -0.497244862220E+03    0.24884E-06   -0.13047E-06  4152   0.195E-02
   1 F= -.49724486E+03 E0= -.49724486E+03  d E =-.703773E-43  mag=     6.0000

spin component  1
  0.9290  0.0010 -0.0059  0.0014  0.0022
  0.0010  0.9130  0.0023  0.0004 -0.0029
 -0.0059  0.0023  0.9303 -0.0003 -0.0010
  0.0014  0.0004 -0.0003  0.9309 -0.0003
  0.0022 -0.0029 -0.0010 -0.0003  0.9101
spin component  2
  0.1417 -0.0223  0.0815  0.0047 -0.0738
 -0.0223  0.8575 -0.0785  0.1139 -0.0469
  0.0815 -0.0785  0.2054 -0.0068 -0.2455
  0.0047  0.1139 -0.0068  0.1344  0.0439
 -0.0738 -0.0469 -0.2455  0.0439  0.7466
```

The traces are 4.6133 + 2.0856 = 6.6989.

Self-consistent, with LDAUU = -0.2 and LDAUJ = 0.2:

```
DAV:   9    -0.496248812498E+03   -0.73287E-06   -0.12629E-06  4128   0.172E-02    0.277E-03
DAV:  10    -0.496248812639E+03   -0.14016E-06   -0.13148E-06  4064   0.154E-02
   1 F= -.49624881E+03 E0= -.49624881E+03  d E =-.657315E-14  mag=     6.0000

spin component  1
  0.9240  0.0011 -0.0068  0.0011  0.0024
  0.0011  0.9071  0.0025  0.0011 -0.0037
 -0.0068  0.0025  0.9258 -0.0011 -0.0012
  0.0011  0.0011 -0.0011  0.9253 -0.0000
  0.0024 -0.0037 -0.0012 -0.0000  0.9032
spin component  2
  0.1549 -0.0207  0.0878  0.0058 -0.0679
 -0.0207  0.8612 -0.0761  0.1189 -0.0455
  0.0878 -0.0761  0.2187 -0.0053 -0.2479
  0.0058  0.1189 -0.0053  0.1440  0.0431
 -0.0679 -0.0455 -0.2479  0.0431  0.7546
```

The traces are 4.5854 + 2.1334 = 6.7188.

For shifts of ±0.2 eV, χ₀ = (6.721 − 6.643) / 0.4 = 0.19500 and χ = (6.7224 − 6.6954) / 0.4 = 0.06750 electrons per eV. So U = 1/χ − 1/χ₀ = 14.81 − 5.13 = 9.69 eV, which the rounding of the printed numbers leaves uncertain by 0.08.

The energy falls by Nα + χα²/2, so the last cycles' energies give the same quantities by another road: χ₀ = (2 × (-496.7430573) − (-498.0887552) − (-495.4051923)) / 0.2² = 0.19582, and χ = (2 × (-496.7430596) − (-498.0861522) − (-495.4026702)) / 0.2² = 0.06758. From these U = 9.69 eV.

For shifts of ±0.1 eV, χ₀ = (6.701 − 6.662) / 0.2 = 0.19500 and χ = (6.7157 − 6.7020) / 0.2 = 0.06850 electrons per eV. So U = 1/χ − 1/χ₀ = 14.60 − 5.13 = 9.47 eV, which the rounding of the printed numbers leaves uncertain by 0.15.

The energy falls by Nα + χα²/2, so the last cycles' energies give the same quantities by another road: χ₀ = (2 × (-496.7430573) − (-497.4149180) − (-496.0731518)) / 0.1² = 0.19551, and χ = (2 × (-496.7430596) − (-497.4142616) − (-496.0725227)) / 0.1² = 0.06650. From these U = 9.92 eV.

For Hund's J the two spins are counted apart. With the density held they are half the sum and half the difference of the charge and the moment.

| Run | Lowering of ↑ (eV) | Of ↓ (eV) | ↑ electrons | ↓ electrons |
| --- | --- | --- | --- | --- |
| bare | 0.2 | 0.2 | 4.5920 | 2.1290 |
| bare | -0.2 | -0.2 | 4.5755 | 2.0675 |
| bare | 0.2 | -0.2 | 4.5915 | 2.0675 |
| bare | -0.2 | 0.2 | 4.5750 | 2.1290 |
| screened | 0.2 | 0.2 | 4.6017 | 2.1207 |
| screened | -0.2 | -0.2 | 4.5981 | 2.0973 |
| screened | 0.2 | -0.2 | 4.6133 | 2.0856 |
| screened | -0.2 | 0.2 | 4.5854 | 2.1334 |

Half the sum of the two kinds of shift's slopes is the answer to ↑ alone, and half their difference that to ↓ alone. With a row for each spin that answers and a column for each that is shifted, χ₀ = [[0.0413, 0.0000], [0.0000, 0.1537]] and χ = [[0.0394, -0.0304], [-0.0305, 0.0890]]. Then f = χ⁻¹ − χ₀⁻¹ = [[10.28, 11.78], [11.83, 8.77]] eV, and J = (f↑↓ + f↓↑ − f↑↑ − f↓↓) / 4 = 1.14 eV. With no numerical error f↑↓ and f↓↑ would be equal. That formula weighs the two spins equally. Under opposite shifts they really change by a = 0.0697 and b = -0.1195 per eV, and with those weights J = −((f↑↑ − f↓↑)a + (f↑↓ − f↓↓)b) / (2(a − b)) = 1.24 eV. The latter is the one quoted, and moving the printed numbers at random by their rounding moves it by 0.064 eV.

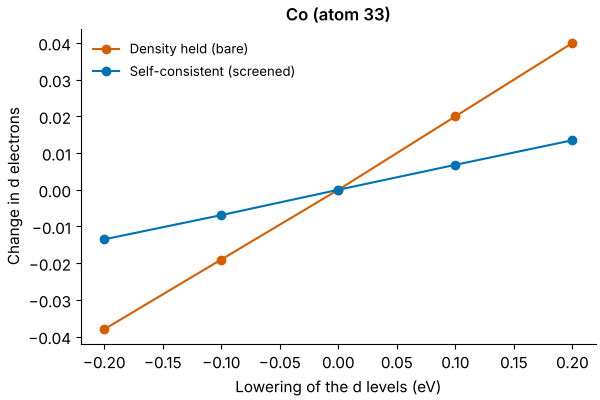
The electrons that one atom's shell gains as its levels are lowered, in the cell of 42 atoms. U is the inverse slope of the screened line less that of the bare one.

#### Results of the linear response

Co (atom 33) has U = 9.69 eV in the cell of 42 atoms, from the counts. Its errors are 0.08 eV from the printed digits, 0.00 eV from the difference between counts and energies, 0.23 eV from halving the shift (by the energies), or 0.24 eV in quadrature. Its J is 1.24 ± 0.12 eV, with 0.06 from the printed digits, 0.10 from the weighting of the spins.

### The U that is adopted

All of this crystal's polymorphs share one U for each element, so that their results can be compared. It was fixed on polymorph S6, and is rounded to 0.1 eV. Co takes the U that matches HSE06's moment, since a d shell's sharing of electrons with its neighbours sets bond lengths and magnetic couplings.

| Element | U (eV) | Fixed by |
| --- | --- | --- |
| Co | 2.4 | HSE06's moment |


```
```

### Limits

The open shells' moments start parallel. That need not be the lowest spin order, so gaps in another order or on another k-mesh will differ. There is no spin–orbit coupling, and the atoms are held where r²SCAN+rVV10 put them. The runs leave out rVV10. A U belongs to the projectors on which it acts, here those of VASP's Co_sv_GW, and doesn't carry over to another code or another PAW file. Only the atoms named were shifted. Any other kind of site may answer differently, which the errors leave out. A matched U is a fit to HSE06, and the linear response's is a curvature of r²SCAN's energy, so the two need not agree, and neither's error covers their difference. The response is from one cell only, whose size is untested, for Co (atom 33).

## Charges and bonding of CoSn4S2N2O12 in polymorph S6

It is one ordered structure, in space group P1.

Bader's analysis divides space at the surfaces across which the electron density has no gradient, so that each nucleus has a basin. The basins were found in the density of all electrons, rebuilt from the projector-augmented waves, with the weights of Yu and Trinkle in critic2. The smooth valence density was then added up in them, since a grid can't resolve the cusps at the nuclei.

The cell has 42 atoms, and these vectors in Å, which fix the axes x, y and z and all fractional coordinates: a₁ = (4.6769, -0.0007, 0.0029); a₂ = (0.0013, 6.4157, 0.0039); a₃ = (0.6610, 3.1803, 19.6539). The density is that of r²SCAN+rVV10 in VASP at 600 eV, on a 4×3×1 mesh of k-points, and is tabulated on a grid of 80×108×360 points. A Hubbard U − J of 2.4 eV on the d shell of Co is added, as calculated in VASP for this composition, chosen within the range tried to match HSE06's moment, and the structure is kept as it was relaxed, without a U and with the relaxation's own spins. The spins are in the lowest collinear order that was found for a cell of 42 atoms, with opposed sublattices.

```
       N       E                     dE             d eps       ncg     rms          rms(c)
DAV:   1     0.116725301746E+05    0.11673E+05   -0.69244E+04  9408   0.102E+04
DAV:   2     0.519352603986E+04   -0.64790E+04   -0.53869E+04  6296   0.243E+03
DAV:   3     0.143283003606E+04   -0.37607E+04   -0.35047E+04  7896   0.861E+02
DAV:   4     0.499759343611E+02   -0.13829E+04   -0.12797E+04 11304   0.749E+02
DAV:   5    -0.394201819313E+03   -0.44418E+03   -0.40278E+03 11456   0.598E+02
DAV:   6    -0.567194328994E+03   -0.17299E+03   -0.16193E+03 11632   0.396E+02    0.743E+01
DAV:   7    -0.486098512942E+03    0.81096E+02   -0.57506E+02 11648   0.343E+02    0.495E+01
DAV:   8    -0.485079662993E+03    0.10188E+01   -0.99209E+01 11192   0.183E+02    0.391E+01
DAV:   9    -0.484053933111E+03    0.10257E+01   -0.82160E+01 11608   0.182E+02    0.185E+01
DAV:  10    -0.485723019678E+03   -0.16691E+01   -0.20655E+01 11352   0.503E+01    0.214E+01
DAV:  11    -0.486011828281E+03   -0.28881E+00   -0.19301E+00 11616   0.182E+01    0.298E+01
DAV:  12    -0.484842503443E+03    0.11693E+01   -0.59378E+00 11168   0.481E+01    0.796E+00
DAV:  13    -0.484992138124E+03   -0.14963E+00   -0.15515E+00 11312   0.948E+00    0.556E+00
DAV:  14    -0.485004341274E+03   -0.12203E-01   -0.10532E-01 11496   0.327E+00    0.514E+00
DAV:  15    -0.485014701268E+03   -0.10360E-01   -0.27334E-02 11440   0.394E+00    0.377E+00
DAV:  16    -0.485020735414E+03   -0.60341E-02   -0.42067E-02 11504   0.565E+00    0.229E+00
DAV:  17    -0.485016401646E+03    0.43338E-02   -0.17749E-02 11648   0.268E+00    0.155E+00
DAV:  18    -0.485016735502E+03   -0.33386E-03   -0.63713E-03 11648   0.182E+00    0.942E-01
DAV:  19    -0.485015514174E+03    0.12213E-02   -0.10134E-02 11528   0.328E+00    0.174E-01
DAV:  20    -0.485016785501E+03   -0.12713E-02   -0.10378E-02 11648   0.136E+00    0.276E-01
DAV:  21    -0.485017187277E+03   -0.40178E-03   -0.12928E-03 11576   0.701E-01    0.311E-01
DAV:  22    -0.485017903548E+03   -0.71627E-03   -0.77725E-04  9776   0.945E-01    0.241E-01
DAV:  23    -0.485018497963E+03   -0.59442E-03   -0.20621E-03 10456   0.184E+00    0.276E-01
DAV:  24    -0.485018870140E+03   -0.37218E-03   -0.14176E-03 11472   0.560E-01    0.104E-01
DAV:  25    -0.485018963996E+03   -0.93856E-04   -0.15466E-04  8432   0.227E-01    0.580E-02
DAV:  26    -0.485019087302E+03   -0.12331E-03   -0.74523E-05  5288   0.209E-01    0.425E-02
DAV:  27    -0.485019242378E+03   -0.15508E-03   -0.18756E-04  5496   0.349E-01    0.762E-02
DAV:  28    -0.485019324003E+03   -0.81626E-04   -0.15469E-04  5800   0.318E-01    0.953E-02
DAV:  29    -0.485019367150E+03   -0.43147E-04   -0.15703E-04  6584   0.196E-01    0.809E-02
DAV:  30    -0.485019388597E+03   -0.21446E-04   -0.19896E-04  6296   0.146E-01    0.389E-02
DAV:  31    -0.485019394166E+03   -0.55690E-05   -0.22482E-05  4560   0.113E-01
   1 F= -.48501939E+03 E0= -.48501939E+03  d E =-.703147E-11  mag=     0.0000
```

This is critic2's table, with the atoms in order of atomic number. Volumes are in bohr³, each of 0.14818 Å³. The last column has the valence electrons in each basin, and the columns cp, ncp and mult, which label the sites, aren't used. Nor are Pop and Lap, the sums of the whole density and its Laplacian, which the cusps spoil.

```
* Integrated atomic properties
# Integrable properties 1 to 4
# Id   cp   ncp   Name  Z   mult     Volume            Pop             Lap          electrons
  1    1    1      N    7   --   1.27746324E+02  7.06329954E+00  1.01852129E-01  5.03887693E+00
  2    2    2      N    7   --   1.38805072E+02  6.98874339E+00 -1.44913041E-01  4.96499572E+00
  3    3    3      N    7   --   1.44015979E+02  6.99446789E+00  1.62617179E-01  4.99968215E+00
  4    4    4      N    7   --   1.40969684E+02  6.98857155E+00 -4.67303259E-02  5.00105908E+00
  5    5    5      O    8   --   9.14349888E+01  9.29095817E+00  4.31573700E-02  7.29565158E+00
  6    6    6      O    8   --   8.84766363E+01  9.30852842E+00 -3.33170967E-02  7.30127987E+00
  7    7    7      O    8   --   8.74037131E+01  9.28473101E+00 -1.81130917E-01  7.30143028E+00
  8    8    8      O    8   --   8.48996681E+01  9.30251958E+00 -2.32737432E-02  7.30687548E+00
  9    9    9      O    8   --   8.64646263E+01  9.26659561E+00 -4.62639740E-02  7.27124683E+00
  10   10   10     O    8   --   9.10594620E+01  9.26370168E+00  7.37156523E-02  7.28253483E+00
  11   11   11     O    8   --   1.04639319E+02  9.30721740E+00 -5.37933781E-02  7.32305228E+00
  12   12   12     O    8   --   8.64723206E+01  9.27993487E+00  3.21873628E-02  7.27099506E+00
  13   13   13     O    8   --   1.39854139E+02  9.23112312E+00  1.06488756E-01  7.21424809E+00
  14   14   14     O    8   --   1.02416259E+02  9.27390871E+00 -1.42210091E-01  7.28648048E+00
  15   15   15     O    8   --   8.85447393E+01  9.31897739E+00 -3.21806389E-01  7.30168269E+00
  16   16   16     O    8   --   1.01735760E+02  9.17727530E+00  1.28018717E-01  7.17967993E+00
  17   17   17     O    8   --   8.74345575E+01  9.31727427E+00 -2.59079503E-01  7.30160987E+00
  18   18   18     O    8   --   8.81240046E+01  9.28014811E+00  5.94820272E-02  7.29984142E+00
  19   19   19     O    8   --   8.87275419E+01  9.27483300E+00 -3.83813417E-02  7.29504000E+00
  20   20   20     O    8   --   8.80726165E+01  9.27312908E+00  9.53224873E-02  7.29347349E+00
  21   21   21     O    8   --   1.30124898E+02  9.36678917E+00 -1.99725864E-01  7.29855653E+00
  22   22   22     O    8   --   9.09393673E+01  9.29448986E+00  9.54523811E-02  7.28200137E+00
  23   23   23     O    8   --   1.04359752E+02  9.32339582E+00  7.21807121E-02  7.32081526E+00
  24   24   24     O    8   --   7.88611006E+01  9.26863193E+00  7.38944033E-02  7.28609441E+00
  25   25   25     O    8   --   1.41091433E+02  9.21397559E+00 -3.54732624E-02  7.21495030E+00
  26   26   26     O    8   --   1.02301830E+02  9.29159273E+00  1.67696433E-01  7.29096343E+00
  27   27   27     O    8   --   8.50327675E+01  9.29448850E+00 -1.38397694E-01  7.28111622E+00
  28   28   28     O    8   --   8.66251274E+01  9.21261434E+00  2.87911977E-03  7.22867502E+00
  29   29   29     S    16  --   1.65062359E+02  1.67613530E+01  3.38841506E-03  6.87077542E+00
  30   30   30     S    16  --   1.13594749E+02  1.32941390E+01  1.08522538E-02  3.61401417E+00
  31   31   31     S    16  --   2.71421866E+01  1.27538291E+01  1.49870096E-03  2.25329048E+00
  32   32   32     S    16  --   8.68652480E+01  1.32999484E+01  9.96128170E-03  3.51596791E+00
  33   33   33     Co   27  --   7.67656918E+01  2.45924757E+01  5.55753971E-02  1.57324222E+01
  34   34   34     Co   27  --   7.62302261E+01  2.47865699E+01 -1.69150640E-02  1.57309237E+01
  35   35   35     Sn   50  --   6.68653669E+01  4.57163782E+01 -8.20037982E-03  1.14024653E+01
  36   36   36     Sn   50  --   6.73175783E+01  4.65568500E+01  7.22930932E-02  1.14061538E+01
  37   37   37     Sn   50  --   7.18276905E+01  4.61649902E+01 -4.76504505E-02  1.14682955E+01
  38   38   38     Sn   50  --   7.02617792E+01  4.58329620E+01  4.40834926E-02  1.14300982E+01
  39   39   39     Sn   50  --   6.73625889E+01  4.59073129E+01  7.15421143E-03  1.14047665E+01
  40   40   40     Sn   50  --   6.72966593E+01  4.83512454E+01  1.86994822E-01  1.14058484E+01
  41   41   41     Sn   50  --   7.56105545E+01  4.66917176E+01 -1.81791031E-02  1.16022040E+01
  42   42   42     Sn   50  --   7.03627462E+01  4.86917509E+01  1.48695220E-01  1.14298709E+01
------------------------------------------------------------------------------------------------
  Sum                            3.97919911E+03  7.30153438E+02 -6.34783892E-12  3.34000005E+02
```

critic2 took 10.7 s, reading the grids included, with 16 threads (Intel(R) Xeon(R) Processor @ 2.80GHz).

The basins hold 334.000 of the cell's 334 valence electrons, and fill 589.66 of its 589.66 Å³. An atom's charge is the valence count that the calculation gives it, less the electrons N in its basin. Its radius is that of a sphere of the basin's volume.

The moments are sums of VASP's spin density in soft-edged spheres round the atoms, as large as can be without overlapping (radii Co 0.86 Å). They miss the spin between the spheres, so they can lie below VASP's projected moments.

| Site | Atoms | Fractional position | Valence | N | Charge (e) | Volume (Å³) | Radius (Å) | Moment in a sphere (μB) |
| --- | --- | --- | --- | --- | --- | --- | --- | --- |
| Co1 | 1 | 0.231 0.783 0.619 | 17 | 15.732 | +1.268 | 11.38 | 1.40 | +2.43 |
| Co2 | 1 | 0.231 0.322 0.619 | 17 | 15.731 | +1.269 | 11.30 | 1.39 | -2.43 |
| Sn1 | 1 | 0.643 0.374 0.977 | 14 | 11.402 | +2.598 | 9.91 | 1.33 | 0.00 |
| Sn2 | 1 | 0.161 0.182 0.856 | 14 | 11.406 | +2.594 | 9.98 | 1.34 | 0.00 |
| Sn3 | 1 | 0.666 0.493 0.738 | 14 | 11.468 | +2.532 | 10.64 | 1.36 | 0.00 |
| Sn4 | 1 | 0.124 0.069 0.101 | 14 | 11.430 | +2.570 | 10.41 | 1.35 | 0.00 |
| Sn5 | 1 | 0.638 0.873 0.979 | 14 | 11.405 | +2.595 | 9.98 | 1.34 | 0.00 |
| Sn6 | 1 | 0.161 0.686 0.856 | 14 | 11.406 | +2.594 | 9.97 | 1.34 | 0.00 |
| Sn7 | 1 | 0.673 0.997 0.730 | 14 | 11.602 | +2.398 | 11.20 | 1.39 | 0.00 |
| Sn8 | 1 | 0.124 0.556 0.101 | 14 | 11.430 | +2.570 | 10.43 | 1.36 | 0.00 |
| S1 | 1 | 0.937 0.053 0.618 | 6 | 6.871 | -0.871 | 24.46 | 1.80 | 0.00 |
| S2 | 1 | 0.806 0.227 0.273 | 6 | 3.614 | +2.386 | 16.83 | 1.59 | 0.00 |
| S3 | 1 | 0.737 0.585 0.553 | 6 | 2.253 | +3.747 | 4.02 | 0.99 | 0.00 |
| S4 | 1 | 0.588 0.764 0.198 | 6 | 3.516 | +2.484 | 12.87 | 1.45 | 0.00 |
| N1 | 1 | 0.149 0.137 0.463 | 5 | 5.039 | -0.039 | 18.93 | 1.65 | 0.00 |
| N2 | 1 | 0.965 0.147 0.430 | 5 | 4.965 | +0.035 | 20.57 | 1.70 | 0.00 |
| N3 | 1 | 0.454 0.593 0.382 | 5 | 5.000 | 0.000 | 21.34 | 1.72 | 0.00 |
| N4 | 1 | 0.454 0.764 0.383 | 5 | 5.001 | -0.001 | 20.89 | 1.71 | 0.00 |
| O1 | 1 | 0.346 0.336 0.055 | 6 | 7.296 | -1.296 | 13.55 | 1.48 | 0.00 |
| O2 | 1 | 0.836 0.100 0.024 | 6 | 7.301 | -1.301 | 13.11 | 1.46 | 0.00 |
| O3 | 1 | 0.441 0.144 0.934 | 6 | 7.301 | -1.301 | 12.95 | 1.46 | 0.00 |
| O4 | 1 | 0.381 0.454 0.817 | 6 | 7.307 | -1.307 | 12.58 | 1.44 | 0.00 |
| O5 | 1 | 0.453 0.275 0.697 | 6 | 7.271 | -1.271 | 12.81 | 1.45 | -0.04 |
| O6 | 1 | 0.892 0.227 0.775 | 6 | 7.282 | -1.282 | 13.49 | 1.48 | 0.00 |
| O7 | 1 | 0.554 0.772 0.553 | 6 | 7.323 | -1.323 | 15.51 | 1.55 | +0.02 |
| O8 | 1 | 0.453 0.752 0.697 | 6 | 7.271 | -1.271 | 12.81 | 1.45 | +0.04 |
| O9 | 1 | 0.959 0.030 0.283 | 6 | 7.214 | -1.214 | 20.72 | 1.70 | 0.00 |
| O10 | 1 | 0.433 0.969 0.176 | 6 | 7.287 | -1.287 | 15.18 | 1.54 | 0.00 |
| O11 | 1 | 0.836 0.602 0.024 | 6 | 7.302 | -1.302 | 13.12 | 1.46 | 0.00 |
| O12 | 1 | 0.947 0.289 0.149 | 6 | 7.180 | -1.180 | 15.08 | 1.53 | 0.00 |
| O13 | 1 | 0.441 0.647 0.934 | 6 | 7.302 | -1.302 | 12.96 | 1.46 | 0.00 |
| O14 | 1 | 0.945 0.412 0.900 | 6 | 7.300 | -1.300 | 13.06 | 1.46 | 0.00 |
| O15 | 1 | 0.943 0.912 0.900 | 6 | 7.295 | -1.295 | 13.15 | 1.46 | 0.00 |
| O16 | 1 | 0.381 0.956 0.812 | 6 | 7.293 | -1.293 | 13.05 | 1.46 | 0.00 |
| O17 | 1 | 0.962 0.611 0.502 | 6 | 7.299 | -1.299 | 19.28 | 1.66 | 0.00 |
| O18 | 1 | 0.892 0.722 0.775 | 6 | 7.282 | -1.282 | 13.48 | 1.48 | 0.00 |
| O19 | 1 | 0.555 0.399 0.553 | 6 | 7.321 | -1.321 | 15.46 | 1.55 | -0.02 |
| O20 | 1 | 0.908 0.550 0.624 | 6 | 7.286 | -1.286 | 11.69 | 1.41 | 0.00 |
| O21 | 1 | 0.959 0.413 0.283 | 6 | 7.215 | -1.215 | 20.91 | 1.71 | 0.00 |
| O22 | 1 | 0.433 0.582 0.176 | 6 | 7.291 | -1.291 | 15.16 | 1.54 | 0.00 |
| O23 | 1 | 0.313 0.836 0.055 | 6 | 7.281 | -1.281 | 12.60 | 1.44 | 0.00 |
| O24 | 1 | 0.877 0.790 0.146 | 6 | 7.229 | -1.229 | 12.84 | 1.45 | 0.00 |

For an error bar the charges were found again in r²SCAN+U with lighter settings: 500 eV, a 2×2×1 mesh, a grid of 72×90×288 points and no rVV10.

```
* Integrated atomic properties
# Integrable properties 1 to 4
# Id   cp   ncp   Name  Z   mult     Volume            Pop             Lap          electrons
  1    1    1      N    7   --   1.28603452E+02  7.02407372E+00  1.74254066E-01  5.05160452E+00
  2    2    2      N    7   --   1.38090713E+02  6.94820101E+00  3.97580341E-01  4.95202753E+00
  3    3    3      N    7   --   1.44111004E+02  6.98769691E+00 -1.66416877E-01  5.00046516E+00
  4    4    4      N    7   --   1.40697859E+02  6.99701021E+00  8.08935793E-03  5.00019587E+00
  5    5    5      O    8   --   9.15826738E+01  9.36008694E+00 -9.26885213E-02  7.29798546E+00
  6    6    6      O    8   --   8.84866967E+01  9.41424900E+00 -3.02051366E-01  7.30246234E+00
  7    7    7      O    8   --   8.73813884E+01  9.38776610E+00  9.80350412E-02  7.30255102E+00
  8    8    8      O    8   --   8.48595089E+01  9.27722546E+00  2.05397236E-01  7.30758462E+00
  9    9    9      O    8   --   8.64077574E+01  9.23808011E+00 -1.84056819E-02  7.27009049E+00
  10   10   10     O    8   --   9.12786970E+01  9.26388744E+00 -4.39889923E-02  7.28553405E+00
  11   11   11     O    8   --   1.04676951E+02  9.28220561E+00 -6.94360835E-02  7.31702418E+00
  12   12   12     O    8   --   8.63946797E+01  9.23419483E+00 -2.36397252E-02  7.26961981E+00
  13   13   13     O    8   --   1.39411902E+02  9.18449700E+00  7.66464418E-02  7.20605934E+00
  14   14   14     O    8   --   1.02958589E+02  9.27420505E+00 -9.52288376E-01  7.28324172E+00
  15   15   15     O    8   --   8.85521588E+01  9.38845482E+00 -2.20001714E+00  7.30283630E+00
  16   16   16     O    8   --   1.01221239E+02  9.32099668E+00  2.92139236E-01  7.17710408E+00
  17   17   17     O    8   --   8.74032377E+01  9.32461477E+00  5.83620527E-01  7.30266091E+00
  18   18   18     O    8   --   8.81895587E+01  9.37712138E+00 -4.70455266E-02  7.30184779E+00
  19   19   19     O    8   --   8.87925122E+01  9.36904951E+00 -3.61433772E-01  7.29712693E+00
  20   20   20     O    8   --   8.80606111E+01  9.31433567E+00  5.44385513E-02  7.29448668E+00
  21   21   21     O    8   --   1.29598338E+02  9.29833134E+00  9.38369252E-03  7.28988977E+00
  22   22   22     O    8   --   9.11748194E+01  9.36913781E+00 -1.92222353E-03  7.28510410E+00
  23   23   23     O    8   --   1.04435360E+02  9.33369784E+00 -2.95218408E-02  7.31494246E+00
  24   24   24     O    8   --   7.88058512E+01  9.24204325E+00  6.00379740E-02  7.27922043E+00
  25   25   25     O    8   --   1.40760347E+02  9.22447067E+00  3.32337607E-01  7.20796400E+00
  26   26   26     O    8   --   1.02830559E+02  9.25722007E+00  2.25817080E+00  7.28777733E+00
  27   27   27     O    8   --   8.49548707E+01  9.26254898E+00  1.40456334E-02  7.28078227E+00
  28   28   28     O    8   --   8.70504906E+01  9.33461025E+00  2.03621914E-01  7.22977338E+00
  29   29   29     S    16  --   1.64729709E+02  1.67288271E+01 -4.68374054E-02  6.86694595E+00
  30   30   30     S    16  --   1.14210085E+02  1.32154450E+01  6.54720446E-02  3.62976169E+00
  31   31   31     S    16  --   2.76016356E+01  1.23309004E+01  1.17337693E-01  2.28078272E+00
  32   32   32     S    16  --   8.58859502E+01  1.35356060E+01  2.26327262E-02  3.52090937E+00
  33   33   33     Co   27  --   7.70602796E+01  2.45303843E+01 -6.16299111E-02  1.57352597E+01
  34   34   34     Co   27  --   7.65186184E+01  2.59816467E+01 -5.37760845E-02  1.57336892E+01
  35   35   35     Sn   50  --   6.68307471E+01  4.53302232E+01  2.28270668E-05  1.14004937E+01
  36   36   36     Sn   50  --   6.72797860E+01  4.51634705E+01 -2.87699614E-02  1.14040745E+01
  37   37   37     Sn   50  --   7.16308569E+01  4.56346805E+01  1.14596757E-03  1.14660945E+01
  38   38   38     Sn   50  --   7.02928544E+01  4.99137743E+01  2.32053429E-01  1.14289506E+01
  39   39   39     Sn   50  --   6.73983028E+01  4.60276225E+01  7.71422209E-02  1.14033074E+01
  40   40   40     Sn   50  --   6.72610733E+01  4.54109417E+01 -8.98945730E-02  1.14037694E+01
  41   41   41     Sn   50  --   7.53466278E+01  4.56826862E+01  5.98808016E-02  1.15992155E+01
  42   42   42     Sn   50  --   7.03807602E+01  9.12785553E+01 -7.53722071E-01  1.14287780E+01
------------------------------------------------------------------------------------------------
  Sum                            3.97919911E+03  7.72054776E+02  2.45973242E-11  3.33999995E+02
```

critic2 took 5.8 s, reading the grids included, with 16 threads (AMD EPYC).

Then they were found with those settings in the hybrid HSE06, with no U.

```
       N       E                     dE             d eps       ncg     rms          rms(c)
DAV:   1    -0.339957478885E+03   -0.33996E+03   -0.53593E+00  5176   0.234E+01    0.170E+00
DAV:   2    -0.340040549024E+03   -0.83070E-01   -0.62119E-01  5424   0.714E+00    0.108E+00
DAV:   3    -0.340047167321E+03   -0.66183E-02   -0.78014E-02  5016   0.334E+00    0.825E-01
DAV:   4    -0.340049827219E+03   -0.26599E-02   -0.21643E-02  4276   0.165E+00    0.597E-01
DAV:   5    -0.340050643088E+03   -0.81587E-03   -0.34626E-03  2312   0.949E-01    0.452E-01
DAV:   6    -0.340050904811E+03   -0.26172E-03   -0.12652E-03  1704   0.505E-01    0.341E-01
DAV:   7    -0.340051062113E+03   -0.15730E-03   -0.83583E-04  1660   0.619E-01    0.258E-01
DAV:   8    -0.340051182404E+03   -0.12029E-03   -0.82470E-04  1608   0.427E-01    0.195E-01
DAV:   9    -0.340051278703E+03   -0.96299E-04   -0.64598E-04  1608   0.579E-01    0.148E-01
DAV:  10    -0.340051371988E+03   -0.93285E-04   -0.72095E-04  1608   0.388E-01    0.112E-01
DAV:  11    -0.340051447293E+03   -0.75305E-04   -0.53572E-04  1592   0.552E-01    0.853E-02
DAV:  12    -0.340051514428E+03   -0.67135E-04   -0.52239E-04  1564   0.357E-01    0.665E-02
DAV:  13    -0.340051570375E+03   -0.55946E-04   -0.42154E-04  1564   0.489E-01    0.511E-02
DAV:  14    -0.340051617565E+03   -0.47191E-04   -0.38120E-04  1564   0.328E-01
   1 F= -.34005162E+03 E0= -.34005162E+03  d E =-.334864E-30  mag=    -0.0000
```

```
* Integrated atomic properties
# Integrable properties 1 to 4
# Id   cp   ncp   Name  Z   mult     Volume            Pop             Lap          electrons
  1    1    1      N    7   --   1.28905874E+02  7.02236148E+00  1.28122575E-01  5.04987097E+00
  2    2    2      N    7   --   1.38238464E+02  6.95012819E+00  3.89579782E-01  4.95384071E+00
  3    3    3      N    7   --   1.44275400E+02  6.98768221E+00 -2.35981435E-01  5.00037258E+00
  4    4    4      N    7   --   1.40837331E+02  6.99724139E+00  1.10091888E-02  5.00035310E+00
  5    5    5      O    8   --   9.17084797E+01  9.36637834E+00 -1.78421577E-01  7.30394238E+00
  6    6    6      O    8   --   8.86116881E+01  9.41992058E+00 -2.66148282E-01  7.30782331E+00
  7    7    7      O    8   --   8.75104751E+01  9.39330687E+00  8.72897909E-02  7.30784708E+00
  8    8    8      O    8   --   8.49496559E+01  9.28175881E+00  1.86797198E-01  7.31193050E+00
  9    9    9      O    8   --   8.65184791E+01  9.24604547E+00 -1.10577915E-02  7.27792778E+00
  10   10   10     O    8   --   9.14965755E+01  9.27171437E+00 -4.57224389E-02  7.29331067E+00
  11   11   11     O    8   --   1.04805465E+02  9.28949321E+00 -6.84281891E-02  7.32419596E+00
  12   12   12     O    8   --   8.65050474E+01  9.24219451E+00 -3.29647764E-02  7.27743555E+00
  13   13   13     O    8   --   1.40078360E+02  9.20052303E+00  1.18852081E-01  7.22211164E+00
  14   14   14     O    8   --   1.03396480E+02  9.28725368E+00 -9.03711488E-01  7.29604982E+00
  15   15   15     O    8   --   8.86774215E+01  9.39413657E+00 -1.94226822E+00  7.30819189E+00
  16   16   16     O    8   --   1.01463039E+02  9.33431357E+00  2.34915776E-01  7.19014373E+00
  17   17   17     O    8   --   8.75323874E+01  9.33017300E+00  4.93896367E-01  7.30794675E+00
  18   18   18     O    8   --   8.83295371E+01  9.38273139E+00 -4.61276574E-02  7.30728437E+00
  19   19   19     O    8   --   8.89341594E+01  9.37475634E+00 -3.68988125E-01  7.30268503E+00
  20   20   20     O    8   --   8.81836745E+01  9.32031825E+00  5.68527389E-02  7.30032752E+00
  21   21   21     O    8   --   1.29668242E+02  9.30609913E+00  7.51400551E-03  7.29733868E+00
  22   22   22     O    8   --   9.13885501E+01  9.37688702E+00  7.37292932E-03  7.29290787E+00
  23   23   23     O    8   --   1.04562665E+02  9.34087314E+00 -1.44202848E-02  7.32205610E+00
  24   24   24     O    8   --   7.90762943E+01  9.25486896E+00  6.44864316E-02  7.29195231E+00
  25   25   25     O    8   --   1.41454799E+02  9.24050675E+00  2.21693865E-01  7.22405252E+00
  26   26   26     O    8   --   1.03260496E+02  9.27033187E+00  2.21219971E+00  7.30062334E+00
  27   27   27     O    8   --   8.50804525E+01  9.26862839E+00 -7.48948504E-02  7.28658340E+00
  28   28   28     O    8   --   8.73140444E+01  9.34997186E+00  2.16502582E-01  7.24490043E+00
  29   29   29     S    16  --   1.64273154E+02  1.67198566E+01 -1.99673012E-02  6.85831076E+00
  30   30   30     S    16  --   1.12827838E+02  1.31786150E+01  4.18381182E-02  3.59391997E+00
  31   31   31     S    16  --   2.71768525E+01  1.23102530E+01  1.15484536E-01  2.26055394E+00
  32   32   32     S    16  --   8.48147846E+01  1.35076651E+01  2.03002518E-02  3.49344598E+00
  33   33   33     Co   27  --   7.71525564E+01  2.45293925E+01 -5.67830187E-02  1.57343218E+01
  34   34   34     Co   27  --   7.66107817E+01  2.59806533E+01 -5.51345228E-02  1.57327491E+01
  35   35   35     Sn   50  --   6.65414597E+01  4.53182559E+01  1.56204440E-03  1.13887787E+01
  36   36   36     Sn   50  --   6.69856962E+01  4.51508290E+01 -2.83295412E-02  1.13918381E+01
  37   37   37     Sn   50  --   7.11593911E+01  4.56167772E+01  8.83410278E-03  1.14486404E+01
  38   38   38     Sn   50  --   6.98677276E+01  4.98978962E+01  2.34261151E-01  1.14130809E+01
  39   39   39     Sn   50  --   6.71086107E+01  4.60150087E+01  8.21451092E-02  1.13908676E+01
  40   40   40     Sn   50  --   6.69688673E+01  4.53983188E+01 -9.71697761E-02  1.13915943E+01
  41   41   41     Sn   50  --   7.49944089E+01  4.56680983E+01  5.38985714E-02  1.15850036E+01
  42   42   42     Sn   50  --   6.99534460E+01  9.12616119E+01 -5.48889636E-01  1.14128837E+01
------------------------------------------------------------------------------------------------
  Sum                            3.97919911E+03  7.72053830E+02 -3.71702669E-12  3.33999995E+02
```

The error bar is the root of the sum of the squares of the two changes in each element's mean. It covers the settings and the choice between these two functionals, and not the choice of how to divide space.

| Element | First run (e) | Lighter settings (e) | HSE06 (e) | ± |
| --- | --- | --- | --- | --- |
| Co | +1.268 | +1.265 | +1.267 | 0.003 |
| Sn | +2.556 | +2.558 | +2.572 | 0.014 |
| S | +1.936 | +1.925 | +1.948 | 0.026 |
| N | -0.001 | -0.001 | -0.001 | 0.000 |
| O | -1.280 | -1.279 | -1.287 | 0.009 |

Hirshfeld's rule divides space otherwise. It shares the density at each point among the atoms in proportion to their free, neutral densities, and usually gives smaller charges. Here it was applied to the smooth valence density of the first run.

```
* Integrated atomic properties
# Integrable properties 1 to 4
# Id   cp   ncp   Name  Z   mult     Volume            Pop             Lap          electrons
  1    1    1      N    7   --   1.26850615E+02  7.01896406E+00 -7.59192842E-02  4.99451072E+00
  2    2    2      N    7   --   1.38298870E+02  7.01280781E+00 -4.17809219E-03  4.98908914E+00
  3    3    3      N    7   --   1.43970283E+02  6.99703038E+00  1.40389200E-02  5.00222992E+00
  4    4    4      N    7   --   1.42421253E+02  6.98995433E+00  1.28150721E-02  5.00242751E+00
  5    5    5      O    8   --   5.49255684E+01  8.32502316E+00 -2.51583625E+00  6.32239203E+00
  6    6    6      O    8   --   5.37281268E+01  8.33857274E+00 -2.53395647E+00  6.32429801E+00
  7    7    7      O    8   --   5.31763059E+01  8.31222035E+00 -2.54016357E+00  6.32176850E+00
  8    8    8      O    8   --   5.20445110E+01  8.32368189E+00 -2.55241155E+00  6.32038736E+00
  9    9    9      O    8   --   5.31459035E+01  8.32710929E+00 -2.36181558E+00  6.32930856E+00
  10   10   10     O    8   --   5.47185352E+01  8.30387967E+00 -2.50878535E+00  6.31603253E+00
  11   11   11     O    8   --   7.12938941E+01  8.19496073E+00 -2.16700801E+00  6.20418726E+00
  12   12   12     O    8   --   5.31463369E+01  8.34077017E+00 -2.36316525E+00  6.32936730E+00
  13   13   13     O    8   --   1.02223190E+02  8.24597764E+00 -1.72188087E+00  6.21964197E+00
  14   14   14     O    8   --   6.81452161E+01  8.21337598E+00 -2.31058892E+00  6.21635370E+00
  15   15   15     O    8   --   5.37270190E+01  8.34860593E+00 -2.53394289E+00  6.32428619E+00
  16   16   16     O    8   --   6.47636110E+01  8.35657813E+00 -2.10407701E+00  6.35282516E+00
  17   17   17     O    8   --   5.31785803E+01  8.34460675E+00 -2.54178942E+00  6.32179364E+00
  18   18   18     O    8   --   5.34132264E+01  8.30810613E+00 -2.54496808E+00  6.32078445E+00
  19   19   19     O    8   --   5.39037701E+01  8.30605907E+00 -2.53465864E+00  6.31931159E+00
  20   20   20     O    8   --   5.38764238E+01  8.31049854E+00 -2.52253168E+00  6.32408139E+00
  21   21   21     O    8   --   9.24548235E+01  8.30424534E+00 -1.81566604E+00  6.22602705E+00
  22   22   22     O    8   --   5.47157309E+01  8.33519592E+00 -2.51017022E+00  6.31602382E+00
  23   23   23     O    8   --   7.11642714E+01  8.21319503E+00 -2.16441182E+00  6.20400200E+00
  24   24   24     O    8   --   5.01802393E+01  8.19349710E+00 -2.61591953E+00  6.20746585E+00
  25   25   25     O    8   --   1.02980075E+02  8.22793378E+00 -1.71802346E+00  6.21943429E+00
  26   26   26     O    8   --   6.82233428E+01  8.22655496E+00 -2.31251456E+00  6.21636193E+00
  27   27   27     O    8   --   5.29325323E+01  8.34520797E+00 -2.50004286E+00  6.32495246E+00
  28   28   28     O    8   --   5.53634452E+01  8.22934986E+00 -2.59267122E+00  6.23740462E+00
  29   29   29     S    16  --   1.30908237E+02  1.60355682E+01 -1.47923014E-01  6.16101097E+00
  30   30   30     S    16  --   1.79075052E+02  1.52726894E+01  3.46461221E+00  5.61188823E+00
  31   31   31     S    16  --   9.99050818E+01  1.59877870E+01  5.36743875E+00  5.52233382E+00
  32   32   32     S    16  --   1.39878468E+02  1.53184344E+01  3.96636470E+00  5.55570873E+00
  33   33   33     Co   27  --   1.26011353E+02  2.55894253E+01  2.07038178E+00  1.67132507E+01
  34   34   34     Co   27  --   1.25678072E+02  2.57848026E+01  2.07050682E+00  1.67130372E+01
  35   35   35     Sn   50  --   1.36728503E+02  4.76655330E+01  5.09578430E+00  1.33659453E+01
  36   36   36     Sn   50  --   1.36131446E+02  4.84979478E+01  5.08049566E+00  1.33613208E+01
  37   37   37     Sn   50  --   1.39613863E+02  4.80440255E+01  4.86282373E+00  1.33623303E+01
  38   38   38     Sn   50  --   1.50684054E+02  4.77406863E+01  5.16127623E+00  1.33507969E+01
  39   39   39     Sn   50  --   1.36378230E+02  4.78488498E+01  5.10185740E+00  1.33601873E+01
  40   40   40     Sn   50  --   1.36131795E+02  5.02926257E+01  5.07747174E+00  1.33612994E+01
  41   41   41     Sn   50  --   1.42372548E+02  4.84812734E+01  4.31405694E+00  1.34032096E+01
  42   42   42     Sn   50  --   1.50736710E+02  5.05998273E+01  5.15509539E+00  1.33509370E+01
------------------------------------------------------------------------------------------------
  Sum                            3.97919911E+03  7.30153438E+02 -1.10147891E-09  3.34000005E+02
```

critic2 took 23.9 s, reading the grids included, with 16 threads (Intel(R) Xeon(R) Processor @ 2.80GHz).

| Element | Valence | Mean N | Hirshfeld charge (e) | Bader charge (e) |
| --- | --- | --- | --- | --- |
| Co | 17 | 16.713 | +0.287 | +1.268 |
| Sn | 14 | 13.364 | +0.636 | +2.556 |
| S | 6 | 5.713 | +0.287 | +1.936 |
| N | 5 | 4.997 | +0.003 | -0.001 |
| O | 6 | 6.284 | -0.284 | -1.280 |

The nominal charges are oxidation states that were assumed with the composition, and not calculated, so they need not be this structure's. Against them the mean Bader charges are Co +1.27 for +2 (63%), Sn +2.56 for +4 (64%), S +1.94 for +6 (32%), N 0.00 for -3 (0%) and O -1.28 for -2 (64%).

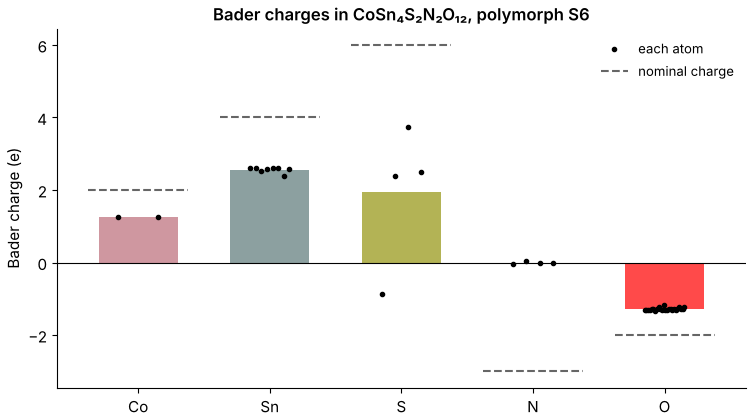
The Bader charge of each atom (dots) and each element's mean (bars), with the assumed nominal charges (dashed).

Neighbours are pairs with no third atom in the sphere that they span, and within 1.2 times either atom's nearest distance, with each distance scaled by the two covalent radii. A contact with under a fifth of the density of the densest one between the same elements is left out, as is one whose line dips twice. Along each pair's straight line the density of all electrons was interpolated, and its least value found. That lies close to the bond critical point of an unbent bond. It is low where closed shells touch, and higher where electrons are shared. Its place divides the distance into two radii.

| Pair | Distance (Å) | In the cell | Least density (e/Å³) | First radius (Å) | Second radius (Å) |
| --- | --- | --- | --- | --- | --- |
| N1–N2 | 1.097 | 1 | 4.811 | 0.55 | 0.55 |
| N3–N4 | 1.098 | 1 | 4.814 | 0.55 | 0.55 |
| S3–O17 | 1.425 | 1 | 2.319 | 0.57 | 0.85 |
| S2–O21 | 1.442 | 1 | 2.156 | 0.58 | 0.87 |
| S2–O9 | 1.442 | 1 | 2.156 | 0.58 | 0.87 |
| S3–O7 | 1.470 | 1 | 2.101 | 0.59 | 0.88 |
| S3–O19 | 1.470 | 1 | 2.102 | 0.59 | 0.88 |
| S4–O22 | 1.514 | 1 | 1.867 | 0.61 | 0.91 |
| S4–O10 | 1.514 | 1 | 1.867 | 0.61 | 0.91 |
| S3–O20 | 1.641 | 1 | 1.530 | 0.69 | 0.95 |
| S4–O24 | 1.679 | 1 | 1.372 | 0.72 | 0.96 |
| Sn4–O12 | 1.992 | 1 | 0.811 | 1.02 | 0.98 |
| Sn8–O12 | 1.992 | 1 | 0.812 | 1.02 | 0.98 |
| Sn3–O5 | 2.014 | 1 | 0.759 | 1.03 | 0.99 |
| Sn3–O8 | 2.014 | 1 | 0.758 | 1.03 | 0.99 |
| Sn3–O4 | 2.017 | 1 | 0.729 | 1.03 | 0.99 |
| Sn1–O1 | 2.025 | 1 | 0.723 | 1.03 | 0.99 |
| Sn1–O14 | 2.039 | 1 | 0.702 | 1.04 | 1.00 |
| Sn2–O3 | 2.049 | 1 | 0.683 | 1.04 | 1.00 |
| Sn6–O13 | 2.049 | 1 | 0.683 | 1.04 | 1.00 |
| Sn2–O4 | 2.050 | 1 | 0.689 | 1.05 | 1.00 |
| Sn3–O6 | 2.050 | 1 | 0.697 | 1.05 | 1.00 |
| Sn3–O18 | 2.050 | 1 | 0.697 | 1.05 | 1.00 |
| Sn6–O4 | 2.050 | 1 | 0.690 | 1.05 | 1.00 |
| Sn5–O13 | 2.056 | 1 | 0.682 | 1.05 | 1.01 |
| Sn5–O3 | 2.056 | 1 | 0.682 | 1.05 | 1.01 |
| Sn4–O2 | 2.058 | 1 | 0.668 | 1.05 | 1.01 |
| Sn8–O11 | 2.058 | 1 | 0.668 | 1.05 | 1.01 |
| Sn2–O15 | 2.061 | 1 | 0.676 | 1.05 | 1.01 |
| Sn5–O11 | 2.061 | 1 | 0.675 | 1.05 | 1.01 |
| Sn5–O2 | 2.061 | 1 | 0.675 | 1.05 | 1.01 |
| Sn6–O15 | 2.061 | 1 | 0.675 | 1.05 | 1.01 |
| Sn8–O23 | 2.064 | 1 | 0.674 | 1.05 | 1.01 |
| Sn4–O23 | 2.065 | 1 | 0.674 | 1.05 | 1.01 |
| Sn4–O1 | 2.067 | 1 | 0.664 | 1.05 | 1.01 |
| Sn8–O1 | 2.067 | 1 | 0.664 | 1.05 | 1.01 |
| Sn2–O6 | 2.069 | 1 | 0.655 | 1.06 | 1.01 |
| Sn6–O18 | 2.069 | 1 | 0.655 | 1.06 | 1.01 |
| Sn1–O3 | 2.070 | 1 | 0.660 | 1.06 | 1.01 |
| Sn1–O13 | 2.070 | 1 | 0.660 | 1.06 | 1.01 |
| Sn1–O2 | 2.072 | 1 | 0.657 | 1.06 | 1.02 |
| Sn2–O16 | 2.072 | 1 | 0.661 | 1.06 | 1.02 |
| Sn6–O16 | 2.072 | 1 | 0.661 | 1.06 | 1.02 |
| Sn1–O11 | 2.073 | 1 | 0.657 | 1.06 | 1.02 |
| Sn7–O16 | 2.074 | 1 | 0.646 | 1.06 | 1.02 |
| Sn5–O15 | 2.076 | 1 | 0.640 | 1.06 | 1.02 |
| Sn2–O14 | 2.077 | 1 | 0.649 | 1.06 | 1.02 |
| Sn6–O14 | 2.077 | 1 | 0.649 | 1.06 | 1.02 |
| Sn7–O5 | 2.084 | 1 | 0.644 | 1.06 | 1.02 |
| Sn7–O8 | 2.084 | 1 | 0.644 | 1.06 | 1.02 |
| Sn5–O23 | 2.086 | 1 | 0.625 | 1.06 | 1.02 |
| Sn7–O18 | 2.122 | 1 | 0.590 | 1.08 | 1.04 |
| Sn7–O6 | 2.122 | 1 | 0.590 | 1.08 | 1.04 |
| Sn4–O10 | 2.137 | 1 | 0.542 | 1.09 | 1.05 |
| Sn8–O22 | 2.137 | 1 | 0.542 | 1.09 | 1.05 |
| Sn4–O24 | 2.177 | 1 | 0.503 | 1.11 | 1.07 |
| Sn8–O24 | 2.177 | 1 | 0.503 | 1.11 | 1.07 |
| Co2–S1 | 2.207 | 1 | 0.621 | 0.99 | 1.21 |
| Co1–S1 | 2.208 | 1 | 0.620 | 0.99 | 1.21 |
| Co2–O5 | 1.887 | 1 | 0.714 | 0.92 | 0.96 |
| Co1–O8 | 1.888 | 1 | 0.713 | 0.93 | 0.96 |
| Co1–O7 | 1.969 | 1 | 0.564 | 0.96 | 1.00 |
| Co2–O19 | 1.971 | 1 | 0.562 | 0.97 | 1.01 |
| Co1–O20 | 2.113 | 1 | 0.405 | 1.01 | 1.10 |
| Co2–O20 | 2.115 | 1 | 0.403 | 1.02 | 1.10 |
| Sn7–S1 | 2.487 | 1 | 0.511 | 1.17 | 1.32 |

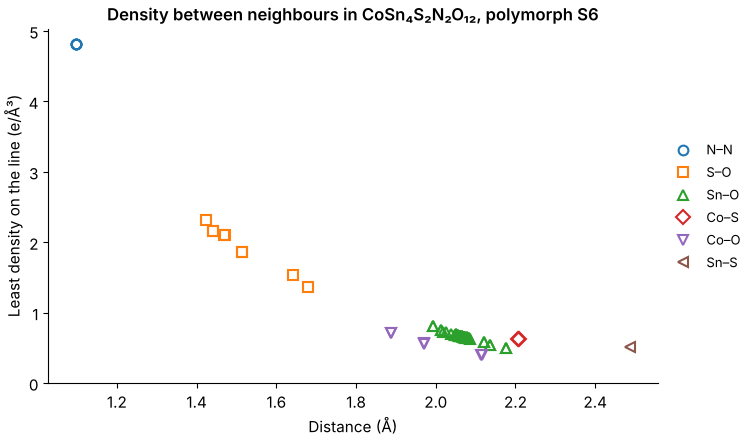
The least electron density on the straight line between each pair of neighbours, against their distance.

This is the density in e/Å³ along the densest contact of each pair of elements, against the share of the way from the first atom to the second.

| Share | N–N, 1.10 Å | S–O, 1.42 Å | Sn–O, 1.99 Å | Co–S, 2.21 Å | Co–O, 1.89 Å | Sn–S, 2.49 Å |
| --- | --- | --- | --- | --- | --- | --- |
| 0.15 | 23.7 | 54.9 | 34.6 | 23.4 | 29.4 | 25 |
| 0.20 | 9.45 | 21.2 | 22.6 | 11.3 | 17.9 | 12.8 |
| 0.25 | 6.04 | 8.04 | 12.8 | 4.74 | 8.97 | 5.2 |
| 0.30 | 5.24 | 3.73 | 6.22 | 2.05 | 4.2 | 2.11 |
| 0.35 | 5.03 | 2.53 | 2.96 | 1.04 | 2.03 | 1.01 |
| 0.40 | 4.92 | 2.32 | 1.55 | 0.698 | 1.11 | 0.629 |
| 0.45 | 4.84 | 2.4 | 0.985 | 0.621 | 0.774 | 0.52 |
| 0.50 | 4.81 | 2.58 | 0.817 | 0.667 | 0.718 | 0.521 |
| 0.55 | 4.84 | 2.84 | 0.859 | 0.787 | 0.838 | 0.59 |
| 0.60 | 4.91 | 3.21 | 1.06 | 0.957 | 1.13 | 0.716 |
| 0.65 | 5.03 | 3.72 | 1.45 | 1.16 | 1.62 | 0.892 |
| 0.70 | 5.25 | 4.37 | 2.07 | 1.36 | 2.38 | 1.1 |
| 0.75 | 6.04 | 5.15 | 3.04 | 1.63 | 3.51 | 1.32 |
| 0.80 | 9.43 | 6.18 | 4.39 | 2.88 | 5.04 | 1.88 |
| 0.85 | 23.9 | 9.7 | 6.11 | 10.9 | 6.96 | 6.15 |

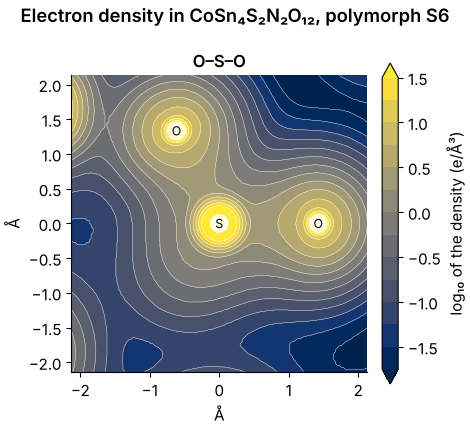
The density of all electrons in a plane through O–S–O, with contours a quarter of a decade apart. Atoms within 0.35 Å of a plane are labelled.

The electron localisation function, ELF, is near 1 where electrons pair, 0.5 in a uniform gas, and near 0 between closed shells. It was found from the smooth valence orbitals, as the mean of the two spins', on a grid of 28×40×120 points, so it is only qualitative near a nucleus, and means nothing inside the cores. These are its values along the same lines.

| Share | N–N | S–O | Sn–O | Co–S | Co–O | Sn–S |
| --- | --- | --- | --- | --- | --- | --- |
| 0.25 | 0.49 | 0.43 | 0.04 | 0.39 | 0.51 | 0.13 |
| 0.30 | 0.65 | 0.60 | 0.10 | 0.23 | 0.37 | 0.24 |
| 0.35 | 0.77 | 0.72 | 0.19 | 0.14 | 0.23 | 0.30 |
| 0.40 | 0.83 | 0.78 | 0.25 | 0.14 | 0.13 | 0.32 |
| 0.45 | 0.86 | 0.81 | 0.28 | 0.30 | 0.10 | 0.40 |
| 0.50 | 0.87 | 0.82 | 0.33 | 0.57 | 0.20 | 0.60 |
| 0.55 | 0.87 | 0.82 | 0.47 | 0.78 | 0.44 | 0.77 |
| 0.60 | 0.83 | 0.80 | 0.65 | 0.87 | 0.70 | 0.84 |
| 0.65 | 0.76 | 0.75 | 0.77 | 0.89 | 0.83 | 0.86 |
| 0.70 | 0.64 | 0.68 | 0.81 | 0.87 | 0.85 | 0.85 |
| 0.75 | 0.49 | 0.56 | 0.79 | 0.80 | 0.82 | 0.79 |

| Pair | Mean ELF where the density is least |
| --- | --- |
| N–N | 0.87 |
| S–O | 0.79 |
| Sn–O | 0.29 |
| Co–S | 0.30 |
| Co–O | 0.14 |
| Sn–S | 0.47 |

Its maxima above 0.6 that lie over 0.45 Å from every nucleus mark bonding pairs, lone pairs, or the closed outer shell of an anion or a cation. One this close to a heavy atom can lie inside its core. In a void with almost no density the function is unreliable. Those over 0.5 Å beyond the nearest atom's covalent radius aren't listed. This is the highest beside each site.

| Nearest site | ELF | Fractional position | Distance (Å) | Next nearest | Its distance (Å) |
| --- | --- | --- | --- | --- | --- |
| S4 | 0.99 | 0.643 0.750 0.242 | 0.90 | O10 | 2.04 |
| S2 | 0.99 | 0.643 0.225 0.267 | 0.78 | O9 | 1.94 |
| N2 | 0.97 | 0.857 0.150 0.408 | 0.68 | N1 | 1.78 |
| N4 | 0.97 | 0.464 0.875 0.383 | 0.72 | N3 | 1.81 |
| N3 | 0.97 | 0.464 0.475 0.383 | 0.76 | N4 | 1.85 |
| N1 | 0.96 | 0.286 0.125 0.483 | 0.76 | N2 | 1.85 |
| S1 | 0.93 | 0.786 0.075 0.592 | 0.90 | O19 | 2.37 |
| O21 | 0.90 | 0.071 0.425 0.292 | 0.57 | S2 | 1.87 |
| O9 | 0.90 | 0.071 0.000 0.292 | 0.58 | S2 | 1.91 |
| O22 | 0.89 | 0.464 0.500 0.192 | 0.59 | S4 | 1.82 |
| O19 | 0.89 | 0.607 0.325 0.542 | 0.61 | S3 | 1.83 |
| O10 | 0.89 | 0.429 0.025 0.200 | 0.65 | S4 | 1.84 |
| O7 | 0.89 | 0.607 0.850 0.542 | 0.57 | S3 | 1.79 |
| O12 | 0.88 | 0.821 0.300 0.142 | 0.61 | Sn8 | 2.20 |
| O17 | 0.88 | 0.929 0.650 0.475 | 0.59 | S3 | 1.76 |
| O24 | 0.88 | 0.964 0.775 0.167 | 0.59 | S4 | 1.85 |
| O20 | 0.88 | 0.821 0.525 0.650 | 0.64 | Sn3 | 1.86 |
| O8 | 0.88 | 0.357 0.750 0.717 | 0.59 | Co1 | 2.04 |
| O5 | 0.88 | 0.357 0.275 0.717 | 0.59 | Co2 | 2.04 |
| O18 | 0.88 | 0.000 0.725 0.758 | 0.59 | Sn6 | 2.09 |
| O6 | 0.88 | 0.000 0.225 0.758 | 0.59 | Sn2 | 2.09 |
| O16 | 0.88 | 0.464 0.950 0.833 | 0.58 | Sn2 | 2.15 |
| O23 | 0.88 | 0.214 0.850 0.033 | 0.63 | Sn4 | 2.13 |
| O4 | 0.87 | 0.464 0.450 0.842 | 0.63 | Sn6 | 2.12 |
| O3 | 0.87 | 0.357 0.125 0.958 | 0.61 | Sn5 | 2.08 |
| O13 | 0.87 | 0.357 0.625 0.958 | 0.61 | Sn1 | 2.09 |
| O1 | 0.87 | 0.429 0.325 0.075 | 0.56 | Sn1 | 2.13 |
| O15 | 0.87 | 0.857 0.925 0.875 | 0.65 | Sn2 | 2.16 |
| O11 | 0.87 | 0.929 0.625 0.000 | 0.63 | Sn5 | 2.09 |
| O2 | 0.87 | 0.929 0.100 0.000 | 0.63 | Sn5 | 2.09 |
| O14 | 0.87 | 0.857 0.425 0.875 | 0.65 | Sn6 | 2.17 |
| S3 | 0.83 | 0.643 0.500 0.550 | 0.71 | O19 | 0.76 |

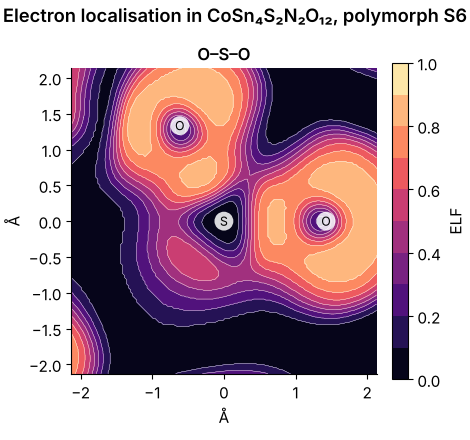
The electron localisation function of the valence electrons in a plane through O–S–O. Atoms within 0.35 Å of a plane are labelled, and values inside their cores mean nothing. Any specks or ragged edges where the density is low are numerical noise.

VASP averages an electron's electrostatic energy in the smooth density over a small sphere round each nucleus. Between atoms of one element, a lower energy tends to bind the core electrons more tightly. It isn't a core level, which also feels exchange and correlation, and the true shape of the atom's own shells inside its sphere. So calculated core levels can split by more or less. These are VASP's values in eV, with the atoms in order of atomic number.

```
 average (electrostatic) potential at core
       1-123.8108       2-123.7995       3-123.5946       4-123.5946       5-120.6605
       6-120.7018       7-120.6916       8-120.7798       9-120.5055      10-120.9048
      11-121.3603      12-120.5042      13-120.4102      14-121.4226      15-120.7020
      16-119.9134      17-120.6911      18-120.7640      19-120.7844      20-120.6617
      21-120.7461      22-120.9048      23-121.3568      24-122.0262      25-120.4108
      26-121.4227      27-120.7716      28-121.6695      29-139.9674      30-142.9398
      31-145.6297      32-144.4915      33 -92.6075      34 -92.6084      35 -82.6231
      36 -82.7285      37 -82.8666      38 -82.8220      39 -82.7358      40 -82.7286
      41 -82.7656      42 -82.8206
```

| Site | Energy at the core (eV) | Below the element's mean (eV) | Madelung potential of the Bader charges (V) | Of the nominal charges (V) |
| --- | --- | --- | --- | --- |
| Co1 | -92.608 | 0.00 | -12.54 | +15.53 |
| Co2 | -92.608 | 0.00 | -12.54 | +15.49 |
| Sn1 | -82.623 | -0.14 | -26.69 | -21.12 |
| Sn2 | -82.728 | -0.03 | -25.81 | -6.19 |
| Sn3 | -82.867 | +0.11 | -23.65 | +4.33 |
| Sn4 | -82.822 | +0.06 | -26.75 | -36.26 |
| Sn5 | -82.736 | -0.03 | -26.63 | -20.92 |
| Sn6 | -82.729 | -0.03 | -25.81 | -6.18 |
| Sn7 | -82.766 | 0.00 | -22.12 | +15.64 |
| Sn8 | -82.821 | +0.06 | -26.76 | -36.25 |
| S1 | -139.967 | -3.29 | +9.81 | -4.47 |
| S2 | -142.940 | -0.32 | -28.45 | -96.61 |
| S3 | -145.630 | +2.37 | -42.47 | -71.31 |
| S4 | -144.492 | +1.23 | -29.80 | -74.98 |
| N1 | -123.811 | +0.11 | -3.27 | -52.88 |
| N2 | -123.799 | +0.10 | -4.31 | -63.48 |
| N3 | -123.595 | -0.11 | – | -70.23 |
| N4 | -123.595 | -0.11 | -3.89 | -70.38 |
| O1 | -120.660 | -0.20 | +16.57 | +36.40 |
| O2 | -120.702 | -0.16 | +16.72 | +40.62 |
| O3 | -120.692 | -0.17 | +17.23 | +51.49 |
| O4 | -120.780 | -0.09 | +18.34 | +64.97 |
| O5 | -120.505 | -0.36 | +18.07 | +73.70 |
| O6 | -120.905 | +0.04 | +18.16 | +71.27 |
| O7 | -121.360 | +0.50 | +21.54 | +31.18 |
| O8 | -120.504 | -0.36 | +18.06 | +73.70 |
| O9 | -120.410 | -0.46 | +14.10 | -9.30 |
| O10 | -121.423 | +0.56 | +16.68 | +25.43 |
| O11 | -120.702 | -0.16 | +16.73 | +40.62 |
| O12 | -119.913 | -0.95 | +13.88 | +21.82 |
| O13 | -120.691 | -0.17 | +17.24 | +51.49 |
| O14 | -120.764 | -0.10 | +17.53 | +55.54 |
| O15 | -120.784 | -0.08 | +17.40 | +55.90 |
| O16 | -120.662 | -0.20 | +17.56 | +66.75 |
| O17 | -120.746 | -0.12 | +19.72 | -2.63 |
| O18 | -120.905 | +0.04 | +18.16 | +71.27 |
| O19 | -121.357 | +0.49 | +21.53 | +31.14 |
| O20 | -122.026 | +1.16 | +22.66 | +64.63 |
| O21 | -120.411 | -0.45 | +14.09 | -9.30 |
| O22 | -121.423 | +0.56 | +16.71 | +25.47 |
| O23 | -120.772 | -0.09 | +16.16 | +37.16 |
| O24 | -121.669 | +0.80 | +16.48 | +30.64 |

The Madelung potentials are Ewald sums over point charges at the other nuclei. A higher one binds electrons more tightly, but it leaves out the atom's own charge and the shapes of its neighbours, so it need not follow small shifts. Their energy, E = ½ Σ qV, is -16.72 eV per atom with the Bader charges and -36.65 with the nominal ones.

## Elastic constants of CoSn4S2N2O12, polymorph S6

The elastic tensor says how hard the crystal is to deform in each way, and so whether it is mechanically stable, how stiff a polycrystal or a film of it would be, and how fast sound travels in it. It is found here by straining the cell a little, relaxing the atoms and reading the stress.

### The set-up

The calculations are in VASP, with the projector augmented-wave method, plane waves up to 600 eV and r²SCAN+rVV10 with a Hubbard U of 2.4 eV on Co's d shell (fitted to HSE06's moment). The cell has 42 atoms, and its k-mesh is 4×3×1, centred on Γ. There is no spin–orbit coupling. Every distorted cell keeps that mesh and the same Fourier grids, of which the finer is 96×144×400, so that the errors of the grids cancel between cells. VASP calculates one fixed geometry at a time, which is called a point, and a quasi-Newton optimiser outside it moves the atoms between points, with a first guess at the curvatures that it corrects as it goes. The U comes from a separate calculation on this compound, and is held fixed as the cell is strained. No error bar here covers its uncertainty. The spins are in the lowest collinear order that fits this cell. A larger cell may hold a lower one. The cell's moment is 0.00 μB, and the moments within the atoms' spheres are -2.45, 2.45 μB on Co.

The U and these settings move the minimum a little, so the cell was relaxed again, from where an earlier relaxation had ended, and then the atoms alone. The points' volumes were 589.66, 600.34, 589.50, 589.99, 590.17, 589.63, 590.22, 590.08, 590.10, 589.94, 590.11, 589.97, 590.09, 590.09, 590.09, 590.09, 590.09, 590.09, 590.09, 590.09, 590.09, 590.09, 590.09, 590.09, 590.09, 590.09, 590.09, 590.09, 590.09, 590.09 and 590.09 Å³. The second is a deliberate change, which tests the stress against the energy. A soft crystal's stress depends strongly on where its atoms sit, so the limit on forces is 3 meV/Å, or 6 after eight points. A relaxation that never meets its limits ends by calculating its best geometry again. VASP's input for the last of these points was:

```
ENCUT = 600
PREC = Normal
LASPH = True
GGA_COMPAT = False
LMAXMIX = 6
LREAL = False
ISIF = 2
ALGO = Normal
EDIFF = 2.1e-06
NELM = 100
NELMIN = 14
NBANDS = 205
ISMEAR = 0
SIGMA = 0.03
NGXF = 96
NGYF = 144
NGZF = 400
NGX = 30
NGY = 40
NGZ = 128
AMIX = 0.2
AMIX_MAG = 0.6
BMIX_MAG = 0.3
AMIN = 0.03
ISPIN = 2
MAGMOM = 0.0 0.0 0.0 0.0 0.0 0.0 0.0 0.0 0.0 0.0 0.0 0.0 0.0 0.0 0.0 0.0 0.0 0.0 0.0 0.0 0.0 0.0 0.0 0.0 0.0 0.0 0.0 0.0 0.0 0.0 0.0 0.0 -2.526 2.526 0.0 0.0 0.0 0.0 0.0 0.0 0.0 0.0
LDAU = True
LDAUTYPE = 2
LDAUL = -1 -1 -1 2 -1
LDAUU = 0.0 0.0 0.0 2.4 0.0
LDAUJ = 0 0 0 0 0
METAGGA = R2SCAN
LUSE_VDW = True
IVDW_NL = 2
BPARAM = 11.95
CPARAM = 0.0093
```

The run was last resumed at point 22, which starts the electrons afresh. There they settled in these cycles, whose columns are the step, the energy in eV, its change, the change of the band energy, the number of evaluations, and the residuals of the orbitals and of the density:

```
DAV:   1     0.117029506628E+05    0.11703E+05   -0.69385E+04  9448   0.102E+04
DAV:   2     0.517264355566E+04   -0.65303E+04   -0.54429E+04  6320   0.241E+03
DAV:   3     0.143586867633E+04   -0.37368E+04   -0.34829E+04  7776   0.860E+02
DAV:   4     0.472606510980E+02   -0.13886E+04   -0.12845E+04 11288   0.747E+02
DAV:   5    -0.394693129262E+03   -0.44195E+03   -0.40067E+03 11448   0.595E+02
DAV:   6    -0.566470083951E+03   -0.17178E+03   -0.16032E+03 11648   0.393E+02    0.754E+01
DAV:   7    -0.486874619444E+03    0.79595E+02   -0.57827E+02 11640   0.344E+02    0.528E+01
DAV:   8    -0.485446121618E+03    0.14285E+01   -0.12847E+02 11104   0.218E+02    0.410E+01
DAV:   9    -0.483210421512E+03    0.22357E+01   -0.70241E+01 11648   0.149E+02    0.208E+01
DAV:  10    -0.486457867007E+03   -0.32474E+01   -0.22688E+01 11624   0.438E+01    0.207E+01
DAV:  11    -0.487037043507E+03   -0.57918E+00   -0.29703E+00 11536   0.219E+01    0.289E+01
DAV:  12    -0.484783686090E+03    0.22534E+01   -0.88987E+00 10696   0.611E+01    0.114E+01
DAV:  13    -0.485033184294E+03   -0.24950E+00   -0.21197E+00 11200   0.108E+01    0.616E+00
DAV:  14    -0.485039074911E+03   -0.58906E-02   -0.13777E-01 11264   0.425E+00    0.621E+00
DAV:  15    -0.485045588651E+03   -0.65137E-02   -0.63352E-02 11288   0.786E+00    0.420E+00
DAV:  16    -0.485038748583E+03    0.68401E-02   -0.59158E-02 11376   0.530E+00    0.343E+00
DAV:  17    -0.485034774764E+03    0.39738E-02   -0.15299E-02 11272   0.220E+00    0.274E+00
DAV:  18    -0.485034932831E+03   -0.15807E-03   -0.57981E-03 11400   0.214E+00    0.172E+00
DAV:  19    -0.485033297378E+03    0.16355E-02   -0.71369E-03 11528   0.198E+00    0.861E-01
DAV:  20    -0.485033381752E+03   -0.84374E-04   -0.56414E-03 11600   0.144E+00    0.366E-01
DAV:  21    -0.485033879341E+03   -0.49759E-03   -0.21185E-03 11600   0.105E+00    0.113E-01
DAV:  22    -0.485034890914E+03   -0.10116E-02   -0.34516E-03 11528   0.186E+00    0.328E-01
DAV:  23    -0.485035522390E+03   -0.63148E-03   -0.21542E-03 11616   0.113E+00    0.465E-01
DAV:  24    -0.485035748162E+03   -0.22577E-03   -0.99085E-04 11648   0.779E-01    0.379E-01
DAV:  25    -0.485035963959E+03   -0.21580E-03   -0.52939E-04 11504   0.387E-01    0.219E-01
DAV:  26    -0.485036212204E+03   -0.24824E-03   -0.72136E-04 11336   0.615E-01    0.125E-01
DAV:  27    -0.485036406178E+03   -0.19397E-03   -0.56314E-04 11328   0.446E-01    0.118E-01
DAV:  28    -0.485036534578E+03   -0.12840E-03   -0.31408E-04 11056   0.317E-01    0.140E-01
DAV:  29    -0.485036614660E+03   -0.80082E-04   -0.32630E-04  8216   0.315E-01    0.966E-02
DAV:  30    -0.485036663321E+03   -0.48662E-04   -0.19851E-04  7864   0.290E-01    0.946E-02
DAV:  31    -0.485036676833E+03   -0.13512E-04   -0.16374E-04  8256   0.287E-01    0.491E-02
DAV:  32    -0.485036682402E+03   -0.55684E-05   -0.71519E-05  7496   0.221E-01    0.287E-02
DAV:  33    -0.485036691114E+03   -0.87126E-05   -0.73536E-05  8192   0.148E-01    0.163E-02
DAV:  34    -0.485036694673E+03   -0.35584E-05   -0.12300E-05  5744   0.714E-02    0.241E-02
DAV:  35    -0.485036695547E+03   -0.87410E-06   -0.91642E-06  4776   0.776E-02
```

For each point the next listing has VASP's last cycle, its energy in eV and its stress, and then the largest force. The stress is in kbar, in the order xx, yy, zz, xy, yz, zx, and is positive in compression. Below, stresses are multiplied by −0.1, to be in GPa and positive in tension, and are put in the order xx, yy, zz, yz, xz, xy.

```
point 1
DAV:  36    -0.485019682499E+03   -0.19093E-05   -0.12958E-05  5336   0.547E-02
   1 F= -.48501968E+03 E0= -.48501968E+03  d E =-.253507E-53  mag=    -0.0000
  in kB      -0.91995    -2.43582    -1.58315     0.02181     0.01016     0.41680
  largest force 347.6 meV/Å
point 2
DAV:  23    -0.485006342104E+03   -0.44575E-06   -0.18742E-06  4304   0.303E-02
   1 F= -.48500634E+03 E0= -.48500634E+03  d E =-.124394E-21  mag=    -0.0000
  in kB      -7.93395    -9.73097    -7.32275     0.01962     0.01432     0.63243
  largest force 336.2 meV/Å
point 3
DAV:  19    -0.485035042679E+03    0.44209E-06   -0.28073E-06  4920   0.207E-02
   1 F= -.48503504E+03 E0= -.48503504E+03  d E =-.900076E-34  mag=     0.0000
  in kB      -2.97797    -2.94201    -3.07800    -0.02121     0.03388    -0.07462
  largest force 31.4 meV/Å
point 4
DAV:  20    -0.485035545842E+03   -0.16223E-05   -0.42098E-06  4112   0.257E-02
   1 F= -.48503555E+03 E0= -.48503555E+03  d E =-.255641E-23  mag=     0.0000
  in kB      -5.23787    -4.97773    -5.09782    -0.01275     0.02982    -0.07213
  largest force 40.4 meV/Å
point 5
DAV:  10    -0.485036316398E+03    0.60354E-06   -0.31081E-06  4768   0.433E-02
   1 F= -.48503632E+03 E0= -.48503632E+03  d E =-.108803E-23  mag=     0.0000
  in kB      -4.63728    -4.60803    -4.74382     0.00226    -0.01170    -0.03785
  largest force 26.7 meV/Å
point 6
DAV:   9    -0.485036304197E+03   -0.42517E-06   -0.24089E-06  4784   0.780E-02
   1 F= -.48503630E+03 E0= -.48503630E+03  d E =-.311486E-24  mag=     0.0000
  in kB      -3.64142    -3.76293    -3.65425    -0.02870     0.02338     0.01091
  largest force 32.0 meV/Å
point 7
DAV:  11    -0.485036358596E+03    0.48371E-07   -0.27077E-06  4520   0.284E-02
   1 F= -.48503636E+03 E0= -.48503636E+03  d E =-.952302E-24  mag=     0.0000
  in kB      -4.13115    -4.00252    -3.93945    -0.02301     0.01411     0.00911
  largest force 40.2 meV/Å
point 8
DAV:   8    -0.485036566954E+03    0.19636E-05   -0.25872E-06  5232   0.369E-02
   1 F= -.48503657E+03 E0= -.48503657E+03  d E =-.118120E-23  mag=     0.0000
  in kB      -4.15425    -4.16760    -4.27689    -0.00381     0.00921    -0.00004
  largest force 28.5 meV/Å
point 9
DAV:   7    -0.485036621670E+03   -0.87897E-06   -0.20329E-05  7592   0.611E-02
   1 F= -.48503662E+03 E0= -.48503662E+03  d E =-.733887E-24  mag=     0.0000
  in kB      -4.38966    -4.41918    -4.43914    -0.00184    -0.00019    -0.06061
  largest force 20.6 meV/Å
point 10
DAV:   8    -0.485036724808E+03    0.26776E-06   -0.26383E-06  4904   0.347E-02
   1 F= -.48503672E+03 E0= -.48503672E+03  d E =-.271614E-24  mag=     0.0000
  in kB      -4.14681    -4.09647    -4.13365    -0.01675    -0.02316    -0.06099
  largest force 27.6 meV/Å
point 11
DAV:  10    -0.485036788922E+03   -0.11285E-06   -0.22068E-06  4352   0.243E-02
   1 F= -.48503679E+03 E0= -.48503679E+03  d E =-.155597E-24  mag=     0.0000
  in kB      -4.40696    -4.23881    -4.30860    -0.00447    -0.01310    -0.02135
  largest force 39.1 meV/Å
point 12
DAV:   8    -0.485036855331E+03    0.11576E-05   -0.37099E-06  5136   0.406E-02
   1 F= -.48503686E+03 E0= -.48503686E+03  d E =-.792154E-25  mag=     0.0000
  in kB      -4.43939    -4.32806    -4.34003     0.01927    -0.00403    -0.00395
  largest force 42.3 meV/Å
point 13
DAV:   8    -0.485036778270E+03    0.14621E-05   -0.39788E-06  4816   0.443E-02
   1 F= -.48503678E+03 E0= -.48503678E+03  d E =-.109121E-24  mag=     0.0000
  in kB      -4.59098    -4.51608    -4.63877    -0.00365     0.00988    -0.04464
  largest force 10.2 meV/Å
point 14
DAV:   5    -0.485036778236E+03   -0.73240E-07   -0.14545E-06  3576   0.174E-02
   1 F= -.48503678E+03 E0= -.48503678E+03  d E =-.105456E-24  mag=     0.0000
  in kB      -4.54980    -4.49530    -4.56179     0.00086     0.00731    -0.01879
  largest force 10.3 meV/Å
point 15
DAV:   9    -0.485036165749E+03    0.72342E-06   -0.19907E-05  7616   0.411E-02
   1 F= -.48503617E+03 E0= -.48503617E+03  d E =-.235430E-25  mag=    -0.0000
  in kB      -4.72058    -4.75870    -4.83384    -0.03047     0.43728    -0.79706
  largest force 26.0 meV/Å
point 16
DAV:   9    -0.485036710246E+03   -0.12024E-05   -0.10522E-05  6744   0.323E-02
   1 F= -.48503671E+03 E0= -.48503671E+03  d E =-.107585E-24  mag=    -0.0000
  in kB      -4.58975    -4.56641    -4.65355    -0.01107     0.15069    -0.32539
  largest force 6.4 meV/Å
point 17
DAV:   7    -0.485036685355E+03   -0.85079E-06   -0.12350E-05  6872   0.336E-02
   1 F= -.48503669E+03 E0= -.48503669E+03  d E =-.141625E-24  mag=    -0.0000
  in kB      -4.52649    -4.52997    -4.51915    -0.03188     0.23731    -0.33338
  largest force 6.5 meV/Å
point 18
DAV:  14    -0.485036697164E+03   -0.55064E-07   -0.58374E-07  3584   0.126E-02
   1 F= -.48503670E+03 E0= -.48503670E+03  d E =-.168610E-24  mag=    -0.0000
  in kB      -4.38304    -4.39137    -4.31207    -0.05500     0.09421    -0.22467
  largest force 5.4 meV/Å
point 19
DAV:  14    -0.485036729364E+03   -0.69616E-07   -0.54484E-07  3488   0.129E-02
   1 F= -.48503673E+03 E0= -.48503673E+03  d E =-.140655E-24  mag=    -0.0000
  in kB      -4.36283    -4.37110    -4.30684    -0.00725     0.22645    -0.11993
  largest force 8.2 meV/Å
point 20
DAV:  14    -0.485036759189E+03    0.34626E-07   -0.35699E-07  3584   0.141E-02
   1 F= -.48503676E+03 E0= -.48503676E+03  d E =-.128262E-24  mag=    -0.0000
  in kB      -4.43057    -4.44881    -4.44166     0.00100     0.13187    -0.19814
  largest force 8.7 meV/Å
point 21
DAV:  14    -0.485036782230E+03   -0.44929E-07   -0.57024E-07  3416   0.142E-02
   1 F= -.48503678E+03 E0= -.48503678E+03  d E =-.164341E-24  mag=     0.0000
  in kB      -4.41235    -4.41305    -4.38068    -0.01444     0.11496    -0.10152
  largest force 7.2 meV/Å
point 22
DAV:  35    -0.485036695547E+03   -0.87410E-06   -0.91642E-06  4776   0.776E-02
   1 F= -.48503670E+03 E0= -.48503670E+03  d E =-.157464E-13  mag=     0.0000
  in kB      -4.19266    -4.21080    -4.14077    -0.05150     0.09102    -0.22967
  largest force 7.6 meV/Å
point 23
DAV:  14    -0.485036597233E+03   -0.69870E-06   -0.37506E-06  4304   0.240E-02
   1 F= -.48503660E+03 E0= -.48503660E+03  d E =-.118885E-66  mag=     0.0000
  in kB      -4.20702    -4.30876    -4.14607     0.03962    -0.10089     0.09111
  largest force 23.7 meV/Å
point 24
DAV:  14    -0.485036729205E+03   -0.28027E-07   -0.11221E-06  3888   0.165E-02
   1 F= -.48503673E+03 E0= -.48503673E+03  d E =-.161755E-39  mag=     0.0000
  in kB      -4.15472    -4.27479    -4.08889    -0.02038     0.02555     0.13687
  largest force 11.8 meV/Å
point 25
DAV:  14    -0.485036770133E+03   -0.20787E-06   -0.80520E-07  3864   0.165E-02
   1 F= -.48503677E+03 E0= -.48503677E+03  d E =-.603919E-28  mag=     0.0000
  in kB      -4.30176    -4.32848    -4.26211    -0.03920    -0.07880    -0.06334
  largest force 8.7 meV/Å
point 26
DAV:  14    -0.485036794439E+03   -0.10536E-06   -0.98651E-07  3584   0.133E-02
   1 F= -.48503679E+03 E0= -.48503679E+03  d E =-.326660E-26  mag=     0.0000
  in kB      -4.36073    -4.34940    -4.35797    -0.03463     0.00308     0.03661
  largest force 12.3 meV/Å
point 27
DAV:  14    -0.485036799305E+03   -0.27554E-07   -0.53864E-07  3584   0.133E-02
   1 F= -.48503680E+03 E0= -.48503680E+03  d E =-.105973E-25  mag=     0.0000
  in kB      -4.41384    -4.42104    -4.41016    -0.02433    -0.06056    -0.07747
  largest force 10.7 meV/Å
point 28
DAV:  14    -0.485036784355E+03   -0.12651E-06   -0.65443E-07  3592   0.149E-02
   1 F= -.48503678E+03 E0= -.48503678E+03  d E =-.334376E-25  mag=     0.0000
  in kB      -4.33156    -4.35047    -4.30494    -0.01313     0.03461     0.08842
  largest force 9.9 meV/Å
point 29
DAV:  14    -0.485036796493E+03    0.56971E-08   -0.82405E-07  3648   0.142E-02
   1 F= -.48503680E+03 E0= -.48503680E+03  d E =-.656695E-25  mag=     0.0000
  in kB      -4.25784    -4.29327    -4.19898    -0.04313    -0.07780    -0.02644
  largest force 8.3 meV/Å
point 30
DAV:  14    -0.485036802824E+03   -0.94864E-07   -0.55266E-07  3608   0.147E-02
   1 F= -.48503680E+03 E0= -.48503680E+03  d E =-.401855E-25  mag=     0.0000
  in kB      -4.31969    -4.32908    -4.29291    -0.01339     0.01337    -0.02222
  largest force 5.6 meV/Å
point 31
DAV:  14    -0.485036803433E+03   -0.21340E-07   -0.16404E-07  3272   0.498E-03
   1 F= -.48503680E+03 E0= -.48503680E+03  d E =-.409613E-25  mag=     0.0000
  in kB      -4.32054    -4.32502    -4.27761    -0.01568     0.01377    -0.01902
  largest force 5.0 meV/Å
```

The last point's cell, and its atoms' positions in Å and forces in eV/Å, follow. The atoms are in the order 4 N, 24 O, 4 S, 2 Co and 8 Sn.

```
  volume of cell :      590.09
      direct lattice vectors                 reciprocal lattice vectors
     4.678897700  0.000008000  0.003557800     0.213731244 -0.000008238 -0.007483778
     0.000423300  6.419486700  0.005022900     0.000019085  0.155795606 -0.025448853
     0.688135900  3.209555500 19.649128000    -0.000038704 -0.000039824  0.050900704

 POSITION                                       TOTAL-FORCE (eV/Angst)
 -----------------------------------------------------------------------------------
      1.01504      2.33643      9.08865        -0.000441     -0.000796     -0.002893
      4.77300      2.32541      8.49572         0.001209      0.000597     -0.001699
      2.38919      4.98645      7.49726         0.000011      0.001279      0.001050
      2.38756      6.08399      7.50429        -0.000029     -0.001134      0.000615
      1.63994      2.32834      1.08089        -0.000049      0.000424     -0.000106
      3.91488      0.72039      0.48569         0.000409     -0.000155      0.000017
      2.70437      3.92253     18.36035         0.000561      0.000363     -0.000455
      2.34161      5.54178     16.07613        -0.000179     -0.000080     -0.000925
      2.61528      4.01660     13.69391         0.000017     -0.000030     -0.001286
      4.70819      3.95396     15.23690         0.000079     -0.000246     -0.000719
      3.01019      6.74099     10.84925        -0.000655     -0.000903     -0.000602
      2.61558      7.07090     13.69607        -0.000449      0.000021     -0.001064
      4.67122      1.09247      5.58589        -0.000496      0.001284     -0.001607
      2.13678      6.77826      3.46151         0.000168      0.000897      0.001318
      3.91514      3.93739      0.48813         0.000371      0.000541      0.000477
      4.52628      2.32693      2.94466        -0.000766      0.000365      0.000310
      2.70456      7.15732     18.36294         0.000671      0.000212     -0.000408
      5.03889      5.54050     17.70239         0.000002      0.000033     -0.000801
      5.03293      8.75028     17.70522        -0.000011     -0.000075     -0.000308
      2.33831      8.75157     15.96397         0.000029      0.000121     -0.000989
      4.87945      5.54624      9.83598        -0.000011     -0.000201      0.000103
      4.70838      7.13093     15.23943        -0.000036      0.000024     -0.001309
      3.00973      4.35135     10.84780         0.000105     -0.001402     -0.000928
      4.71352      5.54512     12.23786        -0.000148     -0.000902      0.001471
      4.67463      3.55388      5.58880         0.000013      0.001765     -0.001323
      2.13680      4.29387      3.45918         0.000338     -0.000044      0.001214
      1.48801      5.53812      1.08221         0.000082      0.000306      0.000609
      4.19792      5.53666      2.87708         0.000679      0.000467      0.001511
      4.79636      2.33540     12.15618        -0.000981     -0.000348     -0.000959
      3.95210      2.32446      5.37871        -0.001537     -0.001586      0.004535
      3.86315      5.54600     10.83494         0.000005      0.000201     -0.000429
      2.87539      5.53565      3.91233         0.000537     -0.000222     -0.000514
      1.52220      7.02388     12.13051         0.000099     -0.002806      0.001818
      1.52193      4.06638     12.12849        -0.001642      0.000004      0.001017
      3.67359      5.53919     19.21607        -0.000011      0.000207      0.001203
      1.33799      3.92331     16.83373         0.000079      0.000132      0.000559
      3.62552      5.54306     14.52424         0.000830      0.000043     -0.000257
      0.63747      0.76508      1.98880         0.000152      0.001010      0.000728
      3.65156      8.74893     19.25607        -0.000063      0.000243      0.000529
      1.33818      7.15905     16.83633         0.000088      0.000222      0.000501
      3.65390      8.75290     14.36010         0.000610      0.000188     -0.000385
      0.63766      3.89019      1.99117         0.000362     -0.000021      0.000387
 -----------------------------------------------------------------------------------
    total drift:                               -0.001307     -0.001843      0.017599
```

This is the unstrained structure of polymorph S6. Reduced by its symmetry, with the conventional cell in Å and degrees and one atom of each site, it is:

```
P1; a 4.679, b 6.419, c 19.917, α 99.2, β 92.0, γ 90.0
Co 0.235 0.597 0.383
Co 0.234 0.058 0.383
Sn 0.641 0.648 0.022
Sn 0.160 0.960 0.143
Sn 0.666 0.767 0.261
Sn 0.121 0.830 0.899
Sn 0.636 0.147 0.020
Sn 0.160 0.456 0.143
Sn 0.673 0.271 0.270
Sn 0.121 0.343 0.899
S 0.934 0.327 0.382
S 0.804 0.501 0.726
S 0.745 0.860 0.449
S 0.585 0.038 0.801
N 0.149 0.405 0.538
N 0.957 0.422 0.568
N 0.454 0.033 0.619
N 0.454 0.861 0.618
O 0.342 0.610 0.945
O 0.833 0.876 0.975
O 0.441 0.922 0.066
O 0.380 0.728 0.182
O 0.456 0.026 0.303
O 0.892 0.996 0.225
O 0.562 0.674 0.448
O 0.456 0.550 0.303
O 0.957 0.688 0.716
O 0.431 0.856 0.824
O 0.833 0.374 0.975
O 0.945 0.563 0.850
O 0.441 0.418 0.066
O 0.944 0.687 0.099
O 0.943 0.187 0.099
O 0.380 0.231 0.188
O 0.969 0.886 0.500
O 0.892 0.502 0.225
O 0.562 0.046 0.448
O 0.916 0.825 0.377
O 0.957 0.304 0.716
O 0.431 0.243 0.824
O 0.310 0.110 0.945
O 0.876 0.064 0.854
Co has 3 O at 1.91–2.10 Å; Sn has 5 or 6 O at 1.99–2.18 Å; S has 0 to 4 O at 1.43–1.68 Å; N–N contacts of 1.10 Å.
```

Tensors and directions refer to the frame that has x along a and y along b. In it the conventional cell's vectors, in Å, are:

```
a = 4.6789 0.0000 0.0036
b = -0.0004 -6.4195 -0.0050
c = -0.6877 3.2099 -19.6441
```

### The strained cells

Hooke's law in Voigt's notation is σ = C ε, where the indices 1 to 6 stand for xx, yy, zz, yz, xz and xy, and a shear is the engineering strain, twice the tensor's entry. The symmetry of this cell leaves 21 independent constants. Each strain gives six stresses, and 6 strains fix them all. Each is taken with both signs, and half the difference of the two stresses is used, which cancels the stress at rest and the term of second order. In each run the first point has the atoms carried along by the strain, and the later ones relax them at a fixed cell. The last geometry is calculated again, from its own orbitals, since the stress settles later than the energy. The forces' change between such repeats is their noise, and can take them a little over the limit.

Strain 1 is ε₁ = 1%.

```
point 1
DAV:  37    -0.484996520242E+03   -0.17422E-06   -0.76733E-06  4704   0.474E-02
   1 F= -.48499652E+03 E0= -.48499652E+03  d E =-.374565E-61  mag=     0.0000
  in kB     -25.30005   -15.51790   -15.53773    -0.04743    -0.00680    -1.25608
  largest force 1187.3 meV/Å
point 2
DAV:  12    -0.485018610264E+03    0.15160E-06   -0.18917E-06  4912   0.247E-02
   1 F= -.48501861E+03 E0= -.48501861E+03  d E =-.289240E-54  mag=     0.0000
  in kB     -11.53610    -6.38524    -4.67521    -0.00750    -0.00599     0.22463
  largest force 66.5 meV/Å
point 3
DAV:  11    -0.485018909539E+03    0.65983E-06   -0.31438E-06  5032   0.393E-02
   1 F= -.48501891E+03 E0= -.48501891E+03  d E =-.160215E-44  mag=     0.0000
  in kB     -12.55528    -7.38735    -5.73334    -0.00023    -0.03809     0.36321
  largest force 105.5 meV/Å
point 4
DAV:  11    -0.485016408440E+03    0.11311E-05   -0.36155E-06  5424   0.229E-02
   1 F= -.48501641E+03 E0= -.48501641E+03  d E =-.121173E-38  mag=     0.0000
  in kB     -13.95399    -7.85416    -5.80847    -0.04338    -0.09795     0.10913
  largest force 172.6 meV/Å
point 5
DAV:  14    -0.485019910805E+03    0.28592E-06   -0.33605E-06  4584   0.411E-02
   1 F= -.48501991E+03 E0= -.48501991E+03  d E =-.998399E-40  mag=     0.0000
  in kB     -13.21783    -7.59409    -6.17595    -0.03671     0.00502     0.16501
  largest force 32.6 meV/Å
point 6
DAV:  14    -0.485019847998E+03    0.13985E-06   -0.77719E-07  3696   0.144E-02
   1 F= -.48501985E+03 E0= -.48501985E+03  d E =-.131923E-31  mag=     0.0000
  in kB     -13.31906    -7.75039    -6.38846    -0.01059     0.00964     0.06180
  largest force 10.3 meV/Å
point 7
DAV:  14    -0.485019941937E+03   -0.47548E-07   -0.72663E-07  3584   0.155E-02
   1 F= -.48501994E+03 E0= -.48501994E+03  d E =-.240558E-22  mag=     0.0000
  in kB     -13.10671    -7.62913    -6.13543    -0.01882     0.01215     0.15145
  largest force 11.2 meV/Å
point 8
DAV:  14    -0.485019955202E+03    0.30341E-07   -0.90895E-07  3632   0.175E-02
   1 F= -.48501996E+03 E0= -.48501996E+03  d E =-.201928E-20  mag=     0.0000
  in kB     -12.81281    -7.38116    -5.71035    -0.00860    -0.02143     0.10647
  largest force 8.3 meV/Å
point 9
DAV:  14    -0.485019946849E+03   -0.62588E-07   -0.65714E-07  3600   0.136E-02
   1 F= -.48501995E+03 E0= -.48501995E+03  d E =-.336757E-20  mag=     0.0000
  in kB     -12.81888    -7.32254    -5.67840    -0.03161     0.02253     0.14771
  largest force 9.2 meV/Å
point 10
DAV:  14    -0.485019977865E+03   -0.11405E-06   -0.69526E-07  3504   0.157E-02
   1 F= -.48501998E+03 E0= -.48501998E+03  d E =-.835112E-20  mag=     0.0000
  in kB     -12.98937    -7.46290    -5.88827    -0.01001    -0.01813     0.18463
  largest force 10.4 meV/Å
point 11
DAV:  14    -0.485019965416E+03    0.12139E-06   -0.64127E-07  3616   0.157E-02
   1 F= -.48501997E+03 E0= -.48501997E+03  d E =-.445968E-20  mag=     0.0000
  in kB     -12.95158    -7.47861    -5.86687    -0.01799     0.00459     0.00203
  largest force 7.4 meV/Å
point 12
DAV:  14    -0.485019965534E+03   -0.33094E-06   -0.47111E-07  3552   0.135E-02
   1 F= -.48501997E+03 E0= -.48501997E+03  d E =-.671656E-20  mag=     0.0000
  in kB     -12.79332    -7.32928    -5.68606    -0.02502    -0.01292     0.21464
  largest force 6.5 meV/Å
point 13
DAV:  14    -0.485019988444E+03   -0.34925E-09   -0.48237E-07  3384   0.118E-02
   1 F= -.48501999E+03 E0= -.48501999E+03  d E =-.485652E-20  mag=     0.0000
  in kB     -12.87703    -7.38836    -5.73742    -0.02194     0.02389     0.11999
  largest force 5.1 meV/Å
point 14
DAV:  14    -0.485019988337E+03    0.40513E-07   -0.97553E-08  3248   0.555E-03
   1 F= -.48501999E+03 E0= -.48501999E+03  d E =-.516761E-20  mag=     0.0000
  in kB     -12.87366    -7.38237    -5.73816    -0.02206     0.02374     0.12079
  largest force 2.4 meV/Å
```

The last point's cell, positions and forces are:

```
  volume of cell :      595.99
      direct lattice vectors                 reciprocal lattice vectors
     4.725686700  0.000008000  0.003557800     0.211615092 -0.000008237 -0.007483778
     0.000427500  6.419486700  0.005022900     0.000018896  0.155795606 -0.025448853
     0.695017300  3.209555500 19.649128000    -0.000038321 -0.000039824  0.050900704

 POSITION                                       TOTAL-FORCE (eV/Angst)
 -----------------------------------------------------------------------------------
      1.02354      2.33744      9.09868        -0.001641     -0.000672      0.000713
      4.83680      2.33089      8.49275         0.000634     -0.000321      0.000938
      2.42092      4.98839      7.51197        -0.000537      0.000318      0.000033
      2.41851      6.08592      7.51937        -0.000325     -0.000341      0.000192
      1.64408      2.32789      1.05018        -0.001278      0.000261     -0.001079
      3.94184      0.72025      0.47600        -0.001111      0.000065      0.000390
      2.73943      3.92181     18.34432         0.000145      0.000148     -0.001016
      2.35435      5.54131     16.07484         0.000131     -0.000004     -0.000896
      2.64600      4.01394     13.71142         0.000176     -0.000288     -0.000437
      4.74818      3.95382     15.24803        -0.000250     -0.000094     -0.000342
      3.04018      6.73965     10.89570         0.001955     -0.000836     -0.000442
      2.64623      7.07287     13.71389         0.000432     -0.000019     -0.000317
      4.72272      1.09328      5.56430        -0.000140      0.000214      0.000077
      2.16743      6.77685      3.41603        -0.000450      0.000889     -0.000573
      3.94205      3.93653      0.47856        -0.001166      0.000111      0.000181
      4.58702      2.32639      2.92312        -0.000315      0.000299      0.000350
      2.73967      7.15708     18.34680         0.000127      0.000089     -0.000882
      5.09544      5.54005     17.70448         0.000303      0.000086      0.000508
      5.08996      8.74978     17.70681         0.000377      0.000042      0.000362
      2.35228      8.75116     15.96557        -0.000000      0.000066     -0.000704
      4.91314      5.54665      9.88350         0.001420     -0.000415      0.000276
      4.74844      7.13025     15.25043        -0.000366     -0.000029     -0.000296
      3.04011      4.35222     10.89374         0.001508     -0.000271     -0.000452
      4.75301      5.54474     12.28289         0.000954     -0.000222      0.001068
      4.72461      3.55561      5.56488        -0.000353      0.000494      0.000274
      2.16752      4.29456      3.41386        -0.000523     -0.000103     -0.000492
      1.48927      5.53761      1.04881        -0.001005      0.000127     -0.000671
      4.24624      5.53626      2.85447        -0.000053      0.000116      0.000151
      4.85445      2.33506     12.17674         0.000059     -0.000174      0.000213
      4.00349      2.32505      5.35722         0.000783     -0.000042      0.000401
      3.89510      5.54591     10.88153        -0.000555      0.000003     -0.000829
      2.90336      5.53533      3.87336        -0.000050      0.000005      0.000430
      1.53306      7.02032     12.16195         0.000531      0.000176     -0.000811
      1.53289      4.06919     12.15939         0.001973     -0.001350      0.000524
      3.70776      5.53872     19.20291        -0.000261      0.000260      0.000906
      1.35014      3.92300     16.83374        -0.000166      0.000183      0.000324
      3.66085      5.54265     14.53738         0.000251      0.000234      0.000078
      0.64160      0.76336      1.96067        -0.000758      0.000669      0.000353
      3.68641      8.74842     19.24192        -0.000393      0.000251      0.000767
      1.35034      7.15844     16.83624        -0.000141      0.000152      0.000314
      3.68793      8.75256     14.37414         0.000588     -0.000087      0.000152
      0.64179      3.89096      1.96323        -0.000510      0.000010      0.000262
 -----------------------------------------------------------------------------------
    total drift:                                0.012608     -0.000731     -0.020484
```

Strain 1 reversed is ε₁ = −1%.

```
point 1
DAV:  35    -0.484996729102E+03   -0.16044E-05   -0.12177E-05  5344   0.445E-02
   1 F= -.48499673E+03 E0= -.48499673E+03  d E =-.212671E-90  mag=    -0.0000
  in kB      17.50681     7.64467     7.98116     0.01226     0.04233     1.25815
  largest force 1254.2 meV/Å
point 2
DAV:  21    -0.485011492678E+03   -0.15537E-05   -0.85825E-06  4928   0.315E-02
   1 F= -.48501149E+03 E0= -.48501149E+03  d E =-.350707E-44  mag=     0.0000
  in kB       1.79275    -3.52760    -3.49412    -0.04498    -0.05207    -0.20851
  largest force 115.2 meV/Å
point 3
DAV:  15    -0.485000870851E+03   -0.17669E-05   -0.18369E-05  7680   0.507E-02
   1 F= -.48500087E+03 E0= -.48500087E+03  d E =-.384042E-46  mag=    -0.0000
  in kB      -2.14673    -5.33841    -9.51731    -0.04360     0.02021    -1.34019
  largest force 593.5 meV/Å
point 4
DAV:  17    -0.485020144978E+03   -0.19972E-06   -0.16792E-05  7200   0.620E-02
   1 F= -.48502014E+03 E0= -.48502014E+03  d E =-.146087E-31  mag=     0.0000
  in kB       3.48858    -1.85991    -2.84795    -0.04677    -0.04268    -0.37115
  largest force 46.5 meV/Å
point 5
DAV:  14    -0.485021607816E+03    0.27903E-07   -0.16198E-06  4320   0.247E-02
   1 F= -.48502161E+03 E0= -.48502161E+03  d E =-.128485E-32  mag=    -0.0000
  in kB       4.89711    -0.67988    -1.77666    -0.04392     0.06326    -0.38537
  largest force 21.4 meV/Å
point 6
DAV:  14    -0.485021743904E+03   -0.77765E-06   -0.17541E-06  3952   0.270E-02
   1 F= -.48502174E+03 E0= -.48502174E+03  d E =-.100977E-32  mag=    -0.0000
  in kB       3.96163    -1.53338    -2.71059    -0.07129     0.15884    -0.23582
  largest force 51.2 meV/Å
point 7
DAV:  14    -0.485022143269E+03   -0.55433E-06   -0.38255E-06  4536   0.300E-02
   1 F= -.48502214E+03 E0= -.48502214E+03  d E =-.191569E-30  mag=    -0.0000
  in kB       3.52303    -1.77666    -3.34149    -0.03899     0.09759    -0.31061
  largest force 18.5 meV/Å
point 8
DAV:  14    -0.485021883765E+03   -0.41138E-06   -0.18550E-06  4072   0.215E-02
   1 F= -.48502188E+03 E0= -.48502188E+03  d E =-.234582E-32  mag=    -0.0000
  in kB       3.05019    -2.12257    -3.93517    -0.08068     0.06313    -0.42917
  largest force 14.7 meV/Å
point 9
DAV:  14    -0.485022174870E+03    0.11267E-06   -0.83116E-07  3880   0.205E-02
   1 F= -.48502217E+03 E0= -.48502217E+03  d E =-.190633E-31  mag=    -0.0000
  in kB       3.50100    -1.79195    -3.36503    -0.04647     0.09362    -0.31588
  largest force 8.9 meV/Å
point 10
DAV:  14    -0.485022136563E+03    0.48756E-07   -0.10227E-06  3776   0.200E-02
   1 F= -.48502214E+03 E0= -.48502214E+03  d E =-.622080E-33  mag=    -0.0000
  in kB       3.88919    -1.47708    -3.02617    -0.09180     0.08612    -0.35365
  largest force 38.7 meV/Å
point 11
DAV:  14    -0.485022187670E+03   -0.15445E-06   -0.75778E-07  3664   0.190E-02
   1 F= -.48502219E+03 E0= -.48502219E+03  d E =-.343741E-31  mag=     0.0000
  in kB       3.84502    -1.50372    -2.93823    -0.04331     0.05136    -0.30212
  largest force 12.0 meV/Å
point 12
DAV:  14    -0.485021971539E+03   -0.25740E-06   -0.30719E-06  4928   0.621E-02
   1 F= -.48502197E+03 E0= -.48502197E+03  d E =-.152132E-27  mag=    -0.0000
  in kB       3.40533    -1.90675    -3.32437    -0.05060     0.19628    -0.25526
  largest force 49.4 meV/Å
point 13
DAV:  14    -0.485022249029E+03   -0.25117E-06   -0.28222E-06  4056   0.305E-02
   1 F= -.48502225E+03 E0= -.48502225E+03  d E =-.604314E-31  mag=    -0.0000
  in kB       3.71757    -1.63343    -3.05923    -0.05854     0.07297    -0.31020
  largest force 5.9 meV/Å
point 14
DAV:  14    -0.485022228886E+03   -0.66771E-07   -0.76307E-07  3584   0.140E-02
   1 F= -.48502223E+03 E0= -.48502223E+03  d E =-.169369E-31  mag=    -0.0000
  in kB       3.66842    -1.65646    -3.12463    -0.07962     0.15220    -0.24561
  largest force 12.6 meV/Å
point 15
DAV:  14    -0.485022260250E+03   -0.29489E-07   -0.48376E-07  3392   0.135E-02
   1 F= -.48502226E+03 E0= -.48502226E+03  d E =-.213655E-31  mag=    -0.0000
  in kB       3.76630    -1.57516    -3.04714    -0.05624     0.09233    -0.30172
  largest force 6.5 meV/Å
point 16
DAV:  14    -0.485022259065E+03   -0.71515E-07   -0.68567E-07  3304   0.130E-02
   1 F= -.48502226E+03 E0= -.48502226E+03  d E =-.577835E-31  mag=    -0.0000
  in kB       3.79161    -1.55807    -3.00167    -0.04984     0.17439    -0.23973
  largest force 4.7 meV/Å
point 17
DAV:  14    -0.485022259650E+03   -0.51732E-08   -0.11645E-07  3248   0.541E-03
   1 F= -.48502226E+03 E0= -.48502226E+03  d E =-.641306E-31  mag=    -0.0000
  in kB       3.79318    -1.55781    -3.00174    -0.04975     0.17556    -0.24024
  largest force 2.4 meV/Å
```

The last point's cell, positions and forces are:

```
  volume of cell :      584.19
      direct lattice vectors                 reciprocal lattice vectors
     4.632108700  0.000008000  0.003557800     0.215890147 -0.000008239 -0.007483777
     0.000419100  6.419486700  0.005022900     0.000019278  0.155795606 -0.025448853
     0.681254500  3.209555500 19.649128000    -0.000039095 -0.000039824  0.050900704

 POSITION                                       TOTAL-FORCE (eV/Angst)
 -----------------------------------------------------------------------------------
      1.01716      2.33726      9.07888         0.000322     -0.000826     -0.001083
      4.72316      2.32819      8.49399        -0.001296      0.000017      0.002034
      2.36062      4.98616      7.48332        -0.000370      0.000494      0.001245
      2.35962      6.08371      7.48890        -0.000297     -0.000145      0.001369
      1.63427      2.32686      1.11459         0.000167      0.000539      0.000073
      3.88658      0.71870      0.49814         0.000444      0.000294      0.000138
      2.66823      3.92174     18.37835         0.000338      0.000526      0.000038
      2.32504      5.54153     16.07827         0.000354      0.000120      0.000205
      2.58550      4.02076     13.67310        -0.000371     -0.000646     -0.000135
      4.66508      3.95370     15.22903         0.000112     -0.000244      0.000211
      2.98427      6.74523     10.79469        -0.001445     -0.001415      0.000740
      2.58585      7.06815     13.67525         0.000046      0.000100      0.000295
      4.61801      1.09220      5.61139         0.001200     -0.000681      0.000102
      2.10437      6.77749      3.51053         0.000624      0.000906     -0.000352
      3.88680      3.93658      0.50063         0.000526      0.000485      0.000466
      4.46314      2.32524      2.96873         0.000143      0.000702      0.000492
      2.66844      7.15615     18.38093         0.000241      0.000297     -0.000045
      4.98060      5.53991     17.70323         0.000343     -0.000015      0.000493
      4.97429      8.74967     17.70664         0.000342      0.000039      0.000781
      2.32092      8.75132     15.96221         0.000253      0.000051     -0.000030
      4.84465      5.54726      9.77354         0.000266      0.000193      0.001175
      4.66543      7.13159     15.23131        -0.000001     -0.000367      0.000259
      2.98262      4.35283     10.79512        -0.000126     -0.001877     -0.001179
      4.68006      5.54823     12.17909        -0.000889     -0.001213      0.000028
      4.61920      3.55273      5.61300         0.000763      0.001188      0.000135
      2.10452      4.29108      3.50817         0.000334      0.000012     -0.000237
      1.48532      5.53659      1.11900         0.000183      0.000694      0.000012
      4.14810      5.53505      2.90267         0.000443      0.000257      0.000239
      4.74062      2.33770     12.13734        -0.001272     -0.001010     -0.000546
      3.89599      2.32296      5.40704        -0.001286      0.000664     -0.000208
      3.83510      5.54841     10.77831        -0.000471      0.000127      0.001301
      2.84586      5.53391      3.95451         0.000828      0.000542      0.000079
      1.51684      7.03118     12.09130        -0.000400     -0.001514      0.001418
      1.51463      4.06560     12.09020        -0.000884      0.000259      0.001863
      3.63785      5.53808     19.23247         0.000054      0.000297     -0.001383
      1.32369      3.92254     16.83644        -0.000110      0.000033     -0.001295
      3.58769      5.54352     14.51398         0.000310     -0.000086     -0.002066
      0.63156      0.76484      2.02019        -0.000118      0.000181     -0.000994
      3.61513      8.74780     19.27329         0.000060      0.000114     -0.001681
      1.32386      7.15897     16.83904        -0.000071      0.000174     -0.001116
      3.61832      8.75343     14.34633         0.000512      0.000136     -0.001327
      0.63164      3.88729      2.02268         0.000200      0.000597     -0.001515
 -----------------------------------------------------------------------------------
    total drift:                               -0.011496      0.005657      0.015148
```

Strain 2 is ε₂ = 1%.

```
point 1
DAV:  36    -0.484964300537E+03   -0.48700E-06   -0.50335E-06  4440   0.463E-02
   1 F= -.48496430E+03 E0= -.48496430E+03  d E =-.708385E-48  mag=     0.0000
  in kB     -15.35555   -42.24538   -12.23745    -0.00422    -0.02375    -0.72761
  largest force 1655.4 meV/Å
point 2
DAV:  11    -0.484999646328E+03   -0.15601E-05   -0.14275E-05  7592   0.458E-02
   1 F= -.48499965E+03 E0= -.48499965E+03  d E =-.115316E-38  mag=    -0.0000
  in kB      -6.37617   -22.00983    -5.18633    -0.01132    -0.03853     0.15901
  largest force 76.7 meV/Å
point 3
DAV:  12    -0.484999894248E+03    0.13234E-05   -0.42084E-06  5096   0.365E-02
   1 F= -.48499989E+03 E0= -.48499989E+03  d E =-.509773E-25  mag=     0.0000
  in kB      -7.86685   -23.04323    -6.11209    -0.06094     0.06202    -0.11154
  largest force 48.4 meV/Å
point 4
DAV:  10    -0.484999887202E+03    0.73286E-06   -0.69971E-06  5464   0.344E-02
   1 F= -.48499989E+03 E0= -.48499989E+03  d E =-.565505E-22  mag=     0.0000
  in kB      -8.23272   -23.73750    -6.55220    -0.02893     0.14785    -0.15348
  largest force 15.1 meV/Å
point 5
DAV:  14    -0.485000269624E+03   -0.18029E-06   -0.84692E-07  3912   0.203E-02
   1 F= -.48500027E+03 E0= -.48500027E+03  d E =-.833986E-20  mag=    -0.0000
  in kB      -7.97061   -24.01635    -6.37624     0.01296     0.00369    -0.08388
  largest force 43.8 meV/Å
point 6
DAV:  14    -0.485000411291E+03    0.41808E-06   -0.23059E-06  4120   0.302E-02
   1 F= -.48500041E+03 E0= -.48500041E+03  d E =-.781118E-16  mag=     0.0000
  in kB      -7.42478   -23.05571    -5.78307    -0.08045     0.12070    -0.04184
  largest force 21.1 meV/Å
point 7
DAV:  14    -0.485000403197E+03    0.35645E-07   -0.12256E-06  3816   0.235E-02
   1 F= -.48500040E+03 E0= -.48500040E+03  d E =-.446875E-13  mag=    -0.0000
  in kB      -6.99444   -22.38159    -5.24573    -0.04127     0.05865     0.00870
  largest force 30.8 meV/Å
point 8
DAV:  14    -0.485000522380E+03   -0.11103E-06   -0.98657E-07  3640   0.178E-02
   1 F= -.48500052E+03 E0= -.48500052E+03  d E =-.157824E-12  mag=     0.0000
  in kB      -7.09504   -22.79629    -5.41804    -0.03194     0.05344    -0.01151
  largest force 8.7 meV/Å
point 9
DAV:  14    -0.485000511552E+03    0.15009E-06   -0.77876E-07  3720   0.238E-02
   1 F= -.48500051E+03 E0= -.48500051E+03  d E =-.997422E-13  mag=     0.0000
  in kB      -7.66429   -23.45691    -6.05064    -0.02339     0.03464    -0.09291
  largest force 18.1 meV/Å
point 10
DAV:  14    -0.485000547088E+03   -0.41975E-07   -0.73672E-07  3584   0.138E-02
   1 F= -.48500055E+03 E0= -.48500055E+03  d E =-.248558E-30  mag=     0.0000
  in kB      -7.43183   -23.10359    -5.81814    -0.03838     0.03084     0.03292
  largest force 6.5 meV/Å
point 11
DAV:  14    -0.485000517358E+03    0.13237E-06   -0.63298E-07  3632   0.236E-02
   1 F= -.48500052E+03 E0= -.48500052E+03  d E =-.113421E-28  mag=     0.0000
  in kB      -7.16721   -22.72582    -5.52202    -0.03882     0.07952    -0.11449
  largest force 19.3 meV/Å
point 12
DAV:  14    -0.485000556327E+03   -0.18827E-06   -0.68115E-07  3632   0.170E-02
   1 F= -.48500056E+03 E0= -.48500056E+03  d E =-.184701E-28  mag=     0.0000
  in kB      -7.27217   -22.90741    -5.60855    -0.03360     0.01712    -0.03028
  largest force 9.7 meV/Å
point 13
DAV:  14    -0.485000544557E+03    0.16904E-06   -0.58447E-07  3584   0.207E-02
   1 F= -.48500054E+03 E0= -.48500054E+03  d E =-.150836E-29  mag=    -0.0000
  in kB      -7.42318   -23.27409    -5.79979    -0.01565     0.07256    -0.15328
  largest force 18.6 meV/Å
point 14
DAV:  14    -0.485000554051E+03   -0.27518E-07   -0.75289E-07  3536   0.150E-02
   1 F= -.48500055E+03 E0= -.48500055E+03  d E =-.823294E-29  mag=     0.0000
  in kB      -7.46478   -23.17624    -5.86920    -0.03282    -0.03049    -0.03266
  largest force 11.1 meV/Å
point 15
DAV:  14    -0.485000523589E+03   -0.14198E-06   -0.52576E-07  3624   0.198E-02
   1 F= -.48500052E+03 E0= -.48500052E+03  d E =-.155125E-27  mag=     0.0000
  in kB      -7.23845   -22.75928    -5.59155    -0.03402     0.13582     0.03159
  largest force 21.5 meV/Å
point 16
DAV:  14    -0.485000536951E+03   -0.36605E-07   -0.55336E-07  3592   0.146E-02
   1 F= -.48500054E+03 E0= -.48500054E+03  d E =-.115829E-27  mag=     0.0000
  in kB      -7.12305   -22.76807    -5.39775    -0.04446    -0.01423    -0.10380
  largest force 10.8 meV/Å
point 17
DAV:  14    -0.485000531778E+03   -0.43910E-07   -0.85127E-07  3680   0.222E-02
   1 F= -.48500053E+03 E0= -.48500053E+03  d E =-.151406E-28  mag=    -0.0000
  in kB      -7.42068   -23.29451    -5.78064    -0.01285     0.07594    -0.07289
  largest force 21.3 meV/Å
point 18
DAV:  14    -0.485000563346E+03   -0.10070E-06   -0.70632E-07  3584   0.127E-02
   1 F= -.48500056E+03 E0= -.48500056E+03  d E =-.152562E-28  mag=     0.0000
  in kB      -7.50078   -23.23388    -5.88854    -0.03465     0.03262    -0.07663
  largest force 8.5 meV/Å
point 19
DAV:  14    -0.485000546629E+03   -0.55712E-07   -0.61077E-07  3496   0.144E-02
   1 F= -.48500055E+03 E0= -.48500055E+03  d E =-.102871E-28  mag=     0.0000
  in kB      -7.46288   -23.13131    -5.86893    -0.03732     0.03078     0.02824
  largest force 6.1 meV/Å
point 20
DAV:  14    -0.485000547173E+03   -0.27976E-07   -0.97075E-08  3248   0.509E-03
   1 F= -.48500055E+03 E0= -.48500055E+03  d E =-.888428E-29  mag=     0.0000
  in kB      -7.45898   -23.13226    -5.85512    -0.03627     0.03015     0.02950
  largest force 4.3 meV/Å
```

The last point's cell, positions and forces are:

```
  volume of cell :      595.99
      direct lattice vectors                 reciprocal lattice vectors
     4.678897700  0.000008100  0.003557800     0.213731244 -0.000008156 -0.007483778
     0.000423300  6.483681600  0.005022900     0.000019084  0.154253074 -0.025448854
     0.688135900  3.241651100 19.649128000    -0.000038704 -0.000039430  0.050900704

 POSITION                                       TOTAL-FORCE (eV/Angst)
 -----------------------------------------------------------------------------------
      1.00947      2.35518      9.09108        -0.002404      0.000707      0.001166
      4.77513      2.34693      8.48632         0.003772      0.001697      0.001283
      2.38669      5.03819      7.50201         0.000315      0.001788      0.001544
      2.38602      6.13575      7.50726         0.000605     -0.001843      0.001149
      1.63401      2.35185      1.05968         0.000480     -0.000125     -0.000732
      3.90726      0.72785      0.47840         0.000283     -0.000241     -0.000465
      2.71435      3.96117     18.35249         0.000257     -0.000190     -0.000549
      2.33569      5.59753     16.08159         0.000891     -0.000312      0.000754
      2.62347      4.05871     13.71252        -0.001120     -0.000594      0.000115
      4.70402      3.99568     15.25115        -0.000078      0.000125      0.000543
      3.01468      6.79758     10.88214        -0.000903      0.000229     -0.000124
      2.62373      7.14054     13.71473        -0.001120      0.000169      0.000311
      4.65617      1.11663      5.55689        -0.000264      0.000315      0.001351
      2.13730      6.83642      3.43375         0.000651     -0.000713     -0.000860
      3.90748      3.97696      0.48093         0.000259     -0.000023     -0.000265
      4.53635      2.35032      2.92115         0.001653     -0.000017     -0.000892
      2.71459      7.23001     18.35498         0.000258     -0.000249     -0.000995
      5.04865      5.59621     17.70725         0.000597     -0.000323      0.000208
      5.04241      8.83806     17.70827         0.000689     -0.000216     -0.000183
      2.33193      8.83944     15.96765         0.000603     -0.000433      0.001054
      4.88305      5.60199      9.86848        -0.001299     -0.000777      0.001005
      4.70423      7.20082     15.25360        -0.000015     -0.000390      0.000244
      3.01423      4.40641     10.88094        -0.001625      0.000585      0.000050
      4.72019      5.60114     12.27025        -0.001473      0.000575     -0.000510
      4.65542      3.57837      5.55931         0.000041      0.000617      0.000335
      2.13722      4.34687      3.43180         0.000811      0.000899     -0.000903
      1.47837      5.59364      1.06192         0.000519      0.000142     -0.000490
      4.19710      5.59218      2.85572        -0.000057     -0.000093     -0.000762
      4.80578      2.35927     12.17725         0.000595      0.000112      0.000969
      3.93770      2.34751      5.33995         0.000886     -0.000099      0.000290
      3.86587      5.60184     10.86676         0.000537     -0.000338     -0.000029
      2.87733      5.59128      3.88281         0.000209      0.000030     -0.000163
      1.52059      7.09530     12.15731        -0.002804      0.000849     -0.001055
      1.51991      4.10733     12.15542        -0.002721     -0.001412     -0.001877
      3.67536      5.59486     19.20671         0.000223     -0.000165     -0.000894
      1.34013      3.96318     16.83716         0.000668     -0.000203     -0.000217
      3.62824      5.59891     14.53740        -0.000238     -0.000189      0.000150
      0.63915      0.77472      1.96789        -0.000245      0.000055     -0.000357
      3.65296      8.83665     19.24842         0.000322     -0.000004     -0.000391
      1.34032      7.23064     16.83969         0.000577     -0.000210     -0.000051
      3.65254      8.84087     14.37633        -0.000248     -0.000107      0.000813
      0.63930      3.92745      1.97043        -0.000083      0.000371     -0.000572
 -----------------------------------------------------------------------------------
    total drift:                               -0.007415     -0.002261     -0.015961
```

Strain 2 reversed is ε₂ = −1%.

```
point 1
DAV:  35    -0.484962146643E+03   -0.83279E-06   -0.51866E-06  4536   0.470E-02
   1 F= -.48496215E+03 E0= -.48496215E+03  d E =-.138199E-82  mag=    -0.0000
  in kB       7.81839    36.76310     4.36722    -0.03500     0.06559     0.75106
  largest force 1797.1 meV/Å
point 2
DAV:  13    -0.484989202181E+03   -0.55561E-06   -0.10808E-05  5672   0.415E-02
   1 F= -.48498920E+03 E0= -.48498920E+03  d E =-.207125E-40  mag=     0.0000
  in kB      -3.33297    13.61196    -2.74798    -0.05894    -0.06857     0.19329
  largest force 330.4 meV/Å
point 3
DAV:  15    -0.484958600560E+03   -0.18257E-06   -0.42637E-06  5216   0.229E-02
   1 F= -.48495860E+03 E0= -.48495860E+03  d E =-.268031E-40  mag=    -0.0000
  in kB      -5.53113     4.41942    -6.85651     0.01887     0.00124    -1.62167
  largest force 838.6 meV/Å
point 4
DAV:  15    -0.484999622362E+03   -0.44338E-06   -0.41294E-06  4984   0.229E-02
   1 F= -.48499962E+03 E0= -.48499962E+03  d E =-.184695E-32  mag=    -0.0000
  in kB      -0.95377    15.37794    -2.79322     0.01854    -0.07500     0.03298
  largest force 231.2 meV/Å
point 5
DAV:  14    -0.485000699577E+03    0.22158E-06   -0.24812E-06  4480   0.236E-02
   1 F= -.48500070E+03 E0= -.48500070E+03  d E =-.227166E-30  mag=     0.0000
  in kB      -0.58021    16.95571    -2.11080    -0.08022     0.10426    -0.17616
  largest force 151.3 meV/Å
point 6
DAV:  14    -0.485001370441E+03   -0.50326E-06   -0.13721E-06  4016   0.267E-02
   1 F= -.48500137E+03 E0= -.48500137E+03  d E =-.210640E-29  mag=     0.0000
  in kB      -1.65034    15.42940    -3.13181    -0.00894    -0.01189    -0.12517
  largest force 72.6 meV/Å
point 7
DAV:  14    -0.485000303415E+03   -0.50829E-06   -0.11546E-06  3968   0.256E-02
   1 F= -.48500030E+03 E0= -.48500030E+03  d E =-.546698E-29  mag=    -0.0000
  in kB      -2.51444    13.83673    -4.20458    -0.12240     0.10788    -0.27673
  largest force 130.5 meV/Å
point 8
DAV:  14    -0.485001667616E+03   -0.30449E-06   -0.11996E-06  3960   0.179E-02
   1 F= -.48500167E+03 E0= -.48500167E+03  d E =-.321704E-29  mag=    -0.0000
  in kB      -1.81530    14.92737    -3.46160    -0.01740     0.00575    -0.08817
  largest force 9.1 meV/Å
point 9
DAV:  14    -0.485001619008E+03    0.17649E-06   -0.73274E-07  3776   0.218E-02
   1 F= -.48500162E+03 E0= -.48500162E+03  d E =-.342817E-30  mag=    -0.0000
  in kB      -1.32757    15.33231    -2.98302    -0.03864     0.04389    -0.15841
  largest force 28.4 meV/Å
point 10
DAV:  14    -0.485001669553E+03   -0.18427E-06   -0.59840E-07  3592   0.162E-02
   1 F= -.48500167E+03 E0= -.48500167E+03  d E =-.442564E-29  mag=    -0.0000
  in kB      -1.34161    15.53565    -2.89950    -0.04199    -0.00631    -0.07431
  largest force 10.9 meV/Å
point 11
DAV:  14    -0.485001632957E+03   -0.27729E-07   -0.12448E-06  3768   0.196E-02
   1 F= -.48500163E+03 E0= -.48500163E+03  d E =-.142998E-28  mag=    -0.0000
  in kB      -1.71486    15.19608    -3.32281    -0.01651     0.05977    -0.31352
  largest force 34.1 meV/Å
point 12
DAV:  14    -0.485001714614E+03   -0.32014E-09   -0.50022E-07  3584   0.149E-02
   1 F= -.48500171E+03 E0= -.48500171E+03  d E =-.208675E-29  mag=    -0.0000
  in kB      -1.59619    15.17962    -3.27334    -0.04456     0.01255    -0.15704
  largest force 7.7 meV/Å
point 13
DAV:  14    -0.485001706222E+03   -0.76790E-07   -0.61732E-07  3584   0.141E-02
   1 F= -.48500171E+03 E0= -.48500171E+03  d E =-.105325E-28  mag=    -0.0000
  in kB      -1.58588    15.21425    -3.20688    -0.02906     0.06698    -0.15544
  largest force 16.5 meV/Å
point 14
DAV:  14    -0.485001698213E+03   -0.81454E-07   -0.66649E-07  3488   0.141E-02
   1 F= -.48500170E+03 E0= -.48500170E+03  d E =-.538303E-29  mag=    -0.0000
  in kB      -1.57147    15.22198    -3.18624    -0.04114    -0.02022    -0.24157
  largest force 9.6 meV/Å
point 15
DAV:  14    -0.485001699868E+03   -0.10674E-07   -0.63093E-07  3584   0.133E-02
   1 F= -.48500170E+03 E0= -.48500170E+03  d E =-.293284E-29  mag=    -0.0000
  in kB      -1.50393    15.33421    -3.15646    -0.02031     0.12395    -0.21525
  largest force 15.9 meV/Å
point 16
DAV:  14    -0.485001711302E+03   -0.89662E-07   -0.73918E-07  3600   0.137E-02
   1 F= -.48500171E+03 E0= -.48500171E+03  d E =-.726433E-29  mag=     0.0000
  in kB      -1.58768    15.25273    -3.24909    -0.04536    -0.03463    -0.14008
  largest force 8.2 meV/Å
point 17
DAV:  14    -0.485001714726E+03   -0.86169E-07   -0.87274E-07  3584   0.108E-02
   1 F= -.48500171E+03 E0= -.48500171E+03  d E =-.349257E-29  mag=    -0.0000
  in kB      -1.61700    15.16256    -3.26276    -0.02604     0.03152    -0.20281
  largest force 13.3 meV/Å
point 18
DAV:  14    -0.485001715515E+03   -0.10237E-06   -0.60030E-07  3424   0.106E-02
   1 F= -.48500172E+03 E0= -.48500172E+03  d E =-.350971E-29  mag=    -0.0000
  in kB      -1.52527    15.27949    -3.17406    -0.04267     0.07590    -0.18574
  largest force 10.2 meV/Å
point 19
DAV:  14    -0.485001714611E+03   -0.45300E-07   -0.70056E-07  3392   0.114E-02
   1 F= -.48500171E+03 E0= -.48500171E+03  d E =-.251477E-29  mag=    -0.0000
  in kB      -1.57549    15.19795    -3.25847    -0.04291     0.01291    -0.15568
  largest force 8.7 meV/Å
point 20
DAV:  14    -0.485001714771E+03    0.21028E-08   -0.83704E-08  3224   0.550E-03
   1 F= -.48500171E+03 E0= -.48500171E+03  d E =-.279142E-29  mag=    -0.0000
  in kB      -1.57223    15.20495    -3.25753    -0.04087     0.01248    -0.15709
  largest force 7.3 meV/Å
```

The last point's cell, positions and forces are:

```
  volume of cell :      584.19
      direct lattice vectors                 reciprocal lattice vectors
     4.678897700  0.000007900  0.003557800     0.213731244 -0.000008321 -0.007483778
     0.000423300  6.355291800  0.005022900     0.000019085  0.157369300 -0.025448853
     0.688135900  3.177459900 19.649128000    -0.000038704 -0.000040227  0.050900704

 POSITION                                       TOTAL-FORCE (eV/Angst)
 -----------------------------------------------------------------------------------
      1.02517      2.31278      9.07957        -0.000089      0.000716     -0.000683
      4.77595      2.30467      8.49788        -0.001496      0.001827      0.004068
      2.39667      4.93436      7.49736        -0.001891      0.000343     -0.000861
      2.39491      6.03189      7.50398        -0.001265     -0.000361     -0.001058
      1.64472      2.30476      1.10457         0.001082     -0.000432      0.000537
      3.92150      0.71261      0.49568         0.000979     -0.000206     -0.001068
      2.69290      3.88375     18.36968        -0.000111     -0.000232      0.000355
      2.34536      5.48589     16.07052         0.000150     -0.000086      0.000732
      2.60699      3.97516     13.67195         0.000751      0.000724      0.000092
      4.71082      3.91224     15.22333        -0.000166      0.000130      0.001193
      3.00760      6.68423     10.81163         0.001061      0.001157      0.000866
      2.60728      7.00070     13.67435         0.000816     -0.000366      0.000930
      4.69059      1.07117      5.61727        -0.003696      0.002914     -0.002145
      2.13461      6.72038      3.49275        -0.000309     -0.001189      0.000139
      3.92174      3.89782      0.49822         0.000964     -0.000238     -0.001098
      4.51403      2.30327      2.97101         0.000286     -0.000451     -0.001407
      2.69314      7.08454     18.37217         0.000021     -0.000355      0.000241
      5.02739      5.48467     17.69911        -0.000102     -0.000237     -0.000334
      5.02167      8.66232     17.70376        -0.000202      0.000070     -0.000296
      2.34269      8.66363     15.95929         0.000197      0.000037      0.000800
      4.87710      5.49108      9.79699        -0.000363     -0.000636     -0.001785
      4.71101      7.06091     15.22584         0.000187      0.000066      0.000392
      3.00779      4.29592     10.80941         0.000448      0.000914      0.001449
      4.70944      5.48904     12.19880         0.000956      0.000662     -0.000502
      4.69133      3.53232      5.61725        -0.004528     -0.004157     -0.002220
      2.13461      4.24078      3.49075         0.000075      0.000530     -0.000128
      1.49714      5.48237      1.10573         0.000746     -0.000357      0.000369
      4.19734      5.48104      2.90260        -0.000482     -0.000108     -0.001163
      4.78809      2.31160     12.13456         0.000804      0.000289      0.000457
      3.96647      2.30195      5.42174         0.006802      0.001262      0.002242
      3.86275      5.49017     10.79777        -0.000116     -0.000619      0.000151
      2.87177      5.48020      3.94545        -0.000430     -0.000174     -0.000191
      1.52544      6.95259     12.09808         0.000049      0.001353     -0.002145
      1.52553      4.02577     12.09537        -0.001000     -0.000052      0.001108
      3.67064      5.48345     19.22782         0.000296     -0.000296     -0.000333
      1.33429      3.88319     16.83143         0.000082     -0.000101      0.000374
      3.62082      5.48719     14.51160        -0.000665     -0.000119      0.000941
      0.63465      0.75548      2.01280         0.000418     -0.001115     -0.000552
      3.64879      8.66105     19.26597         0.000430     -0.000523     -0.000214
      1.33450      7.08745     16.83395         0.000081     -0.000281     -0.000299
      3.65429      8.66499     14.34247        -0.000842      0.000186      0.001226
      0.63486      3.85261      2.01538         0.000070     -0.000489     -0.000180
 -----------------------------------------------------------------------------------
    total drift:                               -0.013890      0.000936      0.010165
```

Strain 3 is ε₃ = 1%.

```
point 1
DAV:  37    -0.485003731064E+03   -0.72308E-06   -0.78755E-06  4768   0.390E-02
   1 F= -.48500373E+03 E0= -.48500373E+03  d E =-.494625E-59  mag=     0.0000
  in kB     -15.54140   -12.27427   -21.48942    -0.02689    -0.00036    -0.48226
  largest force 507.0 meV/Å
point 2
DAV:  12    -0.485030287131E+03   -0.73350E-06   -0.35542E-06  5352   0.308E-02
   1 F= -.48503029E+03 E0= -.48503029E+03  d E =-.150650E-26  mag=     0.0000
  in kB      -5.15149    -5.31784    -5.98101    -0.00973    -0.04324     0.18920
  largest force 39.9 meV/Å
point 3
DAV:   9    -0.485030767515E+03    0.75139E-07   -0.10956E-05  6624   0.403E-02
   1 F= -.48503077E+03 E0= -.48503077E+03  d E =-.387768E-22  mag=     0.0000
  in kB      -5.81997    -5.76022    -7.10374    -0.07703     0.11375    -0.28953
  largest force 38.2 meV/Å
point 4
DAV:   9    -0.485030832624E+03   -0.19940E-05   -0.12699E-05  6496   0.692E-02
   1 F= -.48503083E+03 E0= -.48503083E+03  d E =-.857973E-20  mag=     0.0000
  in kB      -6.08724    -5.84502    -7.40915     0.02851    -0.11288    -0.09393
  largest force 36.9 meV/Å
point 5
DAV:  14    -0.485031131871E+03   -0.46290E-07   -0.10945E-06  4096   0.166E-02
   1 F= -.48503113E+03 E0= -.48503113E+03  d E =-.355090E-17  mag=     0.0000
  in kB      -5.78969    -5.66224    -6.84767    -0.05118    -0.01998     0.11863
  largest force 50.6 meV/Å
point 6
DAV:  14    -0.485031245293E+03    0.14633E-06   -0.16098E-06  4032   0.197E-02
   1 F= -.48503125E+03 E0= -.48503125E+03  d E =-.166789E-16  mag=     0.0000
  in kB      -5.23847    -5.20147    -6.10348    -0.05782    -0.00138    -0.13194
  largest force 63.9 meV/Å
point 7
DAV:  14    -0.485031341337E+03   -0.93918E-07   -0.93977E-07  3920   0.201E-02
   1 F= -.48503134E+03 E0= -.48503134E+03  d E =-.720229E-16  mag=     0.0000
  in kB      -5.30317    -5.17925    -6.23379    -0.05712     0.04914    -0.01802
  largest force 49.3 meV/Å
point 8
DAV:  14    -0.485031376635E+03   -0.21396E-06   -0.82961E-07  3656   0.180E-02
   1 F= -.48503138E+03 E0= -.48503138E+03  d E =-.129722E-15  mag=     0.0000
  in kB      -5.75030    -5.64068    -6.89966    -0.02727    -0.01075    -0.31165
  largest force 13.7 meV/Å
point 9
DAV:  14    -0.485031440579E+03   -0.44100E-07   -0.10896E-06  3648   0.169E-02
   1 F= -.48503144E+03 E0= -.48503144E+03  d E =-.242244E-15  mag=     0.0000
  in kB      -5.72716    -5.65219    -6.80232    -0.04135     0.04890    -0.11971
  largest force 16.3 meV/Å
point 10
DAV:  14    -0.485031408087E+03    0.16455E-06   -0.81760E-07  3776   0.181E-02
   1 F= -.48503141E+03 E0= -.48503141E+03  d E =-.462330E-15  mag=     0.0000
  in kB      -5.51080    -5.44144    -6.33856    -0.07393    -0.07118    -0.09485
  largest force 39.8 meV/Å
point 11
DAV:  14    -0.485031407806E+03   -0.27649E-07   -0.57452E-07  3600   0.150E-02
   1 F= -.48503141E+03 E0= -.48503141E+03  d E =-.259014E-15  mag=     0.0000
  in kB      -5.23328    -5.18509    -6.03839    -0.04880     0.09331    -0.21446
  largest force 33.4 meV/Å
point 12
DAV:  14    -0.485031398237E+03   -0.18170E-06   -0.20479E-06  4120   0.250E-02
   1 F= -.48503140E+03 E0= -.48503140E+03  d E =-.253745E-15  mag=     0.0000
  in kB      -5.44462    -5.37945    -6.52463    -0.02796    -0.01029    -0.24954
  largest force 20.8 meV/Å
point 13
DAV:  14    -0.485031221282E+03   -0.40964E-06   -0.87483E-07  3768   0.304E-02
   1 F= -.48503122E+03 E0= -.48503122E+03  d E =-.176068E-14  mag=     0.0000
  in kB      -6.10456    -5.99489    -7.37619    -0.01341     0.06099    -0.25880
  largest force 27.0 meV/Å
point 14
DAV:  14    -0.485031460430E+03    0.38318E-06   -0.97491E-07  4008   0.292E-02
   1 F= -.48503146E+03 E0= -.48503146E+03  d E =-.373062E-15  mag=     0.0000
  in kB      -5.64361    -5.54562    -6.63768    -0.04370    -0.00240    -0.19500
  largest force 8.8 meV/Å
point 15
DAV:  14    -0.485031366217E+03   -0.72439E-07   -0.15125E-06  3944   0.194E-02
   1 F= -.48503137E+03 E0= -.48503137E+03  d E =-.597443E-15  mag=     0.0000
  in kB      -5.75774    -5.62378    -6.57452    -0.07597     0.01378    -0.05318
  largest force 47.3 meV/Å
point 16
DAV:  14    -0.485031469084E+03   -0.91328E-07   -0.61420E-07  3584   0.149E-02
   1 F= -.48503147E+03 E0= -.48503147E+03  d E =-.845790E-15  mag=     0.0000
  in kB      -5.44012    -5.41681    -6.35620    -0.04914     0.02912    -0.15509
  largest force 6.9 meV/Å
point 17
DAV:  14    -0.485031414025E+03   -0.14297E-06   -0.12689E-06  3976   0.187E-02
   1 F= -.48503141E+03 E0= -.48503141E+03  d E =-.636973E-15  mag=     0.0000
  in kB      -5.48491    -5.45894    -6.57390    -0.02692     0.01491    -0.17420
  largest force 24.5 meV/Å
point 18
DAV:  14    -0.485031474023E+03   -0.50495E-07   -0.80849E-07  3584   0.133E-02
   1 F= -.48503147E+03 E0= -.48503147E+03  d E =-.461798E-15  mag=     0.0000
  in kB      -5.55920    -5.49288    -6.56616    -0.05073    -0.00888    -0.16624
  largest force 6.4 meV/Å
point 19
DAV:  14    -0.485031474239E+03   -0.29104E-09   -0.14352E-07  3248   0.589E-03
   1 F= -.48503147E+03 E0= -.48503147E+03  d E =-.464144E-15  mag=     0.0000
  in kB      -5.56823    -5.50182    -6.58634    -0.04931    -0.00852    -0.16924
  largest force 4.7 meV/Å
```

The last point's cell, positions and forces are:

```
  volume of cell :      595.99
      direct lattice vectors                 reciprocal lattice vectors
     4.678897700  0.000008000  0.003593400     0.213731244 -0.000008238 -0.007409681
     0.000423300  6.419486700  0.005073100     0.000019085  0.155795606 -0.025196884
     0.688135900  3.209555500 19.845619300    -0.000038705 -0.000039824  0.050396737

 POSITION                                       TOTAL-FORCE (eV/Angst)
 -----------------------------------------------------------------------------------
      0.97644      2.33185      9.21976        -0.002815     -0.000186      0.000510
      4.77938      2.32544      8.56258         0.002559      0.000864      0.002507
      2.40917      4.98358      7.58459        -0.000232      0.000342      0.000100
      2.40787      6.08110      7.59054        -0.000393     -0.000458     -0.000092
      1.63691      2.32859      1.06030         0.000564     -0.000319     -0.000988
      3.91226      0.72058      0.46745         0.000030     -0.000389     -0.000995
      2.70340      3.92231     18.53477        -0.000535     -0.000212     -0.000537
      2.33754      5.54178     16.24854        -0.000282      0.000038      0.000199
      2.61538      4.01767     13.86090        -0.000401      0.000026     -0.000285
      4.70477      3.95378     15.41050         0.000269      0.000349      0.000186
      3.01064      6.74111     11.01047        -0.000221      0.000176      0.002222
      2.61570      7.06988     13.86296        -0.000383      0.000345     -0.000051
      4.68500      1.09458      5.59419         0.002620     -0.002854     -0.001716
      2.13558      6.77883      3.44533        -0.000393     -0.000523     -0.001095
      3.91249      3.93742      0.47004         0.000026      0.000171     -0.001034
      4.52840      2.32712      2.93136         0.000503     -0.000027     -0.001867
      2.70365      7.15769     18.53729        -0.000499     -0.000076     -0.000454
      5.03730      5.54048     17.87808        -0.000147     -0.000047     -0.000909
      5.03159      8.75026     17.88151         0.000047      0.000144     -0.000460
      2.33468      8.75153     16.13464        -0.000044      0.000109     -0.000184
      4.87498      5.54505      9.98978         0.000433      0.000630     -0.000244
      4.70492      7.13105     15.41304         0.000406      0.000183      0.000169
      3.00963      4.35109     11.01036         0.000591      0.000208      0.000566
      4.71649      5.54562     12.39354         0.000735     -0.000127     -0.000236
      4.68716      3.55662      5.59348         0.001016      0.001177      0.000967
      2.13570      4.29425      3.44318        -0.000757     -0.000079     -0.001045
      1.48594      5.53830      1.06453         0.000062     -0.000081     -0.000478
      4.19709      5.53706      2.86173        -0.000131     -0.000462     -0.001262
      4.79748      2.33553     12.32482         0.000304     -0.000109      0.000148
      3.96453      2.32615      5.39220        -0.004371      0.000424      0.001546
      3.86387      5.54573     10.99392        -0.000637     -0.000159     -0.001031
      2.87355      5.53617      3.89629         0.000391     -0.000135     -0.001233
      1.52456      7.02411     12.29332         0.001196      0.000661      0.002493
      1.52300      4.06746     12.29204         0.001045      0.000595      0.001968
      3.67162      5.53930     19.39255        -0.000138     -0.000295      0.000385
      1.33553      3.92289     17.00813        -0.000069      0.000237      0.000589
      3.62186      5.54306     14.69766         0.000930      0.000071      0.000372
      0.63547      0.76594      1.97149        -0.000767     -0.000033     -0.000155
      3.64941      8.74900     19.43339        -0.000101     -0.000013      0.000146
      1.33567      7.15943     17.01075        -0.000032      0.000064      0.000481
      3.65206      8.75291     14.52967         0.000315      0.000412      0.000504
      0.63567      3.88986      1.97410        -0.000697     -0.000640      0.000294
 -----------------------------------------------------------------------------------
    total drift:                               -0.005355      0.005460     -0.001916
```

Strain 3 reversed is ε₃ = −1%.

```
point 1
DAV:  38    -0.485003236524E+03   -0.19906E-05   -0.83711E-06  5120   0.318E-02
   1 F= -.48500324E+03 E0= -.48500324E+03  d E =-.372548E-75  mag=    -0.0000
  in kB       7.51686     3.83873    13.64107    -0.00438     0.02458     0.43771
  largest force 522.6 meV/Å
point 2
DAV:  15    -0.485031410615E+03    0.14055E-05   -0.67496E-06  5272   0.682E-02
   1 F= -.48503141E+03 E0= -.48503141E+03  d E =-.225258E-78  mag=    -0.0000
  in kB      -2.75210    -2.89421    -1.12721     0.00610    -0.02378    -0.15495
  largest force 56.3 meV/Å
point 3
DAV:  12    -0.485030925017E+03   -0.15138E-05   -0.34371E-06  4832   0.398E-02
   1 F= -.48503093E+03 E0= -.48503093E+03  d E =-.603669E-57  mag=    -0.0000
  in kB      -3.79091    -3.62616    -2.34309    -0.00764    -0.07575     0.03222
  largest force 65.8 meV/Å
point 4
DAV:   9    -0.485032257664E+03   -0.11742E-06   -0.15227E-05  7552   0.480E-02
   1 F= -.48503226E+03 E0= -.48503226E+03  d E =-.910603E-55  mag=    -0.0000
  in kB      -2.85735    -2.89520    -1.28236    -0.01201    -0.05349    -0.21855
  largest force 24.6 meV/Å
point 5
DAV:  14    -0.485032577341E+03    0.13551E-06   -0.49470E-07  4072   0.298E-02
   1 F= -.48503258E+03 E0= -.48503258E+03  d E =-.129837E-43  mag=    -0.0000
  in kB      -2.93718    -2.84625    -1.40877    -0.02578    -0.05192    -0.03592
  largest force 66.4 meV/Å
point 6
DAV:  14    -0.485031915008E+03    0.47351E-06   -0.74190E-06  5520   0.945E-02
   1 F= -.48503192E+03 E0= -.48503192E+03  d E =-.523872E-36  mag=     0.0000
  in kB      -3.37080    -3.12868    -2.01409     0.03839    -0.14494    -0.15808
  largest force 168.8 meV/Å
point 7
DAV:  14    -0.485032736225E+03    0.33353E-06   -0.24936E-06  4744   0.697E-02
   1 F= -.48503274E+03 E0= -.48503274E+03  d E =-.326675E-36  mag=    -0.0000
  in kB      -3.05855    -3.07246    -1.68583    -0.00421    -0.06416    -0.03662
  largest force 41.4 meV/Å
point 8
DAV:  14    -0.485032775445E+03    0.12038E-06   -0.12418E-06  4176   0.286E-02
   1 F= -.48503278E+03 E0= -.48503278E+03  d E =-.186875E-38  mag=    -0.0000
  in kB      -3.20174    -3.18794    -1.85949     0.02759    -0.08906    -0.09188
  largest force 42.7 meV/Å
point 9
DAV:  14    -0.485032780395E+03   -0.64378E-07   -0.83876E-07  4056   0.156E-02
   1 F= -.48503278E+03 E0= -.48503278E+03  d E =-.939964E-40  mag=    -0.0000
  in kB      -3.46739    -3.29547    -2.16203    -0.02832    -0.01687    -0.08717
  largest force 83.9 meV/Å
point 10
DAV:  14    -0.485032923784E+03   -0.22171E-06   -0.10769E-06  3728   0.224E-02
   1 F= -.48503292E+03 E0= -.48503292E+03  d E =-.607333E-37  mag=    -0.0000
  in kB      -3.20252    -3.17365    -1.87050    -0.02065    -0.08087     0.09896
  largest force 15.1 meV/Å
point 11
DAV:  14    -0.485032755501E+03    0.54724E-06   -0.14706E-06  4152   0.380E-02
   1 F= -.48503276E+03 E0= -.48503276E+03  d E =-.353440E-33  mag=    -0.0000
  in kB      -2.54203    -2.78248    -1.15482    -0.03770    -0.02276    -0.01071
  largest force 53.9 meV/Å
point 12
DAV:  14    -0.485032963266E+03    0.14611E-06   -0.99925E-07  4008   0.351E-02
   1 F= -.48503296E+03 E0= -.48503296E+03  d E =-.124539E-35  mag=    -0.0000
  in kB      -2.91624    -2.97928    -1.66181    -0.01496    -0.06385     0.09370
  largest force 8.2 meV/Å
point 13
DAV:  14    -0.485032929733E+03   -0.31570E-07   -0.91673E-07  3640   0.161E-02
   1 F= -.48503293E+03 E0= -.48503293E+03  d E =-.881936E-37  mag=    -0.0000
  in kB      -3.10624    -3.15051    -1.88882    -0.00557    -0.04513     0.03962
  largest force 14.7 meV/Å
point 14
DAV:  14    -0.485032961168E+03   -0.68685E-07   -0.59628E-07  3512   0.126E-02
   1 F= -.48503296E+03 E0= -.48503296E+03  d E =-.942142E-37  mag=    -0.0000
  in kB      -3.19058    -3.18797    -1.95265    -0.01353    -0.06004     0.03995
  largest force 18.6 meV/Å
point 15
DAV:  14    -0.485032965868E+03   -0.73655E-07   -0.56575E-07  3440   0.121E-02
   1 F= -.48503297E+03 E0= -.48503297E+03  d E =-.318440E-36  mag=    -0.0000
  in kB      -3.06638    -3.09666    -1.81475    -0.00846    -0.04216     0.08079
  largest force 8.4 meV/Å
point 16
DAV:  14    -0.485032972545E+03   -0.47592E-07   -0.52952E-07  3248   0.115E-02
   1 F= -.48503297E+03 E0= -.48503297E+03  d E =-.966229E-36  mag=    -0.0000
  in kB      -2.94516    -3.03256    -1.71201    -0.01192    -0.10988     0.07389
  largest force 8.6 meV/Å
point 17
DAV:  14    -0.485032982531E+03   -0.30988E-07   -0.62573E-07  3344   0.132E-02
   1 F= -.48503298E+03 E0= -.48503298E+03  d E =-.702604E-36  mag=    -0.0000
  in kB      -2.98603    -3.06643    -1.75102    -0.00240    -0.02399     0.07350
  largest force 4.5 meV/Å
point 18
DAV:  14    -0.485032982663E+03   -0.94224E-08   -0.15643E-07  3256   0.461E-03
   1 F= -.48503298E+03 E0= -.48503298E+03  d E =-.794952E-36  mag=    -0.0000
  in kB      -3.00151    -3.07885    -1.76509    -0.00303    -0.02314     0.07287
  largest force 2.8 meV/Å
```

The last point's cell, positions and forces are:

```
  volume of cell :      584.19
      direct lattice vectors                 reciprocal lattice vectors
     4.678897700  0.000008000  0.003522200     0.213731244 -0.000008238 -0.007559371
     0.000423300  6.419486700  0.004972700     0.000019085  0.155795606 -0.025705912
     0.688135900  3.209555500 19.452636700    -0.000038704 -0.000039825  0.051414853

 POSITION                                       TOTAL-FORCE (eV/Angst)
 -----------------------------------------------------------------------------------
      1.07438      2.33863      8.94637        -0.001558     -0.001805      0.000235
      4.79157      2.33171      8.42146         0.000842     -0.001077      0.002216
      2.37494      4.99118      7.41637        -0.000506      0.000190     -0.001616
      2.37454      6.08875      7.42173        -0.000447      0.000215     -0.001112
      1.64171      2.32803      1.10265        -0.000175      0.000629      0.000014
      3.91615      0.71971      0.50467         0.000140      0.000629     -0.000223
      2.70393      3.92247     18.18665         0.000658      0.000237     -0.000324
      2.34364      5.54104     15.90393        -0.000168      0.000442      0.000168
      2.61359      4.01470     13.52697        -0.000077      0.000955      0.000208
      4.70971      3.95323     15.06398        -0.000171     -0.000226     -0.000683
      3.00826      6.73975     10.68861         0.000085     -0.002127      0.001331
      2.61375      7.07100     13.52958        -0.000012     -0.000654     -0.000098
      4.65793      1.09482      5.57608        -0.001024      0.002117     -0.000043
      2.13680      6.77808      3.47816        -0.000603      0.000926     -0.000523
      3.91637      3.93723      0.50723         0.000073      0.000476     -0.000069
      4.52124      2.32659      2.95744         0.000660      0.000541      0.000205
      2.70417      7.15641     18.18909         0.000737      0.000766      0.000265
      5.03882      5.53997     17.52732         0.000197      0.000120      0.000091
      5.03271      8.74966     17.52943         0.000073      0.000422      0.000636
      2.34016      8.75095     15.79368         0.000073      0.000259      0.000193
      4.88265      5.54666      9.68313        -0.000620     -0.000781     -0.000903
      4.70999      7.13006     15.06635        -0.000086      0.000347     -0.000032
      3.00861      4.35050     10.68565         0.000239     -0.001413      0.001553
      4.70908      5.54347     12.08276         0.000530     -0.001238      0.000343
      4.65778      3.55578      5.57625        -0.000870     -0.000786      0.000533
      2.13691      4.29379      3.47615        -0.001107      0.000436     -0.000069
      1.48889      5.53774      1.10069        -0.000075      0.000317     -0.000294
      4.19787      5.53646      2.89363         0.000043      0.000478     -0.000603
      4.79369      2.33401     11.98733        -0.000461     -0.000209      0.000114
      3.93708      2.32527      5.36347         0.000701     -0.000103     -0.000469
      3.86105      5.54526     10.67673        -0.001464      0.000112      0.000087
      2.87617      5.53560      3.92905         0.000141      0.000177     -0.000275
      1.51827      7.02220     11.96797         0.002643     -0.000556     -0.000728
      1.51921      4.06413     11.96471         0.002316     -0.001312     -0.000815
      3.67427      5.53878     19.04063        -0.000164     -0.000163      0.000059
      1.33885      3.92310     16.66005        -0.000015      0.000016      0.000673
      3.62740      5.54217     14.35140         0.000338      0.000170      0.000972
      0.63821      0.76409      2.00678        -0.000182      0.000900     -0.000776
      3.65244      8.74847     19.07923        -0.000246      0.000029      0.000112
      1.33911      7.15803     16.66245        -0.000162      0.000250     -0.000036
      3.65407      8.75205     14.19073        -0.000316      0.000686      0.000686
      0.63841      3.89060      2.00934         0.000023     -0.000392     -0.001005
 -----------------------------------------------------------------------------------
    total drift:                                0.014974     -0.006608      0.025563
```

Strain 4 is ε₄ = 1.5%.

```
point 1
DAV:  35    -0.485008594707E+03   -0.55099E-06   -0.19485E-05  5504   0.848E-02
   1 F= -.48500859E+03 E0= -.48500859E+03  d E =-.235856E-83  mag=    -0.0000
  in kB      -4.13930    -4.14735    -4.08705    -1.25346   -10.11329    -0.04312
  largest force 426.0 meV/Å
point 2
DAV:  13    -0.485033484492E+03   -0.14359E-05   -0.72907E-06  5312   0.612E-02
   1 F= -.48503348E+03 E0= -.48503348E+03  d E =-.888785E-45  mag=     0.0000
  in kB      -4.07987    -4.37987    -3.85535    -0.20756    -0.14646     0.04695
  largest force 51.7 meV/Å
point 3
DAV:  10    -0.485034024846E+03   -0.83293E-06   -0.65767E-06  6104   0.421E-02
   1 F= -.48503402E+03 E0= -.48503402E+03  d E =-.166609E-29  mag=     0.0000
  in kB      -4.06363    -4.03411    -4.02412    -0.00481    -0.56107     0.00272
  largest force 42.4 meV/Å
point 4
DAV:   9    -0.485034301618E+03   -0.12984E-05   -0.80923E-06  6616   0.285E-02
   1 F= -.48503430E+03 E0= -.48503430E+03  d E =-.449243E-27  mag=    -0.0000
  in kB      -4.16040    -4.21638    -4.23168    -0.07968    -0.80492    -0.01825
  largest force 29.5 meV/Å
point 5
DAV:  14    -0.485034470121E+03   -0.19041E-07   -0.50928E-07  3776   0.138E-02
   1 F= -.48503447E+03 E0= -.48503447E+03  d E =-.352302E-25  mag=     0.0000
  in kB      -4.39543    -4.51030    -4.31057    -0.12497    -0.63489    -0.03942
  largest force 17.0 meV/Å
point 6
DAV:  14    -0.485034541931E+03   -0.48421E-07   -0.81924E-07  3816   0.162E-02
   1 F= -.48503454E+03 E0= -.48503454E+03  d E =-.360149E-25  mag=    -0.0000
  in kB      -4.35683    -4.51579    -4.31491    -0.13601    -0.81698    -0.00827
  largest force 22.8 meV/Å
point 7
DAV:  14    -0.485034711918E+03   -0.72308E-07   -0.67567E-07  4000   0.121E-02
   1 F= -.48503471E+03 E0= -.48503471E+03  d E =-.313339E-25  mag=     0.0000
  in kB      -4.31235    -4.41722    -4.27015    -0.07448    -0.63946    -0.08513
  largest force 29.3 meV/Å
point 8
DAV:  14    -0.485034824314E+03   -0.12987E-06   -0.59792E-07  3960   0.145E-02
   1 F= -.48503482E+03 E0= -.48503482E+03  d E =-.421128E-24  mag=    -0.0000
  in kB      -4.36789    -4.46655    -4.31384    -0.06289    -0.66655    -0.03429
  largest force 42.8 meV/Å
point 9
DAV:  14    -0.485034954458E+03   -0.67885E-07   -0.52796E-07  4248   0.199E-02
   1 F= -.48503495E+03 E0= -.48503495E+03  d E =-.489333E-24  mag=    -0.0000
  in kB      -4.56973    -4.81320    -4.53737    -0.01936    -0.61830    -0.15673
  largest force 123.6 meV/Å
point 10
DAV:  14    -0.485034972476E+03   -0.26201E-07   -0.62290E-07  3960   0.164E-02
   1 F= -.48503497E+03 E0= -.48503497E+03  d E =-.955532E-24  mag=    -0.0000
  in kB      -4.58227    -4.76562    -4.51340     0.00086    -0.67527    -0.06711
  largest force 74.3 meV/Å
point 11
DAV:  14    -0.485035010508E+03    0.66211E-09   -0.54824E-07  3888   0.144E-02
   1 F= -.48503501E+03 E0= -.48503501E+03  d E =-.863375E-25  mag=    -0.0000
  in kB      -4.02838    -4.04438    -4.10637     0.00343    -0.57222     0.14761
  largest force 97.4 meV/Å
point 12
DAV:  14    -0.485035113146E+03   -0.35936E-07   -0.78568E-07  3664   0.130E-02
   1 F= -.48503511E+03 E0= -.48503511E+03  d E =-.485486E-25  mag=    -0.0000
  in kB      -4.19190    -4.26509    -4.18797    -0.01175    -0.62655     0.07818
  largest force 48.2 meV/Å
point 13
DAV:  14    -0.485035043224E+03   -0.56767E-07   -0.68944E-07  4192   0.144E-02
   1 F= -.48503504E+03 E0= -.48503504E+03  d E =-.200386E-24  mag=    -0.0000
  in kB      -4.39636    -4.72191    -4.39702    -0.00043    -0.44280    -0.04170
  largest force 136.5 meV/Å
point 14
DAV:  14    -0.485035151924E+03   -0.76347E-07   -0.75732E-07  3680   0.166E-02
   1 F= -.48503515E+03 E0= -.48503515E+03  d E =-.261217E-24  mag=     0.0000
  in kB      -4.40444    -4.50064    -4.45020     0.01001    -0.49963    -0.06913
  largest force 13.7 meV/Å
point 15
DAV:  14    -0.485035110901E+03   -0.15678E-06   -0.63795E-07  3608   0.156E-02
   1 F= -.48503511E+03 E0= -.48503511E+03  d E =-.221049E-24  mag=    -0.0000
  in kB      -4.26724    -4.23974    -4.27742    -0.00261    -0.47679     0.21304
  largest force 63.0 meV/Å
point 16
DAV:  14    -0.485035169713E+03   -0.35041E-07   -0.47568E-07  3872   0.123E-02
   1 F= -.48503517E+03 E0= -.48503517E+03  d E =-.973572E-25  mag=     0.0000
  in kB      -4.20319    -4.36013    -4.17278     0.00356    -0.46663     0.03769
  largest force 22.5 meV/Å
point 17
DAV:  14    -0.485035186193E+03   -0.75372E-07   -0.67721E-07  3584   0.132E-02
   1 F= -.48503519E+03 E0= -.48503519E+03  d E =-.478799E-24  mag=     0.0000
  in kB      -4.29280    -4.42318    -4.26425     0.01558    -0.43405     0.05213
  largest force 29.4 meV/Å
point 18
DAV:  14    -0.485035188607E+03   -0.41240E-07   -0.64262E-07  3464   0.150E-02
   1 F= -.48503519E+03 E0= -.48503519E+03  d E =-.263046E-24  mag=     0.0000
  in kB      -4.29404    -4.39047    -4.30454     0.01622    -0.47043     0.04110
  largest force 7.5 meV/Å
point 19
DAV:  14    -0.485035188934E+03   -0.73633E-08   -0.11063E-07  3248   0.556E-03
   1 F= -.48503519E+03 E0= -.48503519E+03  d E =-.245767E-24  mag=     0.0000
  in kB      -4.30428    -4.39711    -4.31514     0.01663    -0.47008     0.04232
  largest force 3.7 meV/Å
```

The last point's cell, positions and forces are:

```
  volume of cell :      590.06
      direct lattice vectors                 reciprocal lattice vectors
     4.678897700  0.000034700  0.003557900     0.213731244  0.000047893 -0.007484137
     0.000423300  6.419524400  0.053169100     0.000019084  0.155995246 -0.026618818
     0.688135900  3.356924000 19.673199700    -0.000038705 -0.000421604  0.050903866

 POSITION                                       TOTAL-FORCE (eV/Angst)
 -----------------------------------------------------------------------------------
      1.01426      2.51350      9.10186         0.002581     -0.001036      0.002025
      4.77448      2.42639      8.51176        -0.002543     -0.001020     -0.002467
      2.38018      5.09102      7.49055         0.000587      0.001749     -0.001193
      2.39548      6.18335      7.59643        -0.000252     -0.002165      0.001543
      1.63832      2.28422      1.09787         0.001364     -0.000374      0.000455
      3.91344      0.67929      0.49137         0.000946      0.000275     -0.000718
      2.70393      4.04150     18.38978        -0.000120      0.000070      0.001248
      2.34049      5.67647     16.11731         0.000908      0.000921      0.000782
      2.61543      4.16819     13.72381        -0.000648      0.001229      0.000566
      4.70760      4.09423     15.26692         0.000778      0.001175     -0.000769
      3.01141      6.91163     10.89962        -0.000610     -0.001132     -0.000138
      2.61554      7.22234     13.74900        -0.000046      0.001247     -0.000007
      4.68730      1.04325      5.61299        -0.001536     -0.000272      0.001757
      2.13592      6.71856      3.51119        -0.000404     -0.001142      0.000392
      3.91388      3.89639      0.51885         0.000929     -0.000121     -0.000759
      4.52553      2.26800      2.96239         0.000217     -0.001023     -0.000746
      2.70453      7.27629     18.41598         0.000061      0.000287      0.001098
      5.03841      5.66365     17.74434         0.000417      0.000718     -0.000250
      5.03255      8.87333     17.77137         0.000391      0.001050     -0.000122
      2.33742      8.88714     16.02928         0.000634      0.000820      0.000429
      4.88038      5.72141      9.87864         0.000027     -0.000377      0.001032
      4.70761      7.27145     15.29327         0.000392      0.001177     -0.000441
      3.00941      4.52199     10.88113        -0.000427     -0.000853      0.000615
      4.71353      5.70611     12.28022        -0.000612     -0.000141      0.001261
      4.66859      3.50448      5.59362        -0.001702      0.000925     -0.000758
      2.13720      4.23412      3.49207         0.000208     -0.001098     -0.000024
      1.48678      5.49298      1.12359         0.000794     -0.000530      0.000215
      4.19783      5.48034      2.91941        -0.000008     -0.000323     -0.001246
      4.79701      2.49690     12.17368        -0.000492      0.000152      0.000067
      3.95665      2.26670      5.39643        -0.001521     -0.000703      0.000928
      3.86350      5.71616     10.87703        -0.000287      0.000072     -0.000117
      2.87482      5.47304      3.95399        -0.000215     -0.000161     -0.000748
      1.52294      7.18534     12.18306        -0.001391     -0.000908      0.000427
      1.52122      4.22914     12.15922        -0.000086      0.000258     -0.000833
      3.67288      5.65228     19.25786         0.000177      0.000172      0.000068
      1.33742      4.05250     16.86342         0.000048      0.000500     -0.000233
      3.62522      5.68851     14.56614        -0.000174      0.000710     -0.000543
      0.63678      0.71395      1.99358         0.000239     -0.000515     -0.000775
      3.65074      8.86134     19.32186         0.000617      0.000023     -0.000304
      1.33754      7.28835     16.89007         0.000145      0.000603     -0.000437
      3.65308      2.48014     14.37245         0.000209      0.000677     -0.000920
      0.63673      3.83913      2.02183         0.000406     -0.000915     -0.000360
 -----------------------------------------------------------------------------------
    total drift:                                0.000952      0.006539      0.015918
```

Strain 4 reversed is ε₄ = −1.5%.

```
point 1
DAV:  34    -0.485008891541E+03   -0.15082E-05   -0.43284E-06  4672   0.512E-02
   1 F= -.48500889E+03 E0= -.48500889E+03  d E =-.400136E-13  mag=    -0.0000
  in kB      -4.03941    -3.99161    -4.00201     1.22350    10.14744     0.00146
  largest force 425.6 meV/Å
point 2
DAV:  15    -0.485034124575E+03   -0.15447E-05   -0.71803E-06  4968   0.465E-02
   1 F= -.48503412E+03 E0= -.48503412E+03  d E =-.466506E-63  mag=     0.0000
  in kB      -4.12414    -4.37163    -3.90232     0.15895     0.20158     0.02210
  largest force 48.3 meV/Å
point 3
DAV:  12    -0.485034276416E+03   -0.87683E-06   -0.21354E-06  5208   0.221E-02
   1 F= -.48503428E+03 E0= -.48503428E+03  d E =-.737469E-50  mag=    -0.0000
  in kB      -4.10172    -4.06209    -4.02252    -0.05424    -0.05474     0.11860
  largest force 47.8 meV/Å
point 4
DAV:  10    -0.485034944044E+03   -0.52977E-06   -0.46744E-06  5856   0.346E-02
   1 F= -.48503494E+03 E0= -.48503494E+03  d E =-.222275E-42  mag=     0.0000
  in kB      -4.05424    -4.03952    -4.13753     0.07371     0.39394     0.03190
  largest force 38.5 meV/Å
point 5
DAV:  14    -0.485034918399E+03   -0.84037E-08   -0.75278E-07  4064   0.151E-02
   1 F= -.48503492E+03 E0= -.48503492E+03  d E =-.102620E-34  mag=    -0.0000
  in kB      -4.42706    -4.49403    -4.38922     0.07655     0.62174    -0.06340
  largest force 23.7 meV/Å
point 6
DAV:  14    -0.485035129223E+03   -0.96268E-07   -0.50829E-07  3736   0.134E-02
   1 F= -.48503513E+03 E0= -.48503513E+03  d E =-.461849E-30  mag=    -0.0000
  in kB      -4.57285    -4.65633    -4.52834     0.12908     0.69368    -0.03023
  largest force 33.8 meV/Å
point 7
DAV:  14    -0.485035214644E+03   -0.42807E-06   -0.89869E-07  4208   0.136E-02
   1 F= -.48503521E+03 E0= -.48503521E+03  d E =-.101727E-28  mag=    -0.0000
  in kB      -4.32730    -4.41969    -4.35581     0.04653     0.54524    -0.08275
  largest force 33.5 meV/Å
point 8
DAV:  14    -0.485035435973E+03   -0.75597E-08   -0.43639E-07  3592   0.113E-02
   1 F= -.48503544E+03 E0= -.48503544E+03  d E =-.976264E-27  mag=    -0.0000
  in kB      -4.36129    -4.37373    -4.34331     0.03960     0.53612    -0.04805
  largest force 28.8 meV/Å
point 9
DAV:  14    -0.485035477878E+03   -0.47075E-07   -0.60505E-07  3984   0.122E-02
   1 F= -.48503548E+03 E0= -.48503548E+03  d E =-.267971E-26  mag=    -0.0000
  in kB      -4.24551    -4.35698    -4.23121     0.02378     0.49145    -0.09913
  largest force 34.7 meV/Å
point 10
DAV:  14    -0.485035622720E+03    0.56054E-07   -0.62709E-07  3848   0.113E-02
   1 F= -.48503562E+03 E0= -.48503562E+03  d E =-.264330E-25  mag=    -0.0000
  in kB      -4.33317    -4.41713    -4.16632     0.02570     0.47561    -0.04142
  largest force 40.1 meV/Å
point 11
DAV:  14    -0.485035699579E+03    0.54766E-07   -0.64840E-07  3888   0.135E-02
   1 F= -.48503570E+03 E0= -.48503570E+03  d E =-.270179E-25  mag=    -0.0000
  in kB      -4.21628    -4.30596    -4.11584     0.00888     0.52077    -0.01549
  largest force 49.5 meV/Å
point 12
DAV:  14    -0.485035779714E+03   -0.64349E-07   -0.70547E-07  3496   0.116E-02
   1 F= -.48503578E+03 E0= -.48503578E+03  d E =-.563382E-25  mag=    -0.0000
  in kB      -4.24746    -4.29229    -4.17813     0.00003     0.40095    -0.06020
  largest force 19.5 meV/Å
point 13
DAV:  14    -0.485035827841E+03   -0.71093E-07   -0.69758E-07  3824   0.154E-02
   1 F= -.48503583E+03 E0= -.48503583E+03  d E =-.560407E-25  mag=    -0.0000
  in kB      -4.27407    -4.32933    -4.19544    -0.01418     0.54238     0.02262
  largest force 20.0 meV/Å
point 14
DAV:  14    -0.485035856012E+03   -0.10952E-06   -0.57628E-07  4000   0.146E-02
   1 F= -.48503586E+03 E0= -.48503586E+03  d E =-.359825E-25  mag=    -0.0000
  in kB      -4.25674    -4.36434    -4.15243    -0.02790     0.36559    -0.01464
  largest force 39.7 meV/Å
point 15
DAV:  14    -0.485035878704E+03   -0.58186E-07   -0.58191E-07  3584   0.147E-02
   1 F= -.48503588E+03 E0= -.48503588E+03  d E =-.674662E-25  mag=    -0.0000
  in kB      -4.26991    -4.33299    -4.24089    -0.01925     0.42949    -0.03121
  largest force 10.9 meV/Å
point 16
DAV:  14    -0.485035911164E+03   -0.32414E-07   -0.64872E-07  3584   0.119E-02
   1 F= -.48503591E+03 E0= -.48503591E+03  d E =-.697102E-25  mag=    -0.0000
  in kB      -4.22276    -4.30059    -4.18250    -0.04164     0.31056     0.03554
  largest force 11.6 meV/Å
point 17
DAV:  14    -0.485035899003E+03   -0.79912E-07   -0.67245E-07  3592   0.139E-02
   1 F= -.48503590E+03 E0= -.48503590E+03  d E =-.127256E-24  mag=    -0.0000
  in kB      -4.23237    -4.33453    -4.16095    -0.04133     0.37960    -0.06339
  largest force 33.2 meV/Å
point 18
DAV:  14    -0.485035914237E+03   -0.10461E-06   -0.72073E-07  3488   0.137E-02
   1 F= -.48503591E+03 E0= -.48503591E+03  d E =-.114145E-24  mag=    -0.0000
  in kB      -4.18858    -4.24075    -4.16770    -0.04335     0.32420     0.06911
  largest force 8.5 meV/Å
point 19
DAV:  14    -0.485035914767E+03   -0.13250E-07   -0.10205E-07  3248   0.503E-03
   1 F= -.48503591E+03 E0= -.48503591E+03  d E =-.137556E-24  mag=    -0.0000
  in kB      -4.20270    -4.25733    -4.17919    -0.04263     0.32374     0.06547
  largest force 6.9 meV/Å
```

The last point's cell, positions and forces are:

```
  volume of cell :      590.06
      direct lattice vectors                 reciprocal lattice vectors
     4.678897700 -0.000018700  0.003557700     0.213731244 -0.000064370 -0.007484260
     0.000423300  6.419449000 -0.043123300     0.000019085  0.155613493 -0.024281752
     0.688135900  3.062187000 19.625056300    -0.000038704  0.000341950  0.050903269

 POSITION                                       TOTAL-FORCE (eV/Angst)
 -----------------------------------------------------------------------------------
      1.01214      2.16287      9.06717         0.005616     -0.000661      0.003894
      4.77235      2.23828      8.47552        -0.005776      0.000660     -0.003669
      2.39418      4.90411      7.50530        -0.001276     -0.002978      0.002474
      2.37900      5.99761      7.41252        -0.000917      0.002678     -0.001590
      1.63944      2.37209      1.06300         0.001080      0.000288      0.000234
      3.91469      0.76055      0.48101         0.001164      0.000101     -0.000670
      2.70510      3.80233     18.33055        -0.000266      0.000221      0.000654
      2.34166      5.40482     16.03469         0.000826      0.000089      0.000115
      2.61592      3.86225     13.66388        -0.000443     -0.000219      0.000594
      4.70830      3.81083     15.20793         0.000798     -0.000087     -0.001109
      3.00925      6.56665     10.80194        -0.001440     -0.000044     -0.000118
      2.61617      6.91643     13.64422        -0.000524      0.000222      0.000480
      4.66128      1.14647      5.55747         0.002441      0.000130     -0.001656
      2.13768      6.83858      3.41075         0.000053     -0.000284      0.000275
      3.91469      3.97758      0.45860         0.001074      0.000285     -0.000645
      4.52596      2.38579      2.92688        -0.000102      0.000122     -0.000715
      2.70496      7.03710     18.30927        -0.000190      0.000188      0.000725
      5.03927      5.41563     17.66126         0.000249      0.000207     -0.000439
      5.03336      8.62536     17.64010         0.000289      0.000168     -0.000660
      2.33847      8.61395     15.89854         0.000745      0.000056     -0.000070
      4.88013      5.37015      9.79594        -0.001603     -0.000784     -0.000284
      4.70884      6.98798     15.18636         0.000925      0.000099     -0.000748
      3.01178      4.17700     10.81448        -0.002305     -0.000599      0.000493
      4.71395      5.37937     12.19773        -0.000772      0.000017      0.000022
      4.68375      3.60771      5.57799        -0.001443     -0.001206      0.000009
      2.13624      4.35415      3.42589         0.000384     -0.000095      0.000208
      1.48763      5.58283      1.04031         0.000998      0.000181      0.000412
      4.19818      5.59306      2.83571         0.000105      0.000155     -0.000449
      4.79711      2.16958     12.13912        -0.000292      0.000465     -0.000444
      3.95152      2.38546      5.35991         0.000586      0.000888      0.000920
      3.86362      5.37269     10.79465        -0.000386      0.000074     -0.001028
      2.87543      5.59884      3.87051         0.000321     -0.000062      0.000549
      1.52109      6.85641     12.08050        -0.002245      0.000070      0.001485
      1.52378      3.89945     12.09766        -0.001547      0.000515      0.001271
      3.67373      5.42512     19.17467         0.000251      0.000077      0.000299
      1.33819      3.79208     16.80468         0.000378     -0.000163      0.000132
      3.62609      5.39469     14.48327         0.000510      0.000389      0.000162
      0.63722      0.81604      1.98410         0.000707     -0.000658     -0.000454
      3.65162      8.63545     19.19056         0.000732     -0.000334     -0.000504
      1.33854      7.02783     16.78292         0.000420      0.000069     -0.000094
      3.65426      8.60339     14.29488         0.000578      0.000413      0.000024
      0.63781      3.94114      1.96080         0.000295     -0.000653     -0.000086
 -----------------------------------------------------------------------------------
    total drift:                               -0.001026     -0.008638      0.018414
```

Strain 5 is ε₅ = 1.5%.

```
point 1
DAV:  35    -0.484978764074E+03   -0.48259E-06   -0.58628E-06  4656   0.473E-02
   1 F= -.48497876E+03 E0= -.48497876E+03  d E =-.115942E-52  mag=    -0.0000
  in kB      -5.76505    -5.26330    -4.55791    -0.04537     0.00800   -20.91495
  largest force 1150.8 meV/Å
point 2
DAV:  12    -0.485031863636E+03    0.13830E-05   -0.10172E-05  5960   0.749E-02
   1 F= -.48503186E+03 E0= -.48503186E+03  d E =-.115220E-45  mag=     0.0000
  in kB      -3.41999    -3.74334    -3.22118    -0.03079    -0.01590    -0.26002
  largest force 74.3 meV/Å
point 3
DAV:  18    -0.485032571717E+03   -0.14278E-05   -0.46720E-06  4464   0.230E-02
   1 F= -.48503257E+03 E0= -.48503257E+03  d E =-.368979E-34  mag=     0.0000
  in kB      -3.97691    -4.39670    -3.92824    -0.02310    -0.06053    -1.74591
  largest force 24.0 meV/Å
point 4
DAV:   9    -0.485032932797E+03   -0.11122E-05   -0.12249E-05  6888   0.312E-02
   1 F= -.48503293E+03 E0= -.48503293E+03  d E =-.139810E-32  mag=     0.0000
  in kB      -4.05508    -4.42996    -4.42591    -0.02888    -0.03521    -1.80511
  largest force 17.4 meV/Å
point 5
DAV:  14    -0.485032999025E+03    0.46881E-06   -0.67923E-07  3784   0.192E-02
   1 F= -.48503300E+03 E0= -.48503300E+03  d E =-.100350E-28  mag=     0.0000
  in kB      -4.03779    -4.37755    -4.08223    -0.02494    -0.05334    -1.55961
  largest force 7.5 meV/Å
point 6
DAV:  14    -0.485033012144E+03   -0.10496E-06   -0.79501E-07  3600   0.163E-02
   1 F= -.48503301E+03 E0= -.48503301E+03  d E =-.100257E-27  mag=     0.0000
  in kB      -3.74466    -4.17805    -3.74399    -0.03275    -0.04659    -1.51287
  largest force 11.9 meV/Å
point 7
DAV:  14    -0.485033033189E+03   -0.12857E-06   -0.70768E-07  3608   0.133E-02
   1 F= -.48503303E+03 E0= -.48503303E+03  d E =-.379304E-27  mag=     0.0000
  in kB      -3.61878    -4.08397    -3.77781    -0.02648    -0.03166    -1.51476
  largest force 12.7 meV/Å
point 8
DAV:  14    -0.485033072466E+03   -0.99171E-08   -0.59630E-07  3584   0.161E-02
   1 F= -.48503307E+03 E0= -.48503307E+03  d E =-.377145E-26  mag=     0.0000
  in kB      -4.00448    -4.34721    -4.24439    -0.02792    -0.05208    -1.52300
  largest force 7.7 meV/Å
point 9
DAV:  14    -0.485033102667E+03    0.10042E-06   -0.66736E-07  3648   0.185E-02
   1 F= -.48503310E+03 E0= -.48503310E+03  d E =-.215894E-26  mag=     0.0000
  in kB      -3.99829    -4.40222    -4.16823    -0.02685    -0.03103    -1.53504
  largest force 7.9 meV/Å
point 10
DAV:  14    -0.485033101987E+03   -0.12427E-06   -0.58756E-07  3488   0.134E-02
   1 F= -.48503310E+03 E0= -.48503310E+03  d E =-.520398E-26  mag=     0.0000
  in kB      -3.81804    -4.23167    -4.01831    -0.03652    -0.05160    -1.42918
  largest force 9.9 meV/Å
point 11
DAV:  14    -0.485033108260E+03   -0.92987E-07   -0.66668E-07  3512   0.130E-02
   1 F= -.48503311E+03 E0= -.48503311E+03  d E =-.413202E-26  mag=     0.0000
  in kB      -3.90949    -4.28489    -4.09093    -0.03171     0.00235    -1.48567
  largest force 5.6 meV/Å
point 12
DAV:  14    -0.485033108763E+03   -0.13693E-07   -0.15435E-07  3248   0.629E-03
   1 F= -.48503311E+03 E0= -.48503311E+03  d E =-.465410E-26  mag=     0.0000
  in kB      -3.91156    -4.28572    -4.09335    -0.03249     0.00268    -1.48503
  largest force 3.9 meV/Å
```

The last point's cell, positions and forces are:

```
  volume of cell :      590.06
      direct lattice vectors                 reciprocal lattice vectors
     4.678924400  0.000008000  0.038649500     0.213799398 -0.000008239 -0.009087273
     0.000461000  6.419486700  0.005026100     0.000209963  0.155795606 -0.025450428
     0.835504400  3.209555500 19.654289000    -0.000420483 -0.000039825  0.050903858

 POSITION                                       TOTAL-FORCE (eV/Angst)
 -----------------------------------------------------------------------------------
      1.13601      2.33938      9.07327        -0.000707     -0.001598      0.000133
      4.88729      2.33235      8.52581         0.000427     -0.001034     -0.000501
      2.48108      4.99045      7.53519        -0.000434      0.000378     -0.000140
      2.48006      6.08792      7.54127        -0.000221     -0.000166      0.000260
      1.59828      2.32782      1.09159        -0.002376      0.000252     -0.002756
      3.87733      0.71981      0.51192        -0.001318      0.000020      0.000654
      2.82471      3.92194     18.37895         0.000864      0.000393     -0.001944
      2.47864      5.54104     16.09316        -0.000226      0.000150     -0.000869
      2.76409      4.01572     13.71532         0.000014     -0.000189     -0.000061
      4.85033      3.95319     15.26945         0.000284     -0.000138     -0.000734
      3.17098      6.74050     10.87716        -0.000335     -0.000549      0.000552
      2.76437      7.07046     13.71789        -0.000097      0.000026     -0.000527
      4.64789      1.09367      5.61922         0.001510     -0.000168      0.000201
      2.08103      6.77820      3.47270         0.000441      0.001024     -0.000780
      3.87757      3.93675      0.51447        -0.001356      0.000397      0.000400
      4.47123      2.32640      2.97683        -0.000139      0.000377     -0.000186
      2.82498      7.15666     18.38142         0.000841      0.000072     -0.001775
      5.16337      5.53985     17.73715         0.000853      0.000153      0.000318
      5.15738      8.74959     17.73983         0.000957      0.000052      0.000928
      2.47576      8.75091     15.98158         0.000084      0.000190     -0.001129
      5.04706      5.54595      9.87713        -0.000227     -0.000520     -0.000582
      4.85057      7.13026     15.27193         0.000119      0.000179     -0.000573
      3.17065      4.35071     10.87566        -0.000466     -0.001148      0.000396
      4.86558      5.54449     12.27837         0.001166     -0.000526      0.000338
      4.64913      3.55533      5.62008         0.001296      0.001071     -0.000139
      2.08109      4.29321      3.47059         0.000391     -0.000227     -0.000847
      1.44605      5.53755      1.09112        -0.001651      0.000341     -0.001460
      4.14614      5.53623      2.90668         0.000987      0.000266      0.001153
      4.95298      2.33454     12.18946        -0.000776     -0.000311     -0.000292
      3.92535      2.32494      5.42077        -0.001867     -0.000078      0.001188
      4.02358      5.54547     10.86827        -0.001137      0.000144     -0.001881
      2.81408      5.53533      3.93016         0.000552      0.000004      0.000380
      1.67515      7.02164     12.14964         0.000719     -0.001373      0.003543
      1.67432      4.06714     12.14730         0.000917      0.000692      0.003351
      3.78858      5.53859     19.24137         0.000542      0.000228      0.000717
      1.46896      3.92282     16.84198        -0.000233      0.000127      0.000324
      3.77193      5.54234     14.54934         0.000168     -0.000010      0.001152
      0.58877      0.76468      1.99098        -0.000045      0.000652      0.000387
      3.76647      8.74829     19.28111        -0.000188      0.000370      0.000466
      1.46919      7.15817     16.84448        -0.000239      0.000285      0.000292
      3.79986      8.75224     14.38700         0.000748      0.000033     -0.000468
      0.58899      3.88959      1.99351         0.000154      0.000160      0.000510
 -----------------------------------------------------------------------------------
    total drift:                               -0.024817      0.000437      0.016377
```

Strain 5 reversed is ε₅ = −1.5%.

```
point 1
DAV:  44    -0.484978833551E+03   -0.15299E-05   -0.28127E-06  4112   0.421E-02
   1 F= -.48497883E+03 E0= -.48497883E+03  d E =-.536229E-67  mag=     0.0005
  in kB      -1.93038    -2.96973    -3.11135     0.01783     0.04491    20.86316
  largest force 1214.9 meV/Å
point 2
DAV:  12    -0.485031899884E+03   -0.18481E-05   -0.54285E-06  5704   0.641E-02
   1 F= -.48503190E+03 E0= -.48503190E+03  d E =-.194513E-39  mag=    -0.0000
  in kB      -4.10150    -4.17447    -3.89735    -0.02324     0.05988     0.41999
  largest force 128.7 meV/Å
point 3
DAV:  10    -0.485032702149E+03   -0.13063E-05   -0.43941E-06  5520   0.332E-02
   1 F= -.48503270E+03 E0= -.48503270E+03  d E =-.187817E-29  mag=     0.0000
  in kB      -4.45185    -4.10737    -4.29237    -0.02795     0.00752     1.73676
  largest force 18.4 meV/Å
point 4
DAV:   9    -0.485032888540E+03   -0.65025E-07   -0.85930E-06  5824   0.330E-02
   1 F= -.48503289E+03 E0= -.48503289E+03  d E =-.104516E-25  mag=     0.0000
  in kB      -4.63072    -4.26654    -4.49276    -0.01154    -0.02851     1.51404
  largest force 14.9 meV/Å
point 5
DAV:  14    -0.485032904799E+03   -0.11713E-06   -0.62540E-07  3600   0.148E-02
   1 F= -.48503290E+03 E0= -.48503290E+03  d E =-.112908E-23  mag=     0.0000
  in kB      -4.69306    -4.35207    -4.56496     0.00028     0.00823     1.62177
  largest force 10.6 meV/Å
point 6
DAV:  14    -0.485032867758E+03    0.46508E-07   -0.16507E-06  4000   0.188E-02
   1 F= -.48503287E+03 E0= -.48503287E+03  d E =-.508630E-22  mag=     0.0000
  in kB      -4.78592    -4.44858    -4.50433    -0.01025    -0.06351     1.56468
  largest force 21.3 meV/Å
point 7
DAV:  14    -0.485032946329E+03   -0.10460E-06   -0.69774E-07  3616   0.154E-02
   1 F= -.48503295E+03 E0= -.48503295E+03  d E =-.117508E-22  mag=     0.0000
  in kB      -4.52219    -4.21626    -4.31152    -0.00762    -0.02810     1.54160
  largest force 6.7 meV/Å
point 8
DAV:  14    -0.485032951871E+03   -0.25680E-06   -0.16967E-06  4056   0.200E-02
   1 F= -.48503295E+03 E0= -.48503295E+03  d E =-.539760E-23  mag=     0.0000
  in kB      -4.70184    -4.34222    -4.52565    -0.00332    -0.07318     1.54368
  largest force 12.8 meV/Å
point 9
DAV:  14    -0.485032721153E+03   -0.20777E-05   -0.57798E-06  4656   0.572E-02
   1 F= -.48503272E+03 E0= -.48503272E+03  d E =-.778395E-24  mag=     0.0000
  in kB      -5.19680    -4.72606    -5.10132     0.00350     0.03489     1.38891
  largest force 14.7 meV/Å
point 10
DAV:  14    -0.485032967920E+03   -0.16671E-06   -0.33571E-06  4440   0.289E-02
   1 F= -.48503297E+03 E0= -.48503297E+03  d E =-.602184E-23  mag=     0.0000
  in kB      -4.93814    -4.53809    -4.71834    -0.00501    -0.05388     1.46894
  largest force 9.6 meV/Å
point 11
DAV:  14    -0.485032928027E+03   -0.11190E-06   -0.15818E-06  3944   0.182E-02
   1 F= -.48503293E+03 E0= -.48503293E+03  d E =-.221891E-22  mag=     0.0000
  in kB      -4.79530    -4.46818    -4.48155    -0.00909     0.00704     1.36700
  largest force 19.8 meV/Å
point 12
DAV:  14    -0.485032981894E+03   -0.64516E-07   -0.66270E-07  3632   0.140E-02
   1 F= -.48503298E+03 E0= -.48503298E+03  d E =-.901387E-22  mag=     0.0000
  in kB      -4.52889    -4.18392    -4.19886    -0.01084    -0.07583     1.53310
  largest force 7.7 meV/Å
point 13
DAV:  14    -0.485032974246E+03    0.16058E-07   -0.84197E-07  3680   0.187E-02
   1 F= -.48503297E+03 E0= -.48503297E+03  d E =-.331629E-22  mag=     0.0000
  in kB      -4.75444    -4.39399    -4.47812    -0.00998     0.03776     1.39733
  largest force 12.3 meV/Å
point 14
DAV:  14    -0.485032996442E+03   -0.70562E-07   -0.78040E-07  3584   0.155E-02
   1 F= -.48503300E+03 E0= -.48503300E+03  d E =-.153532E-22  mag=     0.0000
  in kB      -4.82674    -4.48223    -4.59386    -0.01319    -0.11011     1.35931
  largest force 9.1 meV/Å
point 15
DAV:  14    -0.485032980946E+03   -0.58739E-07   -0.85857E-07  3608   0.149E-02
   1 F= -.48503298E+03 E0= -.48503298E+03  d E =-.355939E-22  mag=     0.0000
  in kB      -4.75998    -4.38378    -4.42832     0.01158     0.05005     1.58119
  largest force 8.6 meV/Å
point 16
DAV:  14    -0.485032988348E+03   -0.22279E-07   -0.51141E-07  3584   0.123E-02
   1 F= -.48503299E+03 E0= -.48503299E+03  d E =-.170166E-22  mag=     0.0000
  in kB      -4.68099    -4.32200    -4.36678    -0.02323    -0.06546     1.46586
  largest force 7.2 meV/Å
point 17
DAV:  14    -0.485032995564E+03   -0.52765E-07   -0.60264E-07  3584   0.148E-02
   1 F= -.48503300E+03 E0= -.48503300E+03  d E =-.209699E-22  mag=     0.0000
  in kB      -4.70519    -4.35549    -4.45661    -0.00227    -0.02067     1.34168
  largest force 7.3 meV/Å
point 18
DAV:  14    -0.485033006878E+03   -0.51339E-07   -0.63623E-07  3560   0.113E-02
   1 F= -.48503301E+03 E0= -.48503301E+03  d E =-.723215E-22  mag=     0.0000
  in kB      -4.74840    -4.36010    -4.43573    -0.00940    -0.00801     1.52623
  largest force 7.9 meV/Å
point 19
DAV:  14    -0.485032946272E+03   -0.17150E-06   -0.13546E-06  4064   0.176E-02
   1 F= -.48503295E+03 E0= -.48503295E+03  d E =-.199599E-22  mag=     0.0000
  in kB      -4.51905    -4.21136    -4.28939    -0.00825    -0.02854     1.54440
  largest force 4.5 meV/Å
point 20
DAV:  14    -0.485032946697E+03    0.34037E-07   -0.43187E-07  3312   0.762E-03
   1 F= -.48503295E+03 E0= -.48503295E+03  d E =-.236692E-22  mag=     0.0000
  in kB      -4.52520    -4.21643    -4.30922    -0.00868    -0.02829     1.54101
  largest force 6.0 meV/Å
```

The last point's cell, positions and forces are:

```
  volume of cell :      590.06
      direct lattice vectors                 reciprocal lattice vectors
     4.678871000  0.000008000 -0.031533900     0.213687136 -0.000008237 -0.005881124
     0.000385600  6.419486700  0.005019700    -0.000171791  0.155795606 -0.025450142
     0.540767400  3.209555500 19.643967000     0.000343070 -0.000039824  0.050903277

 POSITION                                       TOTAL-FORCE (eV/Angst)
 -----------------------------------------------------------------------------------
      0.89949      2.33734      9.09381        -0.005155     -0.000536      0.003010
      4.66017      2.32751      8.46153         0.002358      0.000635     -0.001025
      2.31512      4.98750      7.47480        -0.000338     -0.002243     -0.000764
      2.31352      6.08509      7.48123        -0.000685      0.002472     -0.000736
      1.68022      2.32847      1.06885         0.000348      0.000055      0.001506
      3.95095      0.72027      0.45752         0.001416      0.000336     -0.000502
      2.58237      3.92259     18.34053        -0.000618     -0.000012      0.000354
      2.20333      5.54163     16.05793        -0.001168      0.000009      0.000584
      2.46464      4.01597     13.67222         0.000035      0.000047      0.000001
      4.56504      3.95360     15.20288        -0.000675     -0.000262      0.001609
      2.85015      6.73976     10.82469        -0.000092      0.001080      0.000146
      2.46472      7.07074     13.67456         0.000340      0.000070     -0.000146
      4.69707      1.09391      5.54934         0.001356      0.000223      0.001177
      2.19062      6.77830      3.44819        -0.000099      0.000066     -0.000228
      3.95116      3.93762      0.46001         0.001376     -0.000151     -0.000433
      4.57859      2.32713      2.90992        -0.000185      0.000009      0.001542
      2.58256      7.15725     18.34308        -0.000669      0.000204      0.000237
      4.91266      5.54044     17.66600        -0.000652      0.000017     -0.000517
      4.90681      8.75020     17.66892        -0.000941      0.000026     -0.000454
      2.19983      8.75146     15.94599        -0.000834      0.000072      0.000193
      4.71768      5.54603      9.80657        -0.000326     -0.000279     -0.004204
      4.56509      7.13083     15.20551        -0.000228      0.000291      0.001693
      2.85009      4.35067     10.82266        -0.000522     -0.000983      0.000368
      4.55882      5.54397     12.20634         0.001115     -0.000076     -0.002584
      4.69752      3.55507      5.55189         0.001645      0.000441      0.000571
      2.19051      4.29454      3.44622        -0.000146     -0.000197     -0.000328
      1.52840      5.53824      1.07177         0.000126      0.000004      0.000759
      4.24765      5.53688      2.84585         0.000748     -0.000020     -0.000237
      4.63864      2.33428     12.12118        -0.001043      0.000286      0.000166
      3.97779      2.32486      5.33663         0.000248     -0.000324     -0.003610
      3.70359      5.54519     10.80851        -0.001940     -0.000552     -0.000970
      2.93480      5.53603      3.89237        -0.001923     -0.000059      0.002253
      1.36775      7.02418     12.11162        -0.000052      0.000022      0.002039
      1.36785      4.06334     12.10937         0.001897     -0.000910      0.001461
      3.55699      5.53922     19.18934         0.000692      0.000140     -0.000444
      1.20556      3.92310     16.82430         0.000756     -0.000265     -0.000758
      3.47816      5.54275     14.49796         0.001435      0.000022     -0.001235
      0.68427      0.76520      1.98466         0.000313      0.000463      0.000132
      3.53510      8.74894     19.22919         0.000418      0.000168      0.000021
      1.20576      7.15909     16.82683         0.000567     -0.000006     -0.000625
      3.50634      8.75258     14.33266         0.000759     -0.000176     -0.000422
      0.68451      3.89041      1.98707         0.000343     -0.000108      0.000402
 -----------------------------------------------------------------------------------
    total drift:                                0.031378     -0.005616     -0.009423
```

Strain 6 is ε₆ = 1.5%.

```
point 1
DAV:  59    -0.484991859366E+03   -0.19395E-05   -0.18484E-05  5416   0.960E-02
   1 F= -.48499186E+03 E0= -.48499186E+03  d E =-.988499E-28  mag=     0.0004
  in kB      -3.96119    -3.65519    -4.02402   -16.11666    -1.20196    -0.03554
  largest force 925.5 meV/Å
point 2
DAV:  19    -0.485014532106E+03   -0.16364E-05   -0.53834E-06  4272   0.398E-02
   1 F= -.48501453E+03 E0= -.48501453E+03  d E =-.707501E-24  mag=     0.0000
  in kB      -4.20794    -4.29229    -3.96789    -7.16902    -0.23178     0.13859
  largest force 83.3 meV/Å
point 3
DAV:  16    -0.485000989486E+03    0.47043E-06   -0.27069E-06  4816   0.286E-02
   1 F= -.48500099E+03 E0= -.48500099E+03  d E =-.519896E-27  mag=     0.0000
  in kB      -4.40332    -5.00281    -4.84198    -6.15095     0.86038    -0.48968
  largest force 499.9 meV/Å
point 4
DAV:  15    -0.485015209668E+03    0.15946E-05   -0.39017E-06  5416   0.370E-02
   1 F= -.48501521E+03 E0= -.48501521E+03  d E =-.895450E-24  mag=     0.0000
  in kB      -4.26435    -4.27650    -4.24619    -7.76114    -0.10865     0.07275
  largest force 71.5 meV/Å
point 5
DAV:  14    -0.485015294941E+03   -0.61373E-07   -0.65128E-07  3592   0.130E-02
   1 F= -.48501529E+03 E0= -.48501529E+03  d E =-.150533E-23  mag=     0.0000
  in kB      -4.12630    -4.23212    -3.92256    -7.70386    -0.02023    -0.03780
  largest force 33.6 meV/Å
point 6
DAV:  14    -0.485015319273E+03   -0.77613E-07   -0.58843E-07  3640   0.125E-02
   1 F= -.48501532E+03 E0= -.48501532E+03  d E =-.279670E-23  mag=     0.0000
  in kB      -4.19879    -4.35244    -4.08502    -7.59746    -0.17458    -0.00090
  largest force 16.3 meV/Å
point 7
DAV:  14    -0.485015370357E+03   -0.13463E-06   -0.60001E-07  3584   0.146E-02
   1 F= -.48501537E+03 E0= -.48501537E+03  d E =-.179250E-23  mag=     0.0000
  in kB      -4.47495    -4.53942    -4.44923    -7.52476     0.01438    -0.05020
  largest force 14.7 meV/Å
point 8
DAV:  14    -0.485015390066E+03   -0.51456E-07   -0.70768E-07  3592   0.150E-02
   1 F= -.48501539E+03 E0= -.48501539E+03  d E =-.122515E-23  mag=     0.0000
  in kB      -4.48514    -4.53678    -4.41014    -7.56748    -0.12476    -0.02115
  largest force 8.8 meV/Å
point 9
DAV:  14    -0.485015395534E+03   -0.11869E-06   -0.83033E-07  3512   0.142E-02
   1 F= -.48501540E+03 E0= -.48501540E+03  d E =-.730778E-24  mag=     0.0000
  in kB      -4.37589    -4.46577    -4.34455    -7.57122    -0.04397    -0.01808
  largest force 8.8 meV/Å
point 10
DAV:  35    -0.485015399159E+03    0.78540E-06   -0.56418E-06  4960   0.614E-02
   1 F= -.48501540E+03 E0= -.48501540E+03  d E =-.148604E-57  mag=     0.0000
  in kB      -4.31600    -4.41050    -4.27356    -7.57677    -0.04569    -0.02072
  largest force 7.5 meV/Å
point 11
DAV:  14    -0.485015409197E+03    0.28985E-06   -0.15615E-06  3952   0.183E-02
   1 F= -.48501541E+03 E0= -.48501541E+03  d E =-.239665E-35  mag=     0.0000
  in kB      -4.43095    -4.48631    -4.26943    -7.54119    -0.06692     0.00016
  largest force 6.8 meV/Å
point 12
DAV:  14    -0.485015418893E+03   -0.40796E-07   -0.69864E-07  3584   0.145E-02
   1 F= -.48501542E+03 E0= -.48501542E+03  d E =-.137070E-29  mag=     0.0000
  in kB      -4.33482    -4.41800    -4.25581    -7.55213    -0.05503     0.01417
  largest force 9.4 meV/Å
point 13
DAV:  14    -0.485015378948E+03   -0.86213E-07   -0.85123E-07  3736   0.145E-02
   1 F= -.48501538E+03 E0= -.48501538E+03  d E =-.879867E-27  mag=     0.0000
  in kB      -4.24871    -4.34995    -4.22861    -7.53716    -0.06590    -0.01516
  largest force 8.5 meV/Å
point 14
DAV:  14    -0.485015395500E+03    0.30559E-08   -0.71192E-07  3624   0.157E-02
   1 F= -.48501540E+03 E0= -.48501540E+03  d E =-.815226E-25  mag=     0.0000
  in kB      -4.59914    -4.61532    -4.46613    -7.55106    -0.04733    -0.06013
  largest force 7.5 meV/Å
point 15
DAV:  14    -0.485015438458E+03   -0.15736E-06   -0.68416E-07  3632   0.179E-02
   1 F= -.48501544E+03 E0= -.48501544E+03  d E =-.554027E-25  mag=     0.0000
  in kB      -4.43024    -4.50428    -4.34784    -7.53423    -0.08215     0.01794
  largest force 8.4 meV/Å
point 16
DAV:  14    -0.485015433750E+03   -0.83601E-07   -0.86575E-07  3592   0.138E-02
   1 F= -.48501543E+03 E0= -.48501543E+03  d E =-.557948E-24  mag=     0.0000
  in kB      -4.28984    -4.37341    -4.20586    -7.53457    -0.03951    -0.06391
  largest force 10.4 meV/Å
point 17
DAV:  14    -0.485015439577E+03   -0.18108E-06   -0.82483E-07  3608   0.134E-02
   1 F= -.48501544E+03 E0= -.48501544E+03  d E =-.627775E-23  mag=     0.0000
  in kB      -4.45609    -4.49773    -4.36649    -7.53503    -0.10197     0.04531
  largest force 7.9 meV/Å
point 18
DAV:  14    -0.485015441597E+03    0.10839E-06   -0.70896E-07  3680   0.159E-02
   1 F= -.48501544E+03 E0= -.48501544E+03  d E =-.105720E-23  mag=     0.0000
  in kB      -4.54790    -4.62239    -4.50929    -7.53345    -0.00300    -0.13377
  largest force 8.7 meV/Å
point 19
DAV:  14    -0.485015464757E+03   -0.69900E-07   -0.62570E-07  3512   0.111E-02
   1 F= -.48501546E+03 E0= -.48501546E+03  d E =-.265242E-23  mag=     0.0000
  in kB      -4.37712    -4.43633    -4.28696    -7.53523    -0.10699     0.02111
  largest force 9.1 meV/Å
point 20
DAV:  14    -0.485015406470E+03   -0.10188E-06   -0.59892E-07  3848   0.127E-02
   1 F= -.48501541E+03 E0= -.48501541E+03  d E =-.240622E-23  mag=     0.0000
  in kB      -4.41111    -4.46879    -4.25709    -7.53955    -0.06942     0.00004
  largest force 7.8 meV/Å
point 21
DAV:  14    -0.485015407009E+03   -0.18481E-07   -0.12834E-07  3248   0.630E-03
   1 F= -.48501541E+03 E0= -.48501541E+03  d E =-.318999E-23  mag=     0.0000
  in kB      -4.42962    -4.48522    -4.28055    -7.54079    -0.06802     0.00048
  largest force 5.3 meV/Å
```

The last point's cell, positions and forces are:

```
  volume of cell :      590.06
      direct lattice vectors                 reciprocal lattice vectors
     4.678897800  0.035099700  0.003557800     0.213743327 -0.001611314 -0.007483778
     0.048569500  6.419489900  0.005022900    -0.001149446  0.155804226 -0.025448853
     0.712207600  3.214716500 19.649128000    -0.000038408 -0.000039536  0.050900704

 POSITION                                       TOTAL-FORCE (eV/Angst)
 -----------------------------------------------------------------------------------
      1.03395      2.36420      9.08816        -0.000615      0.005068     -0.001408
      4.79251      2.36268      8.49533         0.001465     -0.004129     -0.000531
      2.42452      5.00368      7.49922         0.000301      0.000041     -0.001836
      2.43576      6.10114      7.50844        -0.000134      0.000814      0.001287
      1.65973      2.33384      1.08306        -0.002048      0.000083     -0.002666
      3.92127      0.74328      0.48343        -0.001808      0.000391      0.000539
      2.73180      3.94996     18.36267         0.001879      0.000059     -0.001876
      2.38395      5.55184     16.07609         0.000026      0.000141      0.000382
      2.64112      4.04660     13.69437         0.001407      0.000833      0.001012
      4.73807      3.98016     15.23672        -0.000914     -0.000302      0.001517
      3.05513      6.78071     10.85076        -0.000021      0.001010     -0.001367
      2.67204      7.10099     13.69502         0.002434     -0.000746      0.000283
      4.67048      1.10654      5.57762        -0.001530     -0.000052      0.001301
      2.17585      6.79604      3.46685         0.001150      0.000480     -0.000713
      3.94738      3.96053      0.48688        -0.001654      0.000043      0.000358
      4.54178      2.37241      2.94320         0.000674      0.000412      0.002036
      2.75718      7.18463     18.36276         0.001831     -0.000098     -0.001923
      5.07901      5.58501     17.70063         0.000782     -0.000057      0.000889
      5.09722      8.79601     17.70344         0.000292      0.000141      0.000896
      2.40457      8.76156     15.96395         0.000410      0.000311      0.001229
      4.92138      5.58078      9.83692         0.000102     -0.001485     -0.002891
      4.76334      7.15711     15.23641        -0.000428     -0.000007      0.001104
      3.04793      4.39128     10.84721         0.000163     -0.001277      0.000767
      4.75514      5.58008     12.23838        -0.001498     -0.001211      0.000653
      4.70970      3.56761      5.59374        -0.001226     -0.000392      0.002879
      2.17827      4.31184      3.45737         0.001328      0.000022     -0.001312
      1.53113      5.54465      1.08386        -0.001545      0.000134     -0.002282
      4.23795      5.56999      2.87609        -0.000164      0.000121      0.001461
      4.81361      2.37780     12.15551         0.000976     -0.001550     -0.000574
      3.96843      2.34999      5.38060         0.001815      0.000286     -0.002495
      3.90475      5.58326     10.83555         0.000731     -0.000254     -0.000869
      2.91652      5.55273      3.91280        -0.001017      0.000149      0.001478
      1.56752      7.02127     12.13940         0.001086     -0.001018     -0.002255
      1.55941      4.06367     12.11926        -0.001322      0.002667      0.000672
      3.71517      5.56746     19.21606         0.000805      0.000033     -0.001406
      1.36870      3.93369     16.83343         0.000013      0.000312      0.001359
      3.66731      5.56896     14.52334        -0.001737     -0.001078      0.004144
      0.63907      0.77196      1.98723         0.000228     -0.000403     -0.001401
      3.71720      8.77586     19.25584        -0.000155      0.000250      0.000089
      1.39043      7.16932     16.83550         0.000116     -0.000488      0.001797
      3.71962      8.77954     14.35960        -0.002290      0.000090      0.001029
      0.67106      3.89678      1.99318         0.000093      0.000654     -0.001354
 -----------------------------------------------------------------------------------
    total drift:                               -0.002111     -0.008352      0.008825
```

Strain 6 reversed is ε₆ = −1.5%.

```
point 1
DAV:  35    -0.484991774327E+03    0.46610E-07   -0.10372E-05  5032   0.648E-02
   1 F= -.48499177E+03 E0= -.48499177E+03  d E =-.126128E-76  mag=    -0.0000
  in kB      -3.90888    -3.76271    -4.04176    16.08849     1.25729     0.01919
  largest force 928.5 meV/Å
point 2
DAV:  16    -0.485014551555E+03   -0.20678E-05   -0.58556E-06  4384   0.396E-02
   1 F= -.48501455E+03 E0= -.48501455E+03  d E =-.884932E-59  mag=    -0.0000
  in kB      -4.06183    -4.18501    -3.85870     7.12757     0.14658     0.12814
  largest force 82.6 meV/Å
point 3
DAV:  15    -0.485002619927E+03    0.19056E-06   -0.11091E-05  6160   0.404E-02
   1 F= -.48500262E+03 E0= -.48500262E+03  d E =-.612421E-51  mag=    -0.0000
  in kB      -4.23339    -4.76509    -4.58394     6.23148    -0.75066    -0.48963
  largest force 461.4 meV/Å
point 4
DAV:  15    -0.485015112634E+03    0.17983E-05   -0.61472E-06  5576   0.431E-02
   1 F= -.48501511E+03 E0= -.48501511E+03  d E =-.178294E-38  mag=    -0.0000
  in kB      -4.18944    -4.17982    -4.14886     7.76601     0.13834     0.05727
  largest force 74.1 meV/Å
point 5
DAV:  14    -0.485015282164E+03   -0.29792E-06   -0.54522E-07  3744   0.140E-02
   1 F= -.48501528E+03 E0= -.48501528E+03  d E =-.668325E-33  mag=    -0.0000
  in kB      -4.15154    -4.24492    -3.95231     7.69008     0.07041    -0.04401
  largest force 36.0 meV/Å
point 6
DAV:  14    -0.485015352628E+03   -0.10303E-06   -0.64014E-07  3584   0.127E-02
   1 F= -.48501535E+03 E0= -.48501535E+03  d E =-.827232E-30  mag=    -0.0000
  in kB      -4.24282    -4.38821    -4.13914     7.50886     0.07629    -0.00355
  largest force 17.9 meV/Å
point 7
DAV:  14    -0.485015383370E+03   -0.13875E-06   -0.82998E-07  3568   0.138E-02
   1 F= -.48501538E+03 E0= -.48501538E+03  d E =-.260299E-27  mag=    -0.0000
  in kB      -4.48167    -4.51571    -4.36428     7.42677     0.04219    -0.08395
  largest force 24.7 meV/Å
point 8
DAV:  14    -0.485015420546E+03   -0.98582E-07   -0.52088E-07  3560   0.127E-02
   1 F= -.48501542E+03 E0= -.48501542E+03  d E =-.446766E-26  mag=    -0.0000
  in kB      -4.29394    -4.34038    -4.17575     7.51156     0.03003     0.01027
  largest force 13.2 meV/Å
point 9
DAV:  14    -0.485015433131E+03   -0.83695E-07   -0.59697E-07  3560   0.118E-02
   1 F= -.48501543E+03 E0= -.48501543E+03  d E =-.241169E-25  mag=    -0.0000
  in kB      -4.30653    -4.38995    -4.21915     7.52315     0.04659    -0.13995
  largest force 12.8 meV/Å
point 10
DAV:  14    -0.485015472671E+03   -0.10128E-06   -0.76490E-07  3576   0.148E-02
   1 F= -.48501547E+03 E0= -.48501547E+03  d E =-.209679E-24  mag=    -0.0000
  in kB      -4.49960    -4.49860    -4.39652     7.46835     0.04071     0.01250
  largest force 18.1 meV/Å
point 11
DAV:  14    -0.485015487848E+03   -0.47083E-07   -0.54121E-07  3568   0.113E-02
   1 F= -.48501549E+03 E0= -.48501549E+03  d E =-.133523E-24  mag=    -0.0000
  in kB      -4.42355    -4.46877    -4.37640     7.47212     0.02609    -0.13837
  largest force 18.9 meV/Å
point 12
DAV:  14    -0.485015489689E+03   -0.70468E-07   -0.77945E-07  3592   0.174E-02
   1 F= -.48501549E+03 E0= -.48501549E+03  d E =-.487775E-24  mag=    -0.0000
  in kB      -4.38174    -4.40909    -4.25687     7.50856     0.01188    -0.02799
  largest force 15.3 meV/Å
point 13
DAV:  14    -0.485015526283E+03   -0.10250E-06   -0.47682E-07  3592   0.123E-02
   1 F= -.48501553E+03 E0= -.48501553E+03  d E =-.362110E-24  mag=    -0.0000
  in kB      -4.42186    -4.45564    -4.35527     7.48891     0.07460    -0.05767
  largest force 15.9 meV/Å
point 14
DAV:  14    -0.485015542967E+03   -0.28413E-07   -0.81991E-07  3560   0.145E-02
   1 F= -.48501554E+03 E0= -.48501554E+03  d E =-.398192E-24  mag=    -0.0000
  in kB      -4.43968    -4.47269    -4.37029     7.46443    -0.06490    -0.14095
  largest force 19.4 meV/Å
point 15
DAV:  14    -0.485015555004E+03   -0.13283E-06   -0.85845E-07  3464   0.173E-02
   1 F= -.48501556E+03 E0= -.48501556E+03  d E =-.856499E-24  mag=    -0.0000
  in kB      -4.45866    -4.47549    -4.39895     7.47121     0.04314    -0.04479
  largest force 18.5 meV/Å
point 16
DAV:  14    -0.485015564063E+03   -0.55159E-07   -0.61474E-07  3488   0.148E-02
   1 F= -.48501556E+03 E0= -.48501556E+03  d E =-.406611E-24  mag=    -0.0000
  in kB      -4.39218    -4.44557    -4.33567     7.47247    -0.04657    -0.07074
  largest force 12.2 meV/Å
point 17
DAV:  14    -0.485015561273E+03   -0.25822E-07   -0.52531E-07  3488   0.120E-02
   1 F= -.48501556E+03 E0= -.48501556E+03  d E =-.649240E-24  mag=    -0.0000
  in kB      -4.44151    -4.49340    -4.37522     7.47317     0.06752    -0.11265
  largest force 11.6 meV/Å
point 18
DAV:  14    -0.485015571054E+03   -0.24005E-06   -0.74911E-07  3584   0.157E-02
   1 F= -.48501557E+03 E0= -.48501557E+03  d E =-.565192E-24  mag=    -0.0000
  in kB      -4.51547    -4.52620    -4.46848     7.44883    -0.10496    -0.05036
  largest force 18.5 meV/Å
point 19
DAV:  14    -0.485015561873E+03   -0.84256E-08   -0.67172E-07  3560   0.149E-02
   1 F= -.48501556E+03 E0= -.48501556E+03  d E =-.704432E-24  mag=    -0.0000
  in kB      -4.47567    -4.53085    -4.40063     7.47696     0.06941    -0.11260
  largest force 11.4 meV/Å
point 20
DAV:  14    -0.485015561763E+03   -0.48822E-08   -0.16911E-07  3248   0.595E-03
   1 F= -.48501556E+03 E0= -.48501556E+03  d E =-.790316E-24  mag=    -0.0000
  in kB      -4.45288    -4.50634    -4.38719     7.47238     0.06950    -0.11374
  largest force 10.9 meV/Å
```

The last point's cell, positions and forces are:

```
  volume of cell :      590.06
      direct lattice vectors                 reciprocal lattice vectors
     4.678897600 -0.035083700  0.003557800     0.213743207  0.001594838 -0.007483777
    -0.047722900  6.419483500  0.005022900     0.001187618  0.155804513 -0.025448854
     0.664064200  3.204394500 19.649128000    -0.000039005 -0.000040117  0.050900704

 POSITION                                       TOTAL-FORCE (eV/Angst)
 -----------------------------------------------------------------------------------
      0.99979      2.30099      9.08667        -0.009137     -0.002851     -0.005249
      4.75825      2.31178      8.49450         0.008750      0.000314      0.006365
      2.35330      4.97100      7.50531        -0.000714      0.001538      0.000114
      2.34153      6.06850      7.50228         0.001051     -0.000872     -0.001095
      1.62421      2.32180      1.08225        -0.000930      0.000611     -0.000474
      3.91201      0.69584      0.48499        -0.001378      0.000712      0.000878
      2.67512      3.89359     18.35971        -0.000806      0.000968     -0.000179
      2.30075      5.52997     16.07622        -0.000788      0.000605     -0.000605
      2.58893      3.98539     13.69185         0.000153     -0.000014      0.000624
      4.67957      3.92631     15.23466         0.000034     -0.000375     -0.000113
      2.96367      6.70027     10.84930         0.002352     -0.002159     -0.000639
      2.55807      7.03943     13.69670         0.000839     -0.000435     -0.000260
      4.67427      1.08627      5.59842         0.000419      0.002672     -0.000154
      2.09616      6.76067      3.45851        -0.000445     -0.000496      0.000581
      3.88622      3.91293      0.48714        -0.001152      0.000842     -0.000201
      4.50831      2.28019      2.94433         0.000167      0.000721      0.000629
      2.65034      7.12836     18.36437        -0.000780      0.001110      0.000048
      4.99704      5.49452     17.70159        -0.000543      0.000294     -0.000497
      4.96708      8.70282     17.70449        -0.000711      0.000566     -0.000347
      2.27335      8.74015     15.96400        -0.000669      0.000299     -0.000754
      4.83707      5.51395      9.83534        -0.000122     -0.002824     -0.000686
      4.65482      7.10336     15.23975        -0.000018     -0.000170     -0.000051
      2.97139      4.31076     10.84662         0.001271     -0.001126      0.001538
      4.67131      5.50843     12.23711         0.001630     -0.001792     -0.000771
      4.63212      3.54745      5.57710         0.000328     -0.002506     -0.000551
      2.09304      4.27644      3.46561         0.001303     -0.000354     -0.001919
      1.44795      5.53015      1.08358        -0.001099      0.000832     -0.000421
      4.15560      5.50264      2.87683         0.000128      0.000579      0.001029
      4.77848      2.29197     12.15525         0.000249     -0.000795      0.000653
      3.93226      2.30259      5.38058         0.000619      0.000975      0.000413
      3.82082      5.50856     10.83433         0.000010      0.000072     -0.000453
      2.83387      5.51908      3.91313        -0.000771     -0.000012      0.000043
      1.47515      7.02451     12.12187         0.002389     -0.000683     -0.000452
      1.48470      4.06742     12.13583        -0.000333      0.000057      0.000676
      3.63247      5.50950     19.21613        -0.000063      0.000563      0.000737
      1.30729      3.91140     16.83338        -0.000036      0.000588      0.000053
      3.58394      5.51576     14.52364        -0.000147      0.000068      0.000353
      0.63622      0.75739      1.99054         0.000211      0.000701      0.000428
      3.58635      8.72034     19.25613        -0.000350      0.000958      0.000674
      1.28611      7.14712     16.83610        -0.000182      0.000320     -0.000186
      3.58806      8.72497     14.35942        -0.000315     -0.000317     -0.000048
      0.60478      3.88226      1.99028        -0.000413      0.000815      0.000269
 -----------------------------------------------------------------------------------
    total drift:                               -0.003852     -0.000849      0.006093
```

### From the stresses to their changes

With a finite basis, VASP's normal stresses carry an offset, which its energies don't, and which falls as one over the volume. It can be read from any strain that changes the volume, provided that both its cells settled and stayed in the same state. Between the two signs, Simpson's rule gives the work per volume as (σ₊ + 4σ₀ + σ₋)·ε/3, and the excess of that over the rise in energy per volume, divided by the change in relative volume, is the offset.

| strain | work (MPa) | rise in energy (MPa) | change in relative volume | offset (GPa) |
| --- | --- | --- | --- | --- |
| 1 | 8.79 | 0.62 | 0.020 | 0.409 |
| 2 | 8.41 | 0.32 | 0.020 | 0.405 |
| 3 | 8.49 | 0.41 | 0.020 | 0.404 |

Their median, 0.405 GPa, times the unstrained volume over the cell's own, is taken off every normal stress from here on. The values span 0.005 GPa. That leaves the unstrained cell with a stress of 0.027 0.028 0.023 -0.001 0.002 0.002 GPa.

Strain 1. Less the offset, the relaxed stress is 0.887 0.338 0.173 -0.002 -0.012 0.002 GPa, and the opposite strain's -0.788 -0.253 -0.109 -0.018 0.024 0.005. Half their difference is 0.837 0.295 0.141 0.008 -0.018 -0.001 GPa. From the first points, with the atoms clamped, it is 2.144 1.162 1.180 0.002 0.126 0.003 GPa. The atoms relaxed away from where the strain put them. Taking half the difference between the two signs, the root mean square and the largest shift of each element are, in mÅ: N 13.6 and 16.3; O 31.2 and 56.9; S 37.7 and 52.3; Co 35.8 and 36.4; Sn 18.0 and 29.8.

Strain 2. Less the offset, the relaxed stress is 0.345 1.913 0.185 -0.003 -0.003 0.004 GPa, and the opposite strain's -0.251 -1.929 -0.083 -0.001 0.016 0.004. Half their difference is 0.298 1.921 0.134 -0.001 -0.009 0.000 GPa. From the first points, with the atoms clamped, it is 1.163 3.954 0.834 0.004 0.074 -0.002 GPa. The atoms relaxed away from where the strain put them. Taking half the difference between the two signs, the root mean square and the largest shift of each element are, in mÅ: N 8.3 and 10.1; O 24.8 and 37.8; S 33.9 and 43.4; Co 29.9 and 30.2; Sn 14.7 and 22.7.

Strain 3. Less the offset, the relaxed stress is 0.156 0.150 0.258 0.001 0.017 0.005 GPa, and the opposite strain's -0.109 -0.101 -0.232 0.002 -0.007 0.000. Half their difference is 0.132 0.125 0.245 -0.001 0.012 0.002 GPa. From the first points, with the atoms clamped, it is 1.157 0.810 1.761 0.001 0.046 0.001 GPa. The atoms relaxed away from where the strain put them. Taking half the difference between the two signs, the root mean square and the largest shift of each element are, in mÅ: N 37.2 and 67.1; O 35.2 and 55.1; S 48.9 and 55.5; Co 42.0 and 42.5; Sn 24.6 and 37.6.

Strain 4. Less the offset, the relaxed stress is 0.026 0.035 0.027 0.047 -0.004 -0.002 GPa, and the opposite strain's 0.016 0.021 0.013 -0.032 -0.007 0.004. Half their difference is 0.005 0.007 0.007 0.040 0.001 -0.003 GPa. From the first points, with the atoms clamped, it is 0.005 0.008 0.004 1.013 0.002 0.124 GPa. The atoms relaxed away from where the strain put them. Taking half the difference between the two signs, the root mean square and the largest shift of each element are, in mÅ: N 69.6 and 107.2; O 63.0 and 101.9; S 89.3 and 99.8; Co 73.7 and 73.9; Sn 41.4 and 66.0.

Strain 5. Less the offset, the relaxed stress is -0.013 0.024 0.005 0.000 0.149 0.003 GPa, and the opposite strain's 0.048 0.017 0.026 0.003 -0.154 0.001. Half their difference is -0.031 0.003 -0.011 -0.002 0.151 0.001 GPa. From the first points, with the atoms clamped, it is 0.192 0.115 0.072 0.002 2.089 0.003 GPa. The atoms relaxed away from where the strain put them. Taking half the difference between the two signs, the root mean square and the largest shift of each element are, in mÅ: N 42.1 and 53.2; O 55.1 and 90.9; S 76.2 and 89.7; Co 63.0 and 63.2; Sn 39.6 and 62.7.

Strain 6. Less the offset, the relaxed stress is 0.038 0.044 0.023 0.007 0.000 0.754 GPa, and the opposite strain's 0.041 0.046 0.034 -0.007 0.011 -0.747. Half their difference is -0.001 -0.001 -0.005 0.007 -0.006 0.751 GPa. From the first points, with the atoms clamped, it is 0.003 -0.005 -0.001 0.123 0.003 1.610 GPa. The atoms relaxed away from where the strain put them. Taking half the difference between the two signs, the root mean square and the largest shift of each element are, in mÅ: N 13.4 and 24.0; O 12.4 and 29.0; S 6.7 and 8.4; Co 17.0 and 17.1; Sn 2.8 and 5.3.

### Checks

The energies give a second estimate of each strain's stiffness, ε·Cε/|ε|², which owes nothing to the stresses. It can be much noisier, since the number of plane waves changes in steps with the cell, and so is only a check against gross errors. The sag is the work done on a cell, by the trapezoid rule, less its rise in energy, as a mean over the two signs. It is near zero if the response is linear, and large if the atoms or electrons fell into another state.

| strain | stiffness from the stresses (GPa) | from the energies (GPa) | mean sag (meV/atom) | largest shift of an atom (mÅ) | largest stress that the fit misses (GPa) |
| --- | --- | --- | --- | --- | --- |
| 1 | 83.7 | 85.1 | -0.006 | 64.0 | 0.004 |
| 2 | 192.1 | 193.7 | -0.007 | 45.4 | 0.008 |
| 3 | 24.5 | 24.8 | -0.001 | 78.5 | 0.013 |
| 4 | 2.6 | 3.0 | -0.004 | 109.0 | 0.005 |
| 5 | 10.1 | 9.1 | 0.010 | 94.0 | 0.009 |
| 6 | 50.0 | 51.5 | -0.014 | 34.8 | 0.005 |

To test the strain's size, strain 6 was repeated at half of it.

For ε₆ = 0.75%, the points were:

```
point 1
DAV:  35    -0.485025566997E+03   -0.99780E-06   -0.12354E-05  4864   0.886E-02
   1 F= -.48502557E+03 E0= -.48502557E+03  d E =-.201146E-11  mag=    -0.0000
  in kB      -4.04572    -3.98882    -4.02863    -8.06225    -0.61398    -0.03904
  largest force 461.8 meV/Å
point 2
DAV:  12    -0.485031132296E+03   -0.19586E-05   -0.71881E-06  4936   0.439E-02
   1 F= -.48503113E+03 E0= -.48503113E+03  d E =-.192957E-52  mag=     0.0000
  in kB      -4.21625    -4.29553    -4.08135    -3.54117    -0.10929    -0.01096
  largest force 30.1 meV/Å
point 3
DAV:  10    -0.485030544429E+03   -0.13089E-05   -0.11714E-05  6024   0.490E-02
   1 F= -.48503054E+03 E0= -.48503054E+03  d E =-.204433E-35  mag=    -0.0000
  in kB      -4.02974    -4.13785    -4.18340    -3.57722     0.06751     0.02980
  largest force 61.1 meV/Å
point 4
DAV:   9    -0.485031378613E+03   -0.10114E-08   -0.20141E-05  7824   0.432E-02
   1 F= -.48503138E+03 E0= -.48503138E+03  d E =-.108133E-29  mag=     0.0000
  in kB      -4.28690    -4.33001    -4.17954    -3.88033    -0.12740     0.01418
  largest force 10.1 meV/Å
point 5
DAV:  14    -0.485031234573E+03    0.57546E-07   -0.86277E-07  3824   0.133E-02
   1 F= -.48503123E+03 E0= -.48503123E+03  d E =-.302152E-26  mag=     0.0000
  in kB      -4.32994    -4.37448    -4.29738    -4.05400     0.04466     0.01828
  largest force 30.1 meV/Å
point 6
DAV:  14    -0.485031409307E+03   -0.20402E-06   -0.78991E-07  3712   0.144E-02
   1 F= -.48503141E+03 E0= -.48503141E+03  d E =-.512019E-25  mag=     0.0000
  in kB      -4.26331    -4.30556    -4.21251    -3.85771    -0.08504     0.00895
  largest force 5.9 meV/Å
point 7
DAV:  14    -0.485031375105E+03   -0.67659E-07   -0.89411E-07  3624   0.137E-02
   1 F= -.48503138E+03 E0= -.48503138E+03  d E =-.127922E-24  mag=     0.0000
  in kB      -4.42811    -4.45007    -4.40861    -3.81428     0.05054     0.00055
  largest force 13.3 meV/Å
point 8
DAV:  14    -0.485031419233E+03   -0.54286E-07   -0.51431E-07  3488   0.131E-02
   1 F= -.48503142E+03 E0= -.48503142E+03  d E =-.255950E-24  mag=     0.0000
  in kB      -4.32677    -4.35745    -4.30044    -3.85581    -0.01065     0.01320
  largest force 6.2 meV/Å
point 9
DAV:  14    -0.485031415889E+03   -0.68110E-07   -0.53351E-07  3440   0.115E-02
   1 F= -.48503142E+03 E0= -.48503142E+03  d E =-.266969E-24  mag=     0.0000
  in kB      -4.30744    -4.35457    -4.25927    -3.83614     0.01902    -0.06275
  largest force 6.9 meV/Å
point 10
DAV:  14    -0.485031414945E+03   -0.48218E-07   -0.45938E-07  3248   0.880E-03
   1 F= -.48503141E+03 E0= -.48503141E+03  d E =-.337848E-24  mag=     0.0000
  in kB      -4.31139    -4.34414    -4.26897    -3.82999     0.03350     0.05707
  largest force 7.4 meV/Å
point 11
DAV:  14    -0.485031402575E+03    0.19107E-07   -0.52676E-07  3584   0.144E-02
   1 F= -.48503140E+03 E0= -.48503140E+03  d E =-.180034E-24  mag=     0.0000
  in kB      -4.32606    -4.37641    -4.33186    -3.83905     0.04421    -0.11920
  largest force 9.3 meV/Å
point 12
DAV:  14    -0.485031426051E+03   -0.78762E-07   -0.50314E-07  3440   0.124E-02
   1 F= -.48503143E+03 E0= -.48503143E+03  d E =-.375799E-24  mag=     0.0000
  in kB      -4.38445    -4.41895    -4.36844    -3.84108     0.00108     0.00199
  largest force 8.0 meV/Å
point 13
DAV:  14    -0.485031426063E+03    0.21457E-07   -0.65504E-07  3584   0.128E-02
   1 F= -.48503143E+03 E0= -.48503143E+03  d E =-.255568E-24  mag=     0.0000
  in kB      -4.31489    -4.36429    -4.24833    -3.82747     0.07012    -0.03497
  largest force 6.6 meV/Å
point 14
DAV:  14    -0.485031416546E+03   -0.55748E-07   -0.58282E-07  3464   0.153E-02
   1 F= -.48503142E+03 E0= -.48503142E+03  d E =-.319449E-24  mag=     0.0000
  in kB      -4.27978    -4.31469    -4.28024    -3.82250     0.01218    -0.04745
  largest force 10.8 meV/Å
point 15
DAV:  14    -0.485031426269E+03   -0.11214E-06   -0.62433E-07  3584   0.114E-02
   1 F= -.48503143E+03 E0= -.48503143E+03  d E =-.334111E-24  mag=     0.0000
  in kB      -4.32384    -4.35246    -4.30211    -3.83193     0.09557    -0.02133
  largest force 8.2 meV/Å
point 16
DAV:  14    -0.485031408253E+03   -0.31359E-08   -0.84090E-07  3584   0.132E-02
   1 F= -.48503141E+03 E0= -.48503141E+03  d E =-.630052E-24  mag=     0.0000
  in kB      -4.39615    -4.44547    -4.29735    -3.84023    -0.04834    -0.04413
  largest force 8.4 meV/Å
point 17
DAV:  14    -0.485031419399E+03   -0.45722E-07   -0.76026E-07  3560   0.182E-02
   1 F= -.48503142E+03 E0= -.48503142E+03  d E =-.211097E-24  mag=     0.0000
  in kB      -4.21873    -4.27712    -4.23987    -3.81810     0.09071    -0.00843
  largest force 8.7 meV/Å
point 18
DAV:  14    -0.485031426411E+03   -0.53798E-07   -0.60657E-07  3568   0.130E-02
   1 F= -.48503143E+03 E0= -.48503143E+03  d E =-.100534E-23  mag=     0.0000
  in kB      -4.38876    -4.39798    -4.30701    -3.82383     0.01207    -0.03249
  largest force 7.4 meV/Å
point 19
DAV:  14    -0.485031410026E+03   -0.57313E-07   -0.64972E-07  3616   0.128E-02
   1 F= -.48503141E+03 E0= -.48503141E+03  d E =-.503651E-24  mag=     0.0000
  in kB      -4.29955    -4.34331    -4.24787    -3.87516    -0.08481     0.00850
  largest force 7.4 meV/Å
point 20
DAV:  14    -0.485031410363E+03   -0.22046E-07   -0.92006E-08  3248   0.599E-03
   1 F= -.48503141E+03 E0= -.48503141E+03  d E =-.487581E-24  mag=     0.0000
  in kB      -4.27993    -4.32373    -4.22852    -3.86844    -0.08424     0.00883
  largest force 3.7 meV/Å
```

For ε₆ = −0.75%, the points were:

```
point 1
DAV:  32    -0.485025463958E+03    0.60084E-06   -0.15933E-05  5712   0.114E-01
   1 F= -.48502546E+03 E0= -.48502546E+03  d E =-.506810E-14  mag=     0.0000
  in kB      -4.48387    -4.44930    -4.47863     8.02977     0.62646     0.00419
  largest force 464.7 meV/Å
point 2
DAV:  12    -0.485031133765E+03   -0.20202E-05   -0.67760E-06  4776   0.331E-02
   1 F= -.48503113E+03 E0= -.48503113E+03  d E =-.125675E-75  mag=    -0.0000
  in kB      -4.45295    -4.46717    -4.39463     3.51649     0.08230    -0.00006
  largest force 31.5 meV/Å
point 3
DAV:   9    -0.485030574654E+03   -0.16011E-05   -0.17800E-05  6368   0.665E-02
   1 F= -.48503057E+03 E0= -.48503057E+03  d E =-.471875E-63  mag=     0.0000
  in kB      -4.28455    -4.32167    -4.35636     3.59807    -0.10278     0.07696
  largest force 50.6 meV/Å
point 4
DAV:   9    -0.485031332969E+03    0.29970E-06   -0.16047E-05  7544   0.450E-02
   1 F= -.48503133E+03 E0= -.48503133E+03  d E =-.165606E-54  mag=    -0.0000
  in kB      -4.38168    -4.39651    -4.30670     3.82426     0.05654    -0.01434
  largest force 9.9 meV/Å
point 5
DAV:  14    -0.485031241432E+03    0.91612E-07   -0.93623E-07  3736   0.150E-02
   1 F= -.48503124E+03 E0= -.48503124E+03  d E =-.125730E-38  mag=     0.0000
  in kB      -4.28377    -4.31574    -4.17470     3.96813    -0.08967     0.02087
  largest force 24.4 meV/Å
point 6
DAV:  14    -0.485031350083E+03   -0.15111E-06   -0.79842E-07  3656   0.130E-02
   1 F= -.48503135E+03 E0= -.48503135E+03  d E =-.537891E-27  mag=    -0.0000
  in kB      -4.22544    -4.26855    -4.17900     3.82927     0.02999     0.03477
  largest force 6.4 meV/Å
point 7
DAV:  14    -0.485031339657E+03   -0.17550E-06   -0.64297E-07  3656   0.124E-02
   1 F= -.48503134E+03 E0= -.48503134E+03  d E =-.144551E-25  mag=    -0.0000
  in kB      -4.38727    -4.39684    -4.29599     3.73489    -0.10213    -0.01682
  largest force 8.7 meV/Å
point 8
DAV:  14    -0.485031375446E+03   -0.37689E-08   -0.60207E-07  3584   0.112E-02
   1 F= -.48503138E+03 E0= -.48503138E+03  d E =-.387297E-25  mag=    -0.0000
  in kB      -4.31250    -4.34480    -4.26377     3.79107    -0.04823     0.00519
  largest force 7.5 meV/Å
point 9
DAV:  14    -0.485031381174E+03   -0.84503E-07   -0.53458E-07  3448   0.141E-02
   1 F= -.48503138E+03 E0= -.48503138E+03  d E =-.110642E-24  mag=    -0.0000
  in kB      -4.35885    -4.36780    -4.31301     3.77403    -0.12325     0.03910
  largest force 7.4 meV/Å
point 10
DAV:  14    -0.485031368709E+03   -0.73604E-07   -0.61477E-07  3584   0.142E-02
   1 F= -.48503137E+03 E0= -.48503137E+03  d E =-.301995E-24  mag=    -0.0000
  in kB      -4.40220    -4.42908    -4.31006     3.77689     0.01175    -0.05770
  largest force 9.5 meV/Å
point 11
DAV:  14    -0.485031391221E+03   -0.85252E-07   -0.72161E-07  3584   0.153E-02
   1 F= -.48503139E+03 E0= -.48503139E+03  d E =-.238288E-24  mag=    -0.0000
  in kB      -4.32789    -4.36342    -4.27406     3.77065    -0.12975    -0.02322
  largest force 6.4 meV/Å
point 12
DAV:  14    -0.485031384888E+03   -0.93321E-07   -0.72666E-07  3536   0.143E-02
   1 F= -.48503138E+03 E0= -.48503138E+03  d E =-.477992E-24  mag=    -0.0000
  in kB      -4.32369    -4.33362    -4.28564     3.78538    -0.03335     0.07001
  largest force 7.2 meV/Å
point 13
DAV:  14    -0.485031392013E+03   -0.48407E-07   -0.69948E-07  3544   0.137E-02
   1 F= -.48503139E+03 E0= -.48503139E+03  d E =-.171830E-24  mag=    -0.0000
  in kB      -4.39819    -4.42685    -4.29880     3.76712    -0.08091    -0.09539
  largest force 8.4 meV/Å
point 14
DAV:  14    -0.485031396889E+03   -0.10249E-06   -0.71611E-07  3560   0.150E-02
   1 F= -.48503140E+03 E0= -.48503140E+03  d E =-.471744E-24  mag=    -0.0000
  in kB      -4.37850    -4.39180    -4.33545     3.76368    -0.07315     0.06240
  largest force 8.7 meV/Å
point 15
DAV:  14    -0.485031387596E+03   -0.22708E-07   -0.73093E-07  3584   0.141E-02
   1 F= -.48503139E+03 E0= -.48503139E+03  d E =-.491177E-24  mag=    -0.0000
  in kB      -4.29806    -4.33826    -4.27199     3.76937    -0.05972    -0.05199
  largest force 10.9 meV/Å
point 16
DAV:  14    -0.485031404585E+03   -0.18728E-07   -0.44320E-07  3584   0.102E-02
   1 F= -.48503140E+03 E0= -.48503140E+03  d E =-.272040E-24  mag=    -0.0000
  in kB      -4.30757    -4.33308    -4.20559     3.76136    -0.06223     0.06400
  largest force 6.5 meV/Å
point 17
DAV:  14    -0.485031413857E+03   -0.38657E-07   -0.39843E-07  3248   0.100E-02
   1 F= -.48503141E+03 E0= -.48503141E+03  d E =-.286637E-24  mag=    -0.0000
  in kB      -4.34083    -4.36558    -4.31507     3.75899    -0.07585    -0.05729
  largest force 5.9 meV/Å
point 18
DAV:  14    -0.485031413976E+03    0.13461E-08   -0.56483E-08  3248   0.412E-03
   1 F= -.48503141E+03 E0= -.48503141E+03  d E =-.308370E-24  mag=    -0.0000
  in kB      -4.32823    -4.35023    -4.30092     3.76053    -0.07607    -0.05680
  largest force 4.2 meV/Å
```

Less the offset, the relaxed stress is 0.023 0.028 0.018 0.008 -0.001 0.387 GPa, and the opposite strain's 0.028 0.030 0.025 0.008 0.006 -0.376. Half their difference is -0.002 -0.001 -0.004 0.000 -0.003 0.381 GPa. Doubled, that is -0.005 -0.003 -0.007 0.001 -0.007 0.763 GPa, against the whole strain's -0.001 -0.001 -0.005 0.007 -0.006 0.751. The difference has a part of 0.0024 GPa that is common to the three normal stresses, and at most 0.0122 GPa besides. The first is read as noise in the pressure, which any strain would have, and over a normal strain of 1% it is 0.24 GPa in a constant. The second holds noise as well as any curvature, and over the whole strain's smallest component, 1.5%, it is 0.82 GPa.

### The tensor

A least-squares fit of a tensor with the crystal's symmetry to all these stresses has 15 to spare. It leaves at most 1.34 GPa unexplained in a constant, and a standard deviation of 0.56 GPa. With the atoms relaxed it is, in GPa:

```
    83.7     29.7     13.7      0.5     -2.0     -0.1
    29.7    192.1     13.0      0.3     -0.1     -0.1
    13.7     13.0     24.5      0.3     -0.1     -0.2
     0.5      0.3      0.3      2.6      0.0      0.1
    -2.0     -0.1     -0.1      0.0     10.1     -0.2
    -0.1     -0.1     -0.2      0.1     -0.2     50.0
```

With the atoms clamped it is:

```
   214.4    116.2    116.8      0.3     12.7      0.2
   116.2    395.4     82.2      0.5      7.6     -0.3
   116.8     82.2    176.1      0.2      4.8      0.0
     0.3      0.5      0.2     67.5      0.1      8.2
    12.7      7.6      4.8      0.1    139.3      0.2
     0.2     -0.3      0.0      8.2      0.2    107.4
```

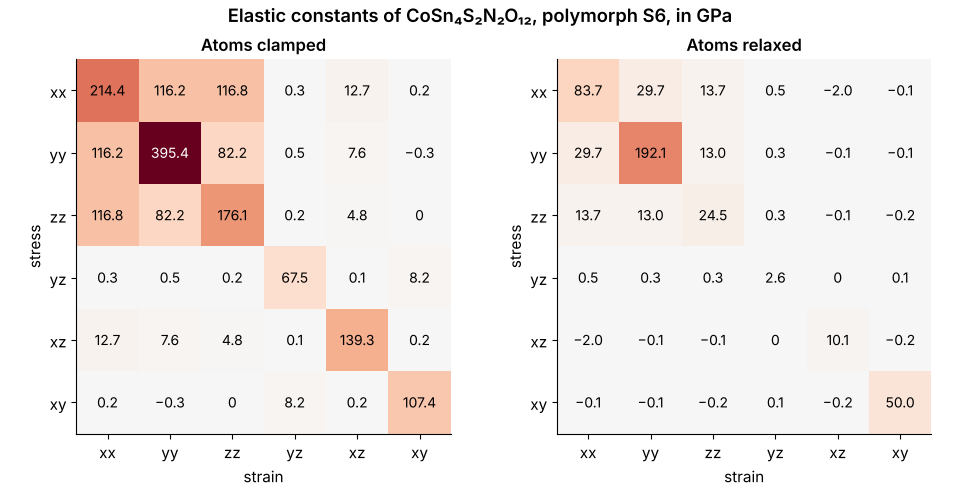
The elastic constants of polymorph S6 in GPa, with the atoms carried along by the strain (left) and after they relax (right). The atoms' own relaxation lowers the six diagonal constants by 51 to 96%.

The error bar of a constant is taken as the root of the summed squares of the fit's scatter and the change with the size of the strain, which is √(0.56² + 0.82²) = 0.99 GPa. A constant with an index of 1, 2 or 3 also has the noise in the pressure, which makes √(0.99² + 0.24²) = 1.02 GPa. It covers those alone, as far as the runs here test them. It leaves out the k-mesh, which wasn't tested, the cutoff, the Fourier grids, the limit on forces, the stress left in the unstrained cell, the functional's error and the effect of temperature.

A crystal is mechanically stable if every strain costs energy, which needs all six eigenvalues to be positive in Kelvin's form, where each shear's row and column is multiplied by √2. They are 5.3, 19.9, 21.4, 78.1, 100.1 and 201.1 GPa. It is mechanically stable, since the tensor's least eigenvalue is 5.3 GPa, for a strain in the proportions ε₄ = 1. This tests uniform strains only. The atoms relax within each strained cell's own size and symmetry, so an unstable vibration need not show.

In 3 of the 15 cells the relaxation stopped above the limit on forces, at up to 11 meV/Å.

### A polycrystal's moduli

The compliance is the tensor's inverse. In 1/TPa it is:

```
   13.70    -1.66    -6.73    -1.48     2.57     0.01
   -1.66     5.60    -2.04    -0.11    -0.28     0.00
   -6.73    -2.04    45.66    -3.62    -0.77     0.15
   -1.48    -0.11    -3.62   378.64     0.14    -1.00
    2.57    -0.28    -0.77     0.14    99.63     0.30
    0.01     0.00     0.15    -1.00     0.30    19.99
```

Voigt's bound gives every grain the same strain. With A = C₁₁ + C₂₂ + C₃₃ = 300.3, B = C₁₂ + C₁₃ + C₂₃ = 56.3 and D = C₄₄ + C₅₅ + C₆₆ = 62.8 GPa, the bulk modulus is (A + 2B)/9 = 45.9 GPa and the shear modulus (A − B + 3D)/15 = 28.8 GPa. Reuss's bound gives every grain the same stress. The same sums of the compliance are A′ = 64.96, B′ = -10.42 and D′ = 498.26 per TPa, so the bulk modulus is 1/(A′ + 2B′) = 22.7 GPa and the shear modulus 15/(4A′ − 4B′ + 3D′) = 8.4 GPa.

Hill's means of the two bounds are K = 34.3 GPa and G = 18.6 GPa. Young's modulus is then 9KG/(3K + G) = 47.2 GPa, and Poisson's ratio (3K − 2G)/(6K + 2G) = 0.270. The universal index of anisotropy comes from the ratios of the bounds, as 5 × 28.825/8.350 + 45.883/22.667 − 6 = 13.28, where an isotropic solid has 0. The bounds are so far apart that the means are only a rough guide.

Pugh's ratio K/G is 1.84. The larger it is, the more easily the crystal shears for its resistance to compression.

### How it depends on direction

Written with four indices, C_ijkl is the entry of Voigt's matrix, and S_ijkl is that of the compliance above, halved for each of its two pairs of indices that is a shear. Along a unit vector n, Young's modulus is 1/(S_ijkl n_i n_j n_k n_l), and the linear compressibility, by which a pressure shortens that direction, is S_ijkk n_i n_j. The shear modulus and Poisson's ratio also depend on a second direction at right angles, so the table has their ranges. The squares of the three sound speeds are the eigenvalues of C_ijkl n_j n_l over the density. The directions are those of the conventional cell.

| direction | Young's modulus (GPa) | linear compressibility (1/TPa) | shear modulus (GPa) | Poisson's ratio | sound speeds (km/s) |
| --- | --- | --- | --- | --- | --- |
| [1 0 0] | 73.0 | 5.31 | 10.0 to 50.0 | 0.11 to 0.50 | 1.48, 3.30, 4.27 |
| [0 1 0] | 178.6 | 1.90 | 2.6 to 50.0 | 0.29 to 0.37 | 0.76, 3.30, 6.46 |
| [0 0 1] | 18.6 | 36.83 | 2.9 to 10.2 | 0.11 to 0.20 | 1.25, 1.55, 2.29 |
| [1 1 0] | 128.0 | 3.01 | 3.5 to 44.8 | 0.13 to 0.48 | 1.07, 3.19, 5.86 |
| [1 −1 0] | 128.0 | 3.16 | 3.5 to 44.7 | 0.12 to 0.48 | 1.06, 3.19, 5.85 |
| [1 0 1] | 18.8 | 35.32 | 3.0 to 11.0 | 0.06 to 0.27 | 1.33, 1.69, 2.37 |
| [1 0 −1] | 19.2 | 35.06 | 3.1 to 10.7 | 0.02 to 0.31 | 1.38, 1.69, 2.40 |
| [0 1 1] | 19.4 | 35.18 | 2.9 to 10.2 | 0.13 to 0.19 | 1.25, 1.55, 2.31 |
| [0 1 −1] | 11.0 | 32.19 | 5.8 to 11.9 | 0.05 to 0.59 | 1.96, 2.01, 2.98 |
| [1 1 1] | 19.6 | 33.72 | 3.0 to 10.9 | 0.07 to 0.27 | 1.33, 1.68, 2.39 |
| [1 1 −1] | 11.9 | 30.96 | 5.6 to 12.4 | 0.01 to 0.63 | 1.82, 2.09, 3.12 |
| [1 −1 1] | 11.4 | 31.08 | 5.7 to 12.7 | 0.04 to 0.61 | 1.89, 2.11, 3.06 |
| [1 −1 −1] | 20.0 | 33.52 | 3.1 to 10.7 | 0.04 to 0.29 | 1.38, 1.68, 2.41 |

Over all directions, given as Cartesian unit vectors, Young's modulus runs from 9.1 GPa along (-0.01, -0.66, 0.75) to 178.6 GPa along (0.00, 1.00, 0.00), and the linear compressibility runs from 1.71 per TPa along (-0.04, 1.00, 0.07) to 37.11 per TPa along (0.02, -0.07, 1.00). The shear modulus runs from 2.6 to 50.0 GPa, and Poisson's ratio from -0.57 to 1.26. For some directions of pull it widens sideways, with a negative Poisson's ratio.

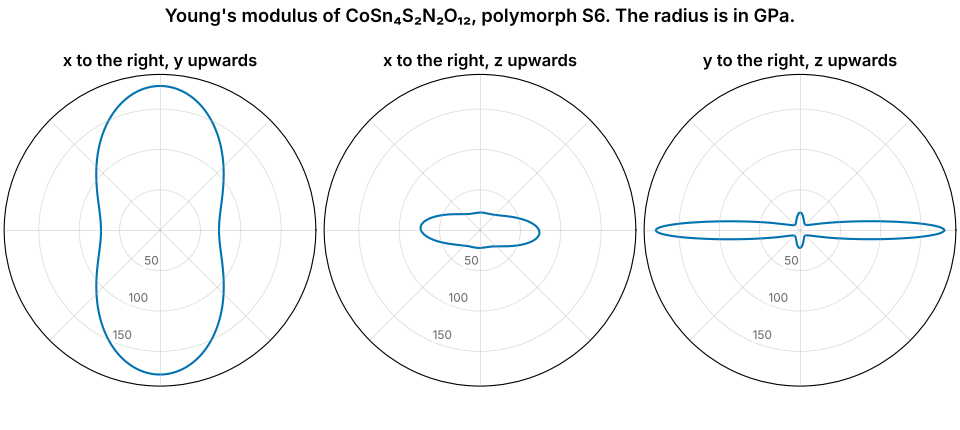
Young's modulus of polymorph S6 along each direction in the three Cartesian planes. An isotropic solid would give three equal circles. Over all directions, in these planes or not, it runs from 9.1 to 178.6 GPa.

### Sound and the Debye temperature

With the standard atomic masses, the cell's 1635.79 u in 590.09 Å³ make a density ρ of 4.603 g/cm³. In a polycrystal the longitudinal speed is √((K + 4G/3)/ρ) = 3.582 km/s and the transverse √(G/ρ) = 2.009 km/s. With these as v_l and v_t, Debye's mean speed is v = [(2/v_t³ + 1/v_l³)/3]^(−1/3) = 2.236 km/s. Averaging the single crystal's own 1/v³ over directions gives 1.766 km/s instead. With 42 atoms in the cell, Debye's wave number is k_D = (6π² N/V)^(1/3) = 1.6153 per Å, and the Debye temperature is ħ k_D v/k_B = 276 K. It governs the lattice's heat capacity at low temperatures, and ignores the optical branches.

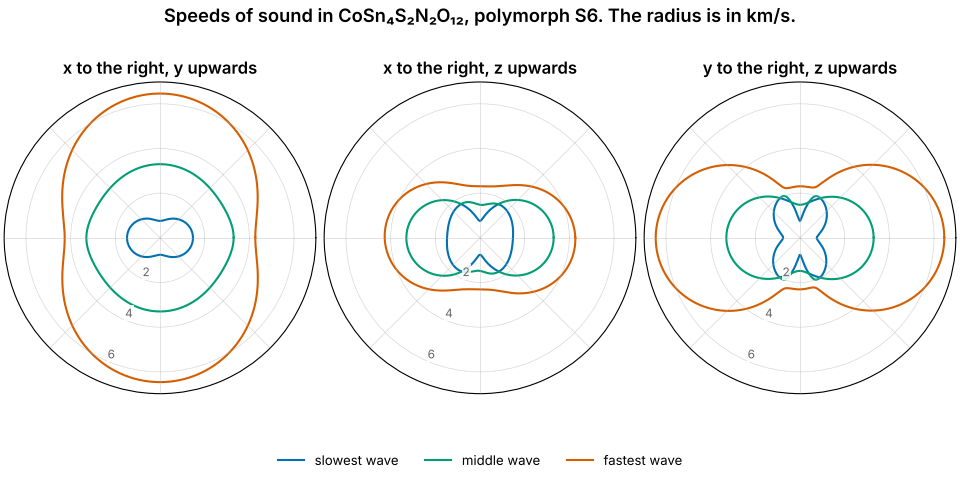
The phase speeds of the three sound waves of polymorph S6 along each direction in the three Cartesian planes. In these planes the slowest falls to 0.76 km/s, and the fastest reaches 6.46 km/s.

For error bars, the working above was repeated on 1,000 tensors. In each, every independent constant was shifted by a Gaussian draw with a standard deviation of 0.99 GPa. The noise in the pressure, 0.24 GPa, was drawn once for all the constants whose indices are both at most 3, and separately for each that has one such index. 13 of those tensors were unstable, and were left out. Half the range that holds the middle 68% of the results gives K = 34.3 ± 0.7 GPa, G = 18.6 ± 1.2 GPa, a Young's modulus of 47.2 ± 2.5 GPa, a Poisson's ratio of 0.270 ± 0.012, a longitudinal speed of 3.58 ± 0.05 km/s, a transverse speed of 2.01 ± 0.06 km/s and a Debye temperature of 276 ± 8 K. These leave out the uncertainty of Hill's mean itself, which the bounds put within ±11.6 GPa for K and ±10.2 GPa for G.

### Films

A film that is held to a substrate has an equal strain e in its plane and no stress on its faces. Its energy per volume is M e², where M is the plane's biaxial modulus, and its strain along the normal is proportional to e. The tensor gives these for the low-index planes:

| plane | biaxial modulus (GPa) | normal strain over e | energy at a misfit of 2% (meV/atom) |
| --- | --- | --- | --- |
| (1 0 0) | 110.1 | -0.52 | 3.9 |
| (0 1 0) | 57.7 | -0.48 | 2.0 |
| (0 0 1) | 152.9 | -1.08 | 5.4 |
| (1 1 0) | 87.0 | -0.37 | 3.1 |
| (1 0 1) | 110.6 | -0.55 | 3.9 |
| (1 0 −1) | 109.6 | -0.58 | 3.8 |
| (1 −1 0) | 88.8 | -0.34 | 3.1 |
| (0 1 1) | 47.3 | -1.08 | 1.7 |
| (0 1 −1) | 60.0 | -0.44 | 2.1 |
| (1 1 1) | 84.0 | -0.54 | 2.9 |
| (1 1 −1) | 88.4 | -0.33 | 3.1 |
| (1 −1 1) | 88.3 | -0.36 | 3.1 |
| (1 −1 −1) | 87.1 | -0.47 | 3.1 |

### How far to trust it

These are the constants of a perfect crystal at 0 K without vibrations. Warming usually softens a crystal, and pores soften a polycrystal much more. No error bar here covers the functional's own error. The cell has no centre of inversion, so a strain may polarise it. These constants are at zero electric field, and the sound speeds leave out the stiffening that such a polarisation would bring.

## Compression and biaxial strain of CoSn4S2N2O12, polymorph S6

The elastic constants hold for small strains. These calculations go further, to see how the crystal stiffens under pressure, which of its bonds give way, and what it would cost to hold it to a substrate. They also follow its gap.

### The set-up

The settings and the unstrained structure are those of the elastic constants: VASP with plane waves up to 600 eV and r²SCAN+rVV10 with a Hubbard U of 2.4 eV on Co's d shell (fitted to HSE06's moment), in a cell of 42 atoms with a 4×3×1 k-mesh. There is no spin–orbit coupling. The spins are in the lowest collinear order that fits this cell. A larger cell may hold a lower one. Normal stresses first have the finite basis's offset taken off, which the strained cells put at 0.405 GPa, with tension positive, times the unstrained volume over the cell's own. The unstrained cell keeps a stress of 0.027 0.028 0.023 -0.001 0.002 0.002 GPa, with tension positive and in the order xx, yy, zz, yz, xz, xy. All pressures, stresses and energies here are counted from the unstrained cell's. A gap is the least over the k-mesh and the two k-points at which an earlier k-mesh had its band edges, so an edge that moved elsewhere, or to another k-point that was equivalent before the strain, would be missed. That earlier run had no U, so the true gap may be smaller even at rest. The k-points are in the calculated cell's reciprocal vectors. A relaxation starts from a guess in the open learned potential PET-OMat, as far as that stays near the start, and DFT takes it to forces under 10 meV/Å, or 20 after eight points. One that doesn't get there may end by repeating its best geometry. For each point the listings have VASP's last cycle, its energy in eV and its stress, and then the largest force. The stress is in kbar, in the order xx, yy, zz, xy, yz, zx, and is positive in compression, so a tenth of the mean of the first three is a pressure in GPa. The unstrained cell's last point was:

```
DAV:  14    -0.485036803433E+03   -0.21340E-07   -0.16404E-07  3272   0.498E-03
   1 F= -.48503680E+03 E0= -.48503680E+03  d E =-.409613E-25  mag=     0.0000
  in kB      -4.32054    -4.32502    -4.27761    -0.01568     0.01377    -0.01902
```

The levels, in eV, are:

```
on the mesh  k = 0.5000 0.3333 0.0000  spin 2  highest filled 3.0344  lowest empty 5.9385
on the mesh  k = 0.0000 0.0000 0.0000  spin 1  highest filled 2.6571  lowest empty 4.2200
at an edge   k = 0.4000 0.5000 0.0000  spin 1  highest filled 3.0791  lowest empty 5.9658
at an edge   k = 0.0000 0.0000 0.0000  spin 1  highest filled 2.6570  lowest empty 4.2201
at an edge   k = 0.4000 0.5000 0.0000  spin 2  highest filled 3.0793  lowest empty 5.9663
at an edge   k = 0.0000 0.0000 0.0000  spin 2  highest filled 2.6568  lowest empty 4.2202
```

The gap is 4.2200 − 3.0793 = 1.1407 eV.

### Under pressure

At each pressure the cell and the atoms relax to the least enthalpy, E + PV. The cell keeps its atoms and whatever symmetry it has, so a transition that needs a larger or less symmetric one would not show. Space groups are those found within 0.01 Å.

At a target of 1.50 GPa the points were:

```
point 1
DAV:  54    -0.484888407474E+03    0.16209E-05   -0.12779E-05  6008   0.400E-02
   1 F= -.48488841E+03 E0= -.48488841E+03  d E =-.599765E-84  mag=    -0.0333
  in kB       0.12282     1.62936     7.52635    -2.04346     0.13794    -1.68659
  largest force 1958.5 meV/Å
point 2
DAV:  25    -0.484918002829E+03   -0.12735E-06   -0.15307E-06  3896   0.193E-02
   1 F= -.48491800E+03 E0= -.48491800E+03  d E =-.561846E-88  mag=    -0.0000
  in kB       6.92654     4.32489     8.55228    -0.24149     0.34057    -1.39210
  largest force 1053.6 meV/Å
point 3
DAV:  15    -0.484899766698E+03   -0.12755E-05   -0.12426E-06  4624   0.282E-02
   1 F= -.48489977E+03 E0= -.48489977E+03  d E =-.438734E-13  mag=    -0.0000
  in kB      19.50204    15.74703    13.04058     1.32867    -0.10639     1.82754
  largest force 1938.5 meV/Å
point 4
DAV:  16    -0.484862416566E+03    0.15758E-05   -0.18488E-06  4592   0.746E-02
   1 F= -.48486242E+03 E0= -.48486242E+03  d E =-.932436E-13  mag=    -0.0000
  in kB      -1.46800     9.86895    10.49798    -0.46842     0.17809     0.49698
  largest force 3855.8 meV/Å
point 5
DAV:  18    -0.484942050082E+03   -0.40641E-06   -0.29763E-06  4576   0.261E-02
   1 F= -.48494205E+03 E0= -.48494205E+03  d E =-.850605E-84  mag=    -0.0000
  in kB       6.78748     8.58444     7.72616    -0.63551    -0.10396    -0.90456
  largest force 710.9 meV/Å
point 6
DAV:  16    -0.484923209053E+03   -0.11936E-05   -0.14496E-06  4544   0.416E-02
   1 F= -.48492321E+03 E0= -.48492321E+03  d E =-.295427E-80  mag=    -0.0000
  in kB      10.89432     9.84285    10.39473    -0.07411     0.23499    -0.09995
  largest force 227.8 meV/Å
point 7
DAV:  16    -0.484885553542E+03   -0.50863E-06   -0.16796E-06  4608   0.447E-02
   1 F= -.48488555E+03 E0= -.48488555E+03  d E =-.129894E-74  mag=    -0.0000
  in kB      12.65024    14.60565    12.02886     0.12412    -0.12463     0.22903
  largest force 505.2 meV/Å
point 8
DAV:  16    -0.484921445859E+03    0.12082E-05   -0.10513E-06  4456   0.348E-02
   1 F= -.48492145E+03 E0= -.48492145E+03  d E =-.338332E-76  mag=    -0.0000
  in kB      11.14198    10.14712    10.42617    -0.22625    -0.11665     0.04249
  largest force 217.5 meV/Å
point 9
DAV:  10    -0.484924950953E+03   -0.30963E-06   -0.13595E-05  7696   0.478E-02
   1 F= -.48492495E+03 E0= -.48492495E+03  d E =-.869736E-75  mag=    -0.0000
  in kB       9.93875    10.78135    10.43107     0.10668    -0.15634     0.00621
  largest force 115.7 meV/Å
point 10
DAV:  14    -0.484916773185E+03   -0.15365E-06   -0.19307E-05  6928   0.733E-02
   1 F= -.48491677E+03 E0= -.48491677E+03  d E =-.669618E-75  mag=    -0.0000
  in kB       9.68413    10.18949    10.82025     0.29685     0.09487    -0.27585
  largest force 199.0 meV/Å
point 11
DAV:  13    -0.484907533454E+03   -0.14790E-06   -0.63425E-06  5104   0.347E-02
   1 F= -.48490753E+03 E0= -.48490753E+03  d E =-.768460E-73  mag=    -0.0000
  in kB       9.62847    11.67456    10.35342     0.02851     0.27344    -0.33306
  largest force 334.5 meV/Å
point 12
DAV:  11    -0.484915387938E+03    0.14931E-05   -0.20394E-06  4712   0.648E-02
   1 F= -.48491539E+03 E0= -.48491539E+03  d E =-.941894E-75  mag=    -0.0000
  in kB      10.80088    10.85830    10.34713    -0.02136     0.03168    -0.07327
  largest force 100.9 meV/Å
point 13
DAV:  10    -0.484916913410E+03    0.13103E-05   -0.12829E-05  7576   0.618E-02
   1 F= -.48491691E+03 E0= -.48491691E+03  d E =-.281629E-74  mag=    -0.0000
  in kB      10.92762    11.06821    10.29717    -0.19198    -0.08098     0.03937
  largest force 139.7 meV/Å
point 14
DAV:   8    -0.484914486620E+03    0.13016E-05   -0.88883E-06  6264   0.475E-02
   1 F= -.48491449E+03 E0= -.48491449E+03  d E =-.842160E-72  mag=    -0.0000
  in kB      10.58243    11.08883    10.84647     0.05427     0.00111    -0.01334
  largest force 164.2 meV/Å
point 15
DAV:  13    -0.484913508947E+03    0.13084E-05   -0.89320E-06  5752   0.527E-02
   1 F= -.48491351E+03 E0= -.48491351E+03  d E =-.102947E-69  mag=    -0.0000
  in kB       8.45913     9.42455    10.21935     0.27965     0.07980    -0.19066
  largest force 396.5 meV/Å
point 16
DAV:  10    -0.484911627606E+03    0.93181E-06   -0.55504E-06  5552   0.376E-02
   1 F= -.48491163E+03 E0= -.48491163E+03  d E =-.159551E-70  mag=    -0.0000
  in kB       9.51665     9.29474    10.47504     0.13660     0.09027    -0.08062
  largest force 160.9 meV/Å
point 17
DAV:  10    -0.484908741863E+03    0.35511E-06   -0.20881E-05  7712   0.558E-02
   1 F= -.48490874E+03 E0= -.48490874E+03  d E =-.807661E-74  mag=    -0.0000
  in kB      10.85614    11.19501    10.77924    -0.14970     0.00771    -0.07901
  largest force 59.1 meV/Å
point 18
DAV:  10    -0.484907988761E+03    0.58664E-06   -0.13782E-05  7296   0.483E-02
   1 F= -.48490799E+03 E0= -.48490799E+03  d E =-.132736E-72  mag=    -0.0000
  in kB      10.36809    10.76360    10.82342    -0.00834     0.08084     0.03109
  largest force 183.6 meV/Å
point 19
DAV:   9    -0.484908637639E+03   -0.59271E-06   -0.14988E-05  7320   0.519E-02
   1 F= -.48490864E+03 E0= -.48490864E+03  d E =-.989060E-71  mag=    -0.0000
  in kB      10.11500    10.55958    10.60114     0.09532     0.05256    -0.18023
  largest force 168.7 meV/Å
point 20
DAV:  10    -0.484910096633E+03   -0.17352E-06   -0.16630E-06  4352   0.262E-02
   1 F= -.48491010E+03 E0= -.48491010E+03  d E =-.289253E-70  mag=    -0.0000
  in kB      10.00344    10.23471    10.42586     0.03917    -0.03267    -0.13867
  largest force 76.7 meV/Å
point 21
DAV:  10    -0.484909185655E+03    0.52838E-07   -0.44310E-06  5184   0.338E-02
   1 F= -.48490919E+03 E0= -.48490919E+03  d E =-.181521E-71  mag=    -0.0000
  in kB       9.85932    10.11683    10.43643    -0.03724    -0.01386    -0.05122
  largest force 122.7 meV/Å
point 22
DAV:  35    -0.484909190823E+03   -0.36080E-06   -0.34388E-06  4392   0.344E-02
   1 F= -.48490919E+03 E0= -.48490919E+03  d E =-.789388E-24  mag=    -0.0000
  in kB       9.88015    10.21281    10.39492    -0.03025    -0.01347    -0.07617
  largest force 123.3 meV/Å
point 23
DAV:   9    -0.484908423604E+03    0.63695E-06   -0.13086E-05  7080   0.414E-02
   1 F= -.48490842E+03 E0= -.48490842E+03  d E =-.945045E-17  mag=    -0.0000
  in kB      10.46583    10.51042    10.51070    -0.02129     0.02916    -0.02735
  largest force 16.1 meV/Å
```

The last point's cell, positions and forces are:

```
  volume of cell :      559.58
      direct lattice vectors                 reciprocal lattice vectors
     4.648289389  0.000227980 -0.009145247     0.215118696 -0.000030483 -0.007222748
     0.000670397  6.405771371 -0.007068511    -0.000059406  0.156080205 -0.026303745
     0.631279048  3.166583599 18.788333017     0.000104687  0.000058705  0.053211108

 POSITION                                       TOTAL-FORCE (eV/Angst)
 -----------------------------------------------------------------------------------
      1.57703      2.29176      8.31116        -0.006379     -0.002560     -0.014586
      0.48036      2.29449      8.25754         0.006811     -0.000642      0.012630
      2.25246      4.95630      7.10881         0.007068     -0.000498      0.000900
      2.25803      6.05323      7.08225         0.001068      0.000398      0.001255
      1.64931      2.33486      1.18524         0.001570      0.001387      0.002188
      3.90552      0.72972      0.55836         0.000393      0.000972     -0.000029
      2.61926      3.88668     17.60128        -0.000520      0.000944      0.001144
      2.28130      5.49627     15.31301        -0.000993      0.000328      0.002164
      2.51185      3.96570     12.94480        -0.000442     -0.000207      0.001422
      4.62487      3.90905     14.45229        -0.001604     -0.000137      0.001281
      2.89983      6.68378     10.10818        -0.000254     -0.001979     -0.000958
      2.51225      7.02145     12.94151        -0.001060     -0.001046      0.000716
      4.56326      1.10382      5.57458        -0.000995     -0.001171     -0.000497
      2.12252      6.78190      3.54592         0.000260      0.002434      0.000148
      3.90580      3.93920      0.55463         0.000577      0.000904     -0.000112
      4.47635      2.33775      3.00545         0.000197      0.001063      0.001241
      2.61947      7.11158     17.59785        -0.000235      0.001070      0.001092
      4.93945      5.49845     16.91095        -0.000619      0.000205      0.000190
      4.93289      8.70133     16.90820         0.000178      0.000389      0.000630
      2.27651      8.69906     15.20015        -0.001560      0.000331      0.001676
      4.78830      5.49096      9.13191         0.003706     -0.001067      0.003372
      4.62527      7.08154     14.44873        -0.001654     -0.000875      0.001815
      2.90099      4.29680     10.10986        -0.000480     -0.000970     -0.000840
      4.58703      5.49129     11.52400        -0.004143     -0.001652      0.003307
      4.56330      3.56189      5.58394         0.000099      0.000882      0.000143
      2.12179      4.29873      3.54903         0.000187      0.001033      0.000290
      1.49561      5.53807      1.17055         0.001136      0.001048      0.000532
      4.16751      5.53971      2.92841         0.000111      0.001058      0.000214
      4.66472      2.28851     11.37756         0.000823     -0.000554     -0.000222
      3.84245      2.33375      5.35419         0.000360     -0.000276     -0.002574
      3.75006      5.49065     10.10731         0.000208     -0.000289      0.004102
      2.87296      5.54071      3.98502         0.001201     -0.000248      0.000529
      1.41766      6.96836     11.38846        -0.001166     -0.002621     -0.002438
      1.41914      4.01211     11.39049        -0.002801     -0.002004     -0.002976
      3.59838      5.50002     18.43868         0.000092      0.000532     -0.002629
      1.27191      3.88366     16.06536        -0.000585      0.000193     -0.001982
      3.54159      5.49446     13.74373        -0.000928     -0.000692     -0.002455
      0.64168      0.77655      2.08070         0.002369      0.000188     -0.002434
      3.57747      8.70301     18.47099         0.000195      0.001128     -0.001906
      1.27226      7.11073     16.06178        -0.001145      0.000346     -0.000497
      3.56398      8.69715     13.58349        -0.002684      0.000381     -0.004148
      0.64240      3.89562      2.07660         0.001638      0.002276     -0.001699
 -----------------------------------------------------------------------------------
    total drift:                                0.029624     -0.004249      0.015773
```

The levels, in eV, are:

```
on the mesh  k = 0.5000 0.3333 0.0000  spin 2  highest filled 3.5812  lowest empty 6.5006
on the mesh  k = 0.0000 0.0000 0.0000  spin 2  highest filled 3.1996  lowest empty 4.8770
at an edge   k = 0.4000 0.5000 0.0000  spin 1  highest filled 3.6282  lowest empty 6.5263
at an edge   k = 0.0000 0.0000 0.0000  spin 1  highest filled 3.1995  lowest empty 4.8770
at an edge   k = 0.4000 0.5000 0.0000  spin 2  highest filled 3.6284  lowest empty 6.5232
at an edge   k = 0.0000 0.0000 0.0000  spin 2  highest filled 3.1996  lowest empty 4.8768
```

The gap is 4.8768 − 3.6284 = 1.2484 eV.

At a target of 4.00 GPa the points were:

```
point 1
DAV:  39    -0.484517809686E+03   -0.47230E-06   -0.20305E-06  4288   0.179E-02
   1 F= -.48451781E+03 E0= -.48451781E+03  d E =-.194768E-53  mag=    -0.0000
  in kB      14.55076    31.70473    29.06292     0.46427     0.23611     7.05725
  largest force 5296.2 meV/Å
point 2
DAV:  18    -0.484614275114E+03   -0.87138E-06   -0.16104E-05  6032   0.526E-02
   1 F= -.48461428E+03 E0= -.48461428E+03  d E =-.844569E-35  mag=     0.0000
  in kB      36.09070    35.83277    33.33089    -0.05889     0.08055     0.05595
  largest force 418.9 meV/Å
point 3
DAV:  19    -0.484549237139E+03    0.20726E-06   -0.50597E-06  4776   0.458E-02
   1 F= -.48454924E+03 E0= -.48454924E+03  d E =-.575413E-28  mag=    -0.0000
  in kB      37.01911    36.43661    34.82957    -0.08996    -0.01936    -0.59617
  largest force 308.6 meV/Å
point 4
DAV:  15    -0.484543870546E+03    0.34514E-06   -0.51208E-06  5160   0.372E-02
   1 F= -.48454387E+03 E0= -.48454387E+03  d E =-.277399E-24  mag=    -0.0000
  in kB      33.83563    35.73894    34.61111    -0.00486    -0.02221    -0.23270
  largest force 638.0 meV/Å
point 5
DAV:  12    -0.484535791864E+03    0.18484E-05   -0.17330E-05  5680   0.111E-01
   1 F= -.48453579E+03 E0= -.48453579E+03  d E =-.591374E-19  mag=     0.0000
  in kB      35.56151    35.27264    34.64736    -0.01648    -0.00916    -0.39234
  largest force 133.0 meV/Å
point 6
DAV:  15    -0.484518789197E+03   -0.52775E-06   -0.12611E-05  6392   0.517E-02
   1 F= -.48451879E+03 E0= -.48451879E+03  d E =-.100293E-13  mag=    -0.0000
  in kB      36.14142    35.70104    35.11435     0.00599     0.02005    -0.42358
  largest force 247.9 meV/Å
point 7
DAV:  17    -0.484509232145E+03   -0.11891E-05   -0.22497E-06  4264   0.274E-02
   1 F= -.48450923E+03 E0= -.48450923E+03  d E =-.133408E-27  mag=    -0.0000
  in kB      36.26955    35.52265    35.30545    -0.03900     0.00071    -0.65392
  largest force 297.5 meV/Å
point 8
DAV:  20    -0.484492011447E+03   -0.16801E-05   -0.11446E-05  4696   0.411E-02
   1 F= -.48449201E+03 E0= -.48449201E+03  d E =-.158007E-18  mag=    -0.0000
  in kB      36.04289    35.26733    35.21222     0.01817     0.06075    -0.52426
  largest force 258.8 meV/Å
point 9
DAV:  14    -0.484480745182E+03   -0.73233E-06   -0.66946E-06  5392   0.399E-02
   1 F= -.48448075E+03 E0= -.48448075E+03  d E =-.221459E-14  mag=     0.0000
  in kB      35.25160    34.96734    35.64304    -0.14280    -0.14839    -0.18436
  largest force 88.3 meV/Å
point 10
DAV:  13    -0.484481973231E+03   -0.20186E-05   -0.29345E-06  5040   0.317E-02
   1 F= -.48448197E+03 E0= -.48448197E+03  d E =-.139224E-12  mag=    -0.0000
  in kB      34.38830    35.48080    35.81258    -0.03618     0.05618     0.19837
  largest force 248.8 meV/Å
point 11
DAV:  12    -0.484495856530E+03    0.32949E-06   -0.95026E-06  6200   0.493E-02
   1 F= -.48449586E+03 E0= -.48449586E+03  d E =-.125855E-13  mag=    -0.0000
  in kB      35.21101    35.46393    34.95956     0.01543     0.11829    -0.11175
  largest force 63.5 meV/Å
point 12
DAV:  10    -0.484493922306E+03   -0.97636E-07   -0.93143E-06  7272   0.361E-02
   1 F= -.48449392E+03 E0= -.48449392E+03  d E =-.580086E-12  mag=     0.0000
  in kB      35.14228    35.43555    35.33651    -0.00832    -0.08156    -0.09006
  largest force 110.0 meV/Å
point 13
DAV:  11    -0.484487531912E+03    0.48204E-06   -0.35397E-06  4992   0.551E-02
   1 F= -.48448753E+03 E0= -.48448753E+03  d E =-.198137E-90  mag=    -0.0000
  in kB      34.16226    34.91343    35.44891    -0.01420     0.04073     0.16911
  largest force 357.1 meV/Å
point 14
DAV:  11    -0.484494749794E+03   -0.89622E-06   -0.35015E-06  4864   0.494E-02
   1 F= -.48449475E+03 E0= -.48449475E+03  d E =-.334306E-92  mag=     0.0000
  in kB      35.43058    35.43592    35.35515    -0.08593     0.02592    -0.15039
  largest force 22.3 meV/Å
point 15
DAV:  10    -0.484498796583E+03   -0.10758E-05   -0.44196E-06  5344   0.356E-02
   1 F= -.48449880E+03 E0= -.48449880E+03  d E =-.380661E-92  mag=     0.0000
  in kB      34.91701    35.15214    35.42655     0.01143     0.02792     0.19372
  largest force 100.8 meV/Å
point 16
DAV:   9    -0.484499180001E+03    0.14433E-05   -0.73816E-06  5680   0.279E-02
   1 F= -.48449918E+03 E0= -.48449918E+03  d E =-.824332E-92  mag=     0.0000
  in kB      35.00825    35.16482    35.19363     0.01008    -0.00104     0.00658
  largest force 36.1 meV/Å
point 17
DAV:  10    -0.484495865873E+03   -0.14222E-06   -0.64231E-06  6328   0.295E-02
   1 F= -.48449587E+03 E0= -.48449587E+03  d E =-.736895E-90  mag=     0.0000
  in kB      35.23265    35.22199    35.18956    -0.02191    -0.01945    -0.12486
  largest force 10.5 meV/Å
```

The last point's cell, positions and forces are:

```
  volume of cell :      532.74
      direct lattice vectors                 reciprocal lattice vectors
     4.607733258 -0.000048786 -0.059565412     0.216961600 -0.000007557 -0.005016657
     0.000281809  6.391847677  0.002559665    -0.000354961  0.156460348 -0.027586425
     0.418265683  3.189522437 18.084450110     0.000714665 -0.000022170  0.055283505

 POSITION                                       TOTAL-FORCE (eV/Angst)
 -----------------------------------------------------------------------------------
      1.98570      2.31672      7.69704         0.002806     -0.004660     -0.003385
      0.92374      2.31758      7.97229        -0.004336     -0.002698      0.004631
      1.96096      4.95914      6.73837         0.002731      0.001261     -0.001861
      1.96063      6.05585      6.73993        -0.000414      0.010529     -0.000388
      1.71290      2.32028      1.26693         0.001827      0.000148      0.001805
      3.93839      0.72169      0.57936        -0.000120      0.000442     -0.000302
      2.40471      3.90284     16.97195         0.000107     -0.000194      0.001188
      2.07950      5.51193     14.69449         0.000624      0.000024     -0.000448
      2.24187      3.98560     12.33308         0.001382      0.000391     -0.001213
      4.38593      3.92808     13.78255        -0.000559     -0.000377     -0.001586
      2.61173      6.70388      9.52021         0.005136     -0.001916     -0.005177
      2.24208      7.04019     12.33423         0.001158     -0.000383     -0.000974
      4.41787      1.09245      5.54132        -0.001481      0.002458      0.004285
      2.16788      6.75258      3.61112         0.004120     -0.003031      0.000669
      3.93856      3.91942      0.58065        -0.000317     -0.000024     -0.000485
      4.48864      2.31937      3.02081        -0.001834      0.000620      0.002480
      2.40491      7.11898     16.97317        -0.000094     -0.000176      0.001167
      4.70009      5.51125     16.23107         0.000223     -0.000295     -0.000244
      4.69298      8.70721     16.23562         0.000344     -0.000398     -0.000368
      2.07173      8.70785     14.58714         0.000407      0.000179     -0.000381
      4.50362      5.51257      8.55422        -0.001402      0.001020     -0.001248
      4.38602      7.09647     13.78388        -0.000580      0.000001     -0.001605
      2.61088      4.32333      9.52039         0.006288      0.001732     -0.005687
      4.29165      5.51350     10.93654        -0.000844     -0.000193     -0.004445
      4.41760      3.54434      5.54195         0.000057      0.001383      0.003754
      2.16817      4.27738      3.60985         0.002986      0.003312      0.000558
      1.55328      5.51611      1.24296        -0.000284      0.000478      0.001277
      4.18805      5.51551      2.92767        -0.001151     -0.000514      0.002300
      4.34338      2.31737     10.70986         0.000399     -0.000321      0.000649
      3.71400      2.31844      5.25065         0.006888     -0.005588     -0.001840
      3.45815      5.51331      9.52053        -0.001551      0.000210      0.003748
      2.94457      5.51486      4.02277        -0.003946      0.002315     -0.003039
      1.13959      6.99753     10.79867        -0.004318     -0.000066      0.005828
      1.13832      4.02984     10.79807        -0.002233     -0.006661      0.004818
      3.40011      5.51051     17.78181        -0.001945      0.000247     -0.001745
      1.06941      3.90174     15.43708        -0.002008      0.000284     -0.000422
      3.29572      5.51256     13.09846        -0.002283     -0.000201      0.001672
      0.70651      0.76417      2.14607        -0.000242      0.000932     -0.001411
      3.38248      8.70640     17.82070        -0.001270      0.000386     -0.001906
      1.06948      7.12153     15.43839        -0.001629     -0.000208     -0.000035
      3.31251      2.31671     12.94375        -0.003300     -0.000033      0.001324
      0.70648      3.87557      2.14748         0.000658     -0.000413     -0.001957
 -----------------------------------------------------------------------------------
    total drift:                               -0.020113     -0.004718      0.023562
```

The levels, in eV, are:

```
on the mesh  k = 0.5000 0.3333 0.0000  spin 2  highest filled 4.1181  lowest empty 7.0456
on the mesh  k = 0.0000 0.0000 0.0000  spin 1  highest filled 3.7291  lowest empty 5.5567
at an edge   k = 0.4000 0.5000 0.0000  spin 1  highest filled 4.1671  lowest empty 7.0642
at an edge   k = 0.0000 0.0000 0.0000  spin 1  highest filled 3.7292  lowest empty 5.5565
at an edge   k = 0.4000 0.5000 0.0000  spin 2  highest filled 4.1677  lowest empty 7.0654
at an edge   k = 0.0000 0.0000 0.0000  spin 2  highest filled 3.7296  lowest empty 5.5566
```

The gap is 5.5565 − 4.1677 = 1.3888 eV.

At a target of 7.00 GPa the points were:

```
point 1
DAV:  40    -0.483843433033E+03   -0.39770E-06   -0.27268E-06  4360   0.179E-02
   1 F= -.48384343E+03 E0= -.48384343E+03  d E =-.755155E-14  mag=    -0.0000
  in kB      56.07677    56.06093    55.58898    -0.06336     0.06271    -1.22243
  largest force 867.8 meV/Å
point 2
DAV:  18    -0.483921794693E+03   -0.59333E-06   -0.33550E-06  4616   0.225E-02
   1 F= -.48392179E+03 E0= -.48392179E+03  d E =-.155913E-54  mag=     0.0000
  in kB      65.01411    63.40534    63.34346    -0.05407    -0.11941    -0.42879
  largest force 379.7 meV/Å
point 3
DAV:  14    -0.483909063714E+03   -0.19572E-07   -0.44369E-06  5112   0.434E-02
   1 F= -.48390906E+03 E0= -.48390906E+03  d E =-.126482E-37  mag=     0.0000
  in kB      59.89549    66.84651    65.45117    -0.07285    -0.08304    -0.20681
  largest force 2323.0 meV/Å
point 4
DAV:  15    -0.483903214493E+03    0.80349E-06   -0.32215E-06  4824   0.497E-02
   1 F= -.48390321E+03 E0= -.48390321E+03  d E =-.397954E-27  mag=    -0.0000
  in kB      67.11525    68.92429    66.21634    -0.10970    -0.02560    -1.25987
  largest force 324.1 meV/Å
point 5
DAV:  14    -0.483907398635E+03   -0.37599E-06   -0.10957E-05  6192   0.463E-02
   1 F= -.48390740E+03 E0= -.48390740E+03  d E =-.213881E-18  mag=     0.0000
  in kB      64.18417    67.32667    65.22021    -0.09882     0.06204    -1.19845
  largest force 624.1 meV/Å
point 6
DAV:  19    -0.483904794060E+03   -0.15903E-05   -0.10644E-05  4672   0.395E-02
   1 F= -.48390479E+03 E0= -.48390479E+03  d E =-.381886E-26  mag=    -0.0000
  in kB      58.88026    63.64903    63.14666     0.06919     0.01921    -0.16936
  largest force 1414.4 meV/Å
point 7
DAV:  15    -0.483872319978E+03   -0.49818E-06   -0.10030E-05  6040   0.433E-02
   1 F= -.48387232E+03 E0= -.48387232E+03  d E =-.509880E-22  mag=    -0.0000
  in kB      62.38889    63.59294    64.01459     0.10468     0.03400    -0.68364
  largest force 423.0 meV/Å
point 8
DAV:  19    -0.483796667367E+03   -0.11499E-05   -0.20243E-06  4360   0.318E-02
   1 F= -.48379667E+03 E0= -.48379667E+03  d E =-.230661E-17  mag=    -0.0000
  in kB      62.69266    65.18328    65.27271    -0.07976     0.20792    -0.17334
  largest force 759.3 meV/Å
point 9
DAV:  15    -0.483817978166E+03   -0.11205E-05   -0.34457E-06  4400   0.371E-02
   1 F= -.48381798E+03 E0= -.48381798E+03  d E =-.853353E-14  mag=    -0.0000
  in kB      63.90204    62.56359    63.96510     0.14084    -0.21919     0.50301
  largest force 158.7 meV/Å
point 10
DAV:  14    -0.483842772474E+03   -0.57585E-06   -0.43920E-06  4888   0.313E-02
   1 F= -.48384277E+03 E0= -.48384277E+03  d E =-.559098E-19  mag=    -0.0000
  in kB      63.61100    64.17955    64.80191    -0.06865     0.17871     0.03186
  largest force 223.3 meV/Å
point 11
DAV:  10    -0.483837638597E+03    0.72550E-06   -0.81527E-06  6128   0.533E-02
   1 F= -.48383764E+03 E0= -.48383764E+03  d E =-.118104E-18  mag=    -0.0000
  in kB      63.69767    64.61862    64.94972     0.01916     0.02749     0.19445
  largest force 341.1 meV/Å
point 12
DAV:  11    -0.483824216073E+03    0.41534E-06   -0.50421E-06  5168   0.443E-02
   1 F= -.48382422E+03 E0= -.48382422E+03  d E =-.103822E-17  mag=    -0.0000
  in kB      64.90529    64.43700    65.00635    -0.05317    -0.00020    -0.16452
  largest force 84.2 meV/Å
point 13
DAV:  10    -0.483811599365E+03    0.65484E-09   -0.16551E-05  6600   0.619E-02
   1 F= -.48381160E+03 E0= -.48381160E+03  d E =-.562351E-17  mag=    -0.0000
  in kB      63.46486    64.51018    64.86705     0.04168     0.00612     0.41170
  largest force 420.4 meV/Å
point 14
DAV:  12    -0.483831466087E+03    0.15437E-05   -0.26584E-06  4416   0.671E-02
   1 F= -.48383147E+03 E0= -.48383147E+03  d E =-.252543E-18  mag=     0.0000
  in kB      64.92571    65.15185    65.07879     0.03540     0.05955     0.10654
  largest force 34.1 meV/Å
point 15
DAV:  12    -0.483870149577E+03   -0.28576E-06   -0.14988E-05  6048   0.615E-02
   1 F= -.48387015E+03 E0= -.48387015E+03  d E =-.146252E-20  mag=    -0.0000
  in kB      65.36108    65.41689    65.58938    -0.02283    -0.00491    -0.19448
  largest force 86.7 meV/Å
point 16
DAV:  11    -0.483848406739E+03    0.94515E-06   -0.17128E-06  4624   0.507E-02
   1 F= -.48384841E+03 E0= -.48384841E+03  d E =-.608435E-19  mag=    -0.0000
  in kB      64.81603    64.74230    65.06598    -0.04257     0.02295     0.08707
  largest force 24.9 meV/Å
point 17
DAV:  10    -0.483838239823E+03   -0.19398E-05   -0.20764E-05  6824   0.404E-02
   1 F= -.48383824E+03 E0= -.48383824E+03  d E =-.351939E-19  mag=    -0.0000
  in kB      64.94330    65.13692    65.27499    -0.03606    -0.03448    -0.07054
  largest force 46.8 meV/Å
point 18
DAV:   9    -0.483835889201E+03    0.65115E-06   -0.29871E-06  4832   0.426E-02
   1 F= -.48383589E+03 E0= -.48383589E+03  d E =-.965923E-19  mag=    -0.0000
  in kB      65.04831    65.11149    65.14135    -0.02840     0.06652     0.05596
  largest force 31.4 meV/Å
point 19
DAV:   8    -0.483838851986E+03    0.19441E-05   -0.50468E-06  5488   0.340E-02
   1 F= -.48383885E+03 E0= -.48383885E+03  d E =-.103424E-18  mag=    -0.0000
  in kB      64.97235    65.07189    65.11700     0.02629    -0.02186    -0.07314
  largest force 6.7 meV/Å
```

The last point's cell, positions and forces are:

```
  volume of cell :      513.26
      direct lattice vectors                 reciprocal lattice vectors
     4.567551388 -0.000358269 -0.079271261     0.218864498  0.000008977 -0.004101889
    -0.000201691  6.367564468  0.003174386    -0.000478775  0.157060008 -0.028296476
     0.330533830  3.179677098 17.643252349     0.000983446 -0.000028218  0.056665554

 POSITION                                       TOTAL-FORCE (eV/Angst)
 -----------------------------------------------------------------------------------
      2.00731      2.30989      7.44899        -0.001983      0.004917     -0.004158
      0.94799      2.31006      7.73275        -0.003330      0.001573      0.004408
      1.83154      4.94485      6.54028        -0.000492      0.000503     -0.000036
      1.83461      6.04163      6.54084        -0.002715      0.001631     -0.000216
      1.74965      2.31020      1.32567         0.001289      0.000544      0.000148
      3.94771      0.71952      0.59372         0.000333     -0.000070      0.000354
      2.30156      3.89049     16.58741        -0.000963     -0.000133      0.000476
      2.00720      5.49262     14.31525        -0.000151     -0.001181      0.000802
      2.12048      3.96999     11.96249        -0.000489     -0.001196      0.000080
      4.28245      3.91277     13.37078         0.000586     -0.001165      0.001331
      2.49562      6.68324      9.16834        -0.002752     -0.000526      0.000897
      2.12026      7.01761     11.96352        -0.001321     -0.001665     -0.000309
      4.33308      1.08513      5.47614         0.000024      0.001063     -0.002335
      2.18169      6.72580      3.63711         0.000635      0.000952      0.000621
      3.94762      3.90133      0.59525         0.000336     -0.000120      0.000400
      4.45746      2.30895      3.02533         0.000765      0.000444     -0.001449
      2.30143      7.09154     16.58909        -0.000856      0.000042      0.000463
      4.57719      5.49130     15.80774        -0.000482     -0.000660      0.000387
      4.56971      8.67517     15.81426        -0.000428     -0.000711      0.000118
      1.99806      8.67630     14.20967        -0.000470     -0.000508      0.001020
      4.39045      5.49264      8.21915         0.000003      0.002217     -0.001538
      4.28217      7.07330     13.37256         0.001014     -0.001777      0.001304
      2.49349      4.30754      9.17011         0.001131     -0.003799     -0.004692
      4.16222      5.49580     10.59053         0.000189     -0.001520     -0.000109
      4.33110      3.53140      5.47728         0.001817      0.000496     -0.002522
      2.18151      4.25950      3.63607         0.001023      0.001464      0.001238
      1.58243      5.49399      1.28144         0.001608      0.000540      0.000350
      4.18169      5.49283      2.92538         0.001605      0.000234     -0.001251
      4.18453      2.31122     10.30800        -0.000239     -0.002013      0.001262
      3.64022      2.30787      5.14280         0.005435     -0.000702      0.003006
      3.33681      5.49463      9.17480        -0.000707      0.000666     -0.002349
      2.97112      5.49243      4.04112        -0.000677     -0.000463      0.002106
      1.02679      6.98563     10.43210        -0.000793      0.001995     -0.001106
      1.02400      4.00726     10.43324         0.000159     -0.001077     -0.003908
      3.30909      5.49056     17.37332         0.000274      0.000099      0.001536
      0.99038      3.88856     15.04380        -0.000194      0.000036     -0.000752
      3.19021      5.49348     12.70270        -0.001593     -0.000040     -0.001501
      0.73834      0.75864      2.18214         0.001663     -0.000148      0.003635
      3.29496      8.67435     17.41159         0.000599      0.000167      0.001447
      0.99019      7.09571     15.04554        -0.000185      0.000159     -0.000859
      3.20318      2.30967     12.54975        -0.001284     -0.000326     -0.001556
      0.73816      3.86092      2.18367         0.001614      0.000056      0.003256
 -----------------------------------------------------------------------------------
    total drift:                                0.009575      0.001722     -0.007659
```

The levels, in eV, are:

```
on the mesh  k = 0.5000 0.3333 0.0000  spin 2  highest filled 4.5524  lowest empty 7.4773
on the mesh  k = 0.0000 0.0000 0.0000  spin 1  highest filled 4.1593  lowest empty 6.1205
at an edge   k = 0.4000 0.5000 0.0000  spin 1  highest filled 4.6036  lowest empty 7.4909
at an edge   k = 0.0000 0.0000 0.0000  spin 1  highest filled 4.1592  lowest empty 6.1208
at an edge   k = 0.4000 0.5000 0.0000  spin 2  highest filled 4.6045  lowest empty 7.4951
at an edge   k = 0.0000 0.0000 0.0000  spin 2  highest filled 4.1595  lowest empty 6.1212
```

The gap is 6.1205 − 4.6045 = 1.5160 eV.

Together, the points are:

| pressure (GPa) | volume (Å³/atom) | energy (meV/atom) | a, b, c (Å) | space group | gap (eV) | cell's moment (μB) | largest atom's moment (μB) | Co–O (Å) | S–O (Å) | Sn–O (Å) |
| --- | --- | --- | --- | --- | --- | --- | --- | --- | --- | --- |
| 0.000 | 14.050 | 0.00 | 4.6789, 6.4195, 19.9165 | P1 | 1.141 | 0.00 | 2.45 | 1.9980 | 1.5103 | 2.0681 |
| 1.502 | 13.323 | 3.06 | 4.6483, 6.4058, 19.0829 | P1 | 1.248 | 0.00 | 2.44 | 1.9921 | 1.5097 | 2.0629 |
| 3.996 | 12.684 | 12.88 | 4.6081, 6.3918, 18.3680 | P1 | 1.389 | 0.00 | 2.43 | 1.9834 | 1.5075 | 2.0557 |
| 6.997 | 12.220 | 28.52 | 4.5682, 6.3676, 17.9289 | P1 | 1.516 | 0.00 | 2.42 | 1.9739 | 1.5052 | 2.0471 |

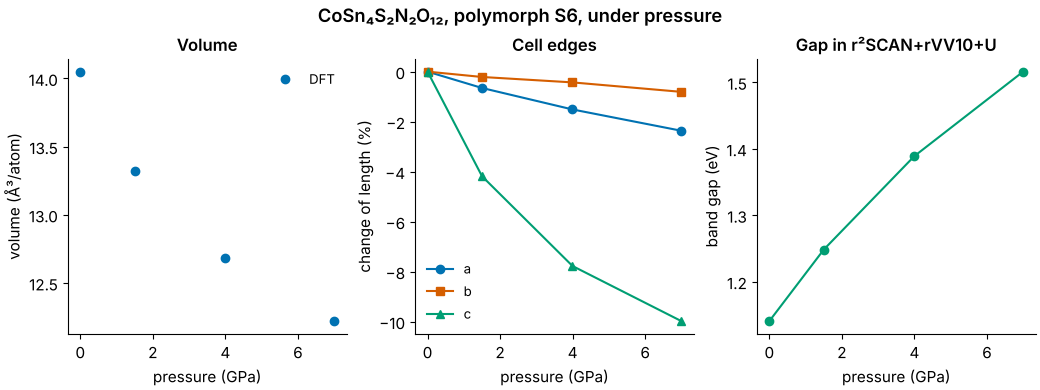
The volume of polymorph S6 against pressure (left), and the change in its cell's edges (middle) and its gap in DFT (right). That is the conventional P1 cell of these runs, whose a, b and c at rest are 4.68, 6.42 and 19.92 Å. At 7.00 GPa the volume is 13.0% smaller than at rest.

### As a strained film

The (0 0 1) planes are the lattice's most widely spaced, with the normal (0.00, 0.00, 1.00), and are the one orientation tried for a film. That plane is stretched or squeezed equally in all directions, as a substrate would hold it, with a positive misfit for a stretch, while the atoms, the thickness and the tilt of the cell's third axis relax. The cell is bulk crystal, with no surface or interface.

At a misfit of -2.0% the points were:

```
point 1
DAV:  35    -0.484380151840E+03    0.80177E-06   -0.43311E-06  4752   0.361E-02
   1 F= -.48438015E+03 E0= -.48438015E+03  d E =-.410230E-12  mag=     0.0000
  in kB      68.15437   110.38344    40.87117     0.04413     0.18549     4.48067
  largest force 3744.4 meV/Å
point 2
DAV:  16    -0.484766531513E+03    0.33776E-06   -0.29285E-06  4856   0.298E-02
   1 F= -.48476653E+03 E0= -.48476653E+03  d E =-.142241E-90  mag=    -0.0000
  in kB      29.56208    53.98933     9.88414     0.00499     0.05572     0.51497
  largest force 547.2 meV/Å
point 3
DAV:  23    -0.484764216848E+03   -0.90016E-06   -0.81030E-06  4760   0.462E-02
   1 F= -.48476422E+03 E0= -.48476422E+03  d E =-.693339E-39  mag=     0.0000
  in kB      11.11553    36.51541    -4.50117    -0.00620    -0.00528     0.02975
  largest force 178.1 meV/Å
point 4
DAV:  22    -0.484788507694E+03   -0.14760E-05   -0.16864E-05  5104   0.898E-02
   1 F= -.48478851E+03 E0= -.48478851E+03  d E =-.140499E-74  mag=    -0.0000
  in kB      23.33715    46.19492     3.60904    -0.01204     0.03948    -0.23278
  largest force 68.8 meV/Å
point 5
DAV:  23    -0.484809751639E+03   -0.59709E-06   -0.14059E-05  5664   0.344E-02
   1 F= -.48480975E+03 E0= -.48480975E+03  d E =-.762852E-48  mag=    -0.0000
  in kB      15.97614    39.53032    -3.54889    -0.00147     0.02793    -0.35992
  largest force 157.0 meV/Å
point 6
DAV:  22    -0.484814597820E+03    0.97760E-07   -0.72793E-06  4856   0.356E-02
   1 F= -.48481460E+03 E0= -.48481460E+03  d E =-.694825E-43  mag=    -0.0000
  in kB      12.31208    37.06606    -5.81673    -0.06585     0.06642    -0.04960
  largest force 82.4 meV/Å
point 7
DAV:  20    -0.484816658934E+03   -0.10082E-05   -0.49606E-06  4064   0.447E-02
   1 F= -.48481666E+03 E0= -.48481666E+03  d E =-.551155E-37  mag=     0.0000
  in kB      11.89251    37.09677    -5.56931    -0.03039     0.04110     0.08447
  largest force 166.9 meV/Å
point 8
DAV:  13    -0.484817908525E+03    0.13026E-05   -0.15001E-05  6280   0.130E-01
   1 F= -.48481791E+03 E0= -.48481791E+03  d E =-.769701E-34  mag=    -0.0000
  in kB      13.01009    37.97025    -3.96653     0.00615     0.03067     0.00329
  largest force 40.3 meV/Å
point 9
DAV:  16    -0.484810128728E+03    0.14001E-05   -0.10409E-05  6272   0.399E-02
   1 F= -.48481013E+03 E0= -.48481013E+03  d E =-.119365E-35  mag=    -0.0000
  in kB      15.59610    39.47327    -1.26774     0.01431     0.02948     0.06471
  largest force 282.5 meV/Å
point 10
DAV:  15    -0.484817631174E+03   -0.10685E-05   -0.30158E-06  4600   0.404E-02
   1 F= -.48481763E+03 E0= -.48481763E+03  d E =-.206429E-33  mag=     0.0000
  in kB      13.65276    38.33284    -3.63479    -0.01021     0.03601    -0.09613
  largest force 64.4 meV/Å
point 11
DAV:   9    -0.484818105040E+03    0.26455E-06   -0.13551E-05  6376   0.105E-01
   1 F= -.48481811E+03 E0= -.48481811E+03  d E =-.102687E-32  mag=    -0.0000
  in kB      13.21709    37.96300    -4.11702    -0.01553     0.03434    -0.02975
  largest force 56.1 meV/Å
point 12
DAV:   9    -0.484818506104E+03   -0.17383E-05   -0.12682E-05  6888   0.477E-02
   1 F= -.48481851E+03 E0= -.48481851E+03  d E =-.800320E-32  mag=     0.0000
  in kB      12.61513    37.57527    -4.55224    -0.03340     0.05347    -0.07065
  largest force 55.7 meV/Å
point 13
DAV:   9    -0.484818664545E+03   -0.15424E-05   -0.19152E-05  6912   0.552E-02
   1 F= -.48481866E+03 E0= -.48481866E+03  d E =-.392190E-31  mag=    -0.0000
  in kB      12.74795    37.78287    -4.45989    -0.00481     0.03741    -0.07109
  largest force 52.7 meV/Å
point 14
DAV:   9    -0.484818641316E+03   -0.43523E-06   -0.11219E-05  6832   0.533E-02
   1 F= -.48481864E+03 E0= -.48481864E+03  d E =-.697126E-31  mag=     0.0000
  in kB      12.79659    37.70709    -4.30191    -0.04842     0.06809    -0.11681
  largest force 66.9 meV/Å
point 15
DAV:   8    -0.484818903382E+03    0.84436E-06   -0.78692E-06  5440   0.527E-02
   1 F= -.48481890E+03 E0= -.48481890E+03  d E =-.959318E-31  mag=    -0.0000
  in kB      12.57478    37.51759    -4.58719    -0.03257     0.06054    -0.11379
  largest force 36.9 meV/Å
point 16
DAV:   7    -0.484819130647E+03    0.78267E-07   -0.37575E-06  5256   0.291E-02
   1 F= -.48481913E+03 E0= -.48481913E+03  d E =-.671093E-31  mag=     0.0000
  in kB      12.74283    37.61613    -4.20848    -0.03205     0.03386    -0.06665
  largest force 40.1 meV/Å
point 17
DAV:   7    -0.484819336633E+03    0.17401E-05   -0.25564E-06  4832   0.298E-02
   1 F= -.48481934E+03 E0= -.48481934E+03  d E =-.909984E-31  mag=     0.0000
  in kB      12.58012    37.51485    -4.29527    -0.04781     0.04326    -0.09376
  largest force 62.6 meV/Å
point 18
DAV:   7    -0.484819463589E+03    0.17084E-05   -0.20187E-05  7632   0.588E-02
   1 F= -.48481946E+03 E0= -.48481946E+03  d E =-.148751E-30  mag=    -0.0000
  in kB      12.56296    37.61514    -4.34385    -0.02799     0.05200    -0.06109
  largest force 57.6 meV/Å
point 19
DAV:  10    -0.484819443244E+03   -0.16824E-05   -0.75158E-06  5976   0.320E-02
   1 F= -.48481944E+03 E0= -.48481944E+03  d E =-.203594E-29  mag=    -0.0000
  in kB      12.47206    37.80649    -4.28039    -0.03004     0.03930    -0.22664
  largest force 151.1 meV/Å
point 20
DAV:  10    -0.484819683406E+03   -0.56621E-06   -0.29421E-06  4400   0.323E-02
   1 F= -.48481968E+03 E0= -.48481968E+03  d E =-.193237E-29  mag=     0.0000
  in kB      12.68358    37.52428    -4.09711    -0.03618     0.05646     0.08225
  largest force 65.0 meV/Å
point 21
DAV:   8    -0.484819634791E+03    0.18052E-05   -0.38079E-06  5112   0.409E-02
   1 F= -.48481963E+03 E0= -.48481963E+03  d E =-.111415E-29  mag=     0.0000
  in kB      12.60250    37.35920    -4.34054    -0.01061     0.03713     0.07548
  largest force 78.5 meV/Å
point 22
DAV:   9    -0.484819739934E+03    0.34584E-06   -0.58388E-06  5096   0.290E-02
   1 F= -.48481974E+03 E0= -.48481974E+03  d E =-.185603E-29  mag=    -0.0000
  in kB      12.46453    37.35817    -4.33276    -0.01729     0.03697    -0.02942
  largest force 31.2 meV/Å
point 23
DAV:   7    -0.484819478917E+03   -0.34508E-06   -0.83552E-06  6072   0.417E-02
   1 F= -.48481948E+03 E0= -.48481948E+03  d E =-.930012E-30  mag=    -0.0000
  in kB      12.03451    37.13416    -4.84266     0.00018     0.00693    -0.19825
  largest force 158.1 meV/Å
point 24
DAV:   6    -0.484819658274E+03   -0.16438E-05   -0.10175E-05  6240   0.585E-02
   1 F= -.48481966E+03 E0= -.48481966E+03  d E =-.262613E-29  mag=    -0.0000
  in kB      12.52712    37.44018    -4.36227    -0.01446     0.02762     0.01517
  largest force 24.8 meV/Å
point 25
DAV:   7    -0.484819688945E+03    0.92223E-07   -0.11098E-05  6176   0.350E-02
   1 F= -.48481969E+03 E0= -.48481969E+03  d E =-.113187E-28  mag=     0.0000
  in kB      12.25733    37.17356    -4.65448    -0.04413     0.03351     0.08044
  largest force 13.0 meV/Å
```

The last point's cell, positions and forces are:

```
  volume of cell :      580.50
      direct lattice vectors                 reciprocal lattice vectors
     4.585321150  0.000009292  0.001580059     0.218089717 -0.000009597 -0.007210513
     0.000415357  6.291097573  0.004189911     0.000008231  0.158971306 -0.024821589
     0.665543143  3.142397036 20.125884426    -0.000017124 -0.000033095  0.049692991

 POSITION                                       TOTAL-FORCE (eV/Angst)
 -----------------------------------------------------------------------------------
      0.90094      2.28911      9.38306         0.009184     -0.000071      0.009012
      4.64633      2.28425      8.67910        -0.009801      0.000250     -0.008492
      2.33632      4.87957      7.63653        -0.000725      0.003956     -0.000382
      2.33577      5.97703      7.64132        -0.000375     -0.005045     -0.000773
      1.63606      2.28160      1.15812        -0.000617      0.000138      0.001588
      3.87074      0.70484      0.49157        -0.000536     -0.000194     -0.000194
      2.59668      3.84154     18.85185        -0.001176      0.000419      0.002129
      2.29935      5.42735     16.50516        -0.001912      0.000033      0.003026
      2.55210      3.94332     14.01237        -0.001547      0.000336     -0.000085
      4.61787      3.86700     15.62890        -0.001738     -0.000031      0.001614
      2.97325      6.63024     11.02311         0.001144     -0.000826     -0.000737
      2.55256      6.91483     14.01352         0.000037      0.000068      0.002383
      4.60324      1.04837      5.72452         0.003713     -0.001801      0.002695
      2.05867      6.66475      3.59535         0.001873     -0.000181     -0.000384
      3.87074      3.85951      0.49373        -0.000270      0.000124     -0.000392
      4.37721      2.28082      3.01712         0.000316     -0.000935     -0.001049
      2.59686      7.01008     18.85407        -0.001483     -0.000211      0.001582
      4.88521      5.42629     18.13261        -0.000195      0.000110     -0.001055
      4.87873      8.57183     18.14246         0.000395     -0.000085     -0.000557
      2.29858      8.57286     16.37252        -0.001853      0.000237      0.001275
      4.77696      5.43008      9.91251        -0.006016      0.001032      0.006959
      4.61809      6.98873     15.63090        -0.002216      0.000430      0.000970
      2.97185      4.23377     11.02431         0.003851      0.002771     -0.003095
      4.69134      5.43177     12.33533         0.002343     -0.000247     -0.006403
      4.60376      3.50903      5.72717         0.004029      0.001962      0.000145
      2.05821      4.18675      3.59386         0.002645      0.000810     -0.001167
      1.49848      5.42742      1.17187        -0.000635     -0.000616      0.000309
      4.08534      5.42602      2.94276        -0.000128      0.000032      0.001242
      4.69115      2.28530     12.50185         0.001880     -0.000768      0.001051
      3.87169      2.27904      5.56819        -0.004238      0.000042     -0.001037
      3.82825      5.43150     10.97218         0.004175     -0.002161     -0.002100
      2.80213      5.42532      4.03276        -0.002452      0.000069     -0.001713
      1.55717      6.89356     12.36342        -0.001228      0.000780     -0.002267
      1.55534      3.96948     12.36296         0.001526     -0.001498     -0.008493
      3.58400      5.42517     19.71073         0.001027      0.000366     -0.000460
      1.28909      3.83688     17.27250         0.000000      0.000628     -0.001179
      3.52345      5.42846     14.92409        -0.000831      0.001216      0.003064
      0.61454      0.75078      2.06840         0.000690      0.001125     -0.001869
      3.55901      8.57077     19.75246         0.000968     -0.000424      0.002212
      1.28928      7.01677     17.27458        -0.000188     -0.001018      0.000935
      3.58384      8.57416     14.71466        -0.000760     -0.000933      0.000544
      0.61495      3.81156      2.06995         0.001122      0.000114      0.001148
 -----------------------------------------------------------------------------------
    total drift:                               -0.001173      0.001998     -0.001197
```

The levels, in eV, are:

```
on the mesh  k = 0.5000 0.3333 0.0000  spin 2  highest filled 3.2852  lowest empty 6.1512
on the mesh  k = 0.0000 0.0000 0.0000  spin 1  highest filled 2.9682  lowest empty 4.4420
at an edge   k = 0.4000 0.5000 0.0000  spin 1  highest filled 3.3308  lowest empty 6.1899
at an edge   k = 0.0000 0.0000 0.0000  spin 1  highest filled 2.9682  lowest empty 4.4418
at an edge   k = 0.4000 0.5000 0.0000  spin 2  highest filled 3.3321  lowest empty 6.1912
at an edge   k = 0.0000 0.0000 0.0000  spin 2  highest filled 2.9679  lowest empty 4.4421
```

The gap is 4.4418 − 3.3321 = 1.1097 eV.

At a misfit of +2.0% the points were:

```
point 1
DAV:  66    -0.484446604707E+03   -0.13615E-05   -0.50055E-06  4104   0.421E-02
   1 F= -.48444660E+03 E0= -.48444660E+03  d E =-.117807E-17  mag=    -0.0000
  in kB     -64.62205   -95.48435   -40.28076    -0.07365    -0.11825    -3.63363
  largest force 3173.0 meV/Å
point 2
DAV:  18    -0.484776752611E+03   -0.87958E-06   -0.26640E-06  4488   0.262E-02
   1 F= -.48477675E+03 E0= -.48477675E+03  d E =-.880143E-26  mag=    -0.0000
  in kB     -34.13837   -50.77706   -15.94794    -0.00389    -0.01676    -0.21639
  largest force 265.5 meV/Å
point 3
DAV:  25    -0.484801759419E+03   -0.20049E-05   -0.86317E-06  5024   0.444E-02
   1 F= -.48480176E+03 E0= -.48480176E+03  d E =-.989424E-18  mag=    -0.0000
  in kB     -27.33428   -44.12602    -3.86234     0.06778     0.05147    -2.09712
  largest force 1370.6 meV/Å
point 4
DAV:  11    -0.484792282146E+03    0.19414E-05   -0.53331E-06  5896   0.438E-02
   1 F= -.48479228E+03 E0= -.48479228E+03  d E =-.533785E-24  mag=     0.0000
  in kB     -19.76313   -40.08595     3.94404     0.01204    -0.04866    -0.22332
  largest force 343.9 meV/Å
point 5
DAV:  24    -0.484804470125E+03   -0.13639E-05   -0.97267E-06  4792   0.249E-02
   1 F= -.48480447E+03 E0= -.48480447E+03  d E =-.442653E-22  mag=    -0.0000
  in kB     -24.01930   -44.41421    -4.10293     0.20744     0.02578     1.30973
  largest force 799.4 meV/Å
point 6
DAV:  11    -0.484770744289E+03    0.19561E-06   -0.95194E-06  6248   0.481E-02
   1 F= -.48477074E+03 E0= -.48477074E+03  d E =-.973332E-26  mag=     0.0000
  in kB     -32.49584   -45.46694    -9.31215    -1.47436    -1.07570    -4.18638
  largest force 3170.8 meV/Å
point 7
DAV:  11    -0.484809235848E+03   -0.16630E-05   -0.67013E-06  6776   0.299E-02
   1 F= -.48480924E+03 E0= -.48480924E+03  d E =-.153753E-23  mag=    -0.0000
  in kB     -25.41963   -44.43798    -5.20093     0.01229     0.04545    -0.20227
  largest force 105.1 meV/Å
point 8
DAV:  17    -0.484810839030E+03   -0.11274E-05   -0.87047E-06  4872   0.346E-02
   1 F= -.48481084E+03 E0= -.48481084E+03  d E =-.275071E-23  mag=    -0.0000
  in kB     -24.41794   -43.66696    -3.91225     0.03330    -0.00997    -0.11643
  largest force 29.5 meV/Å
point 9
DAV:  13    -0.484810116452E+03    0.22117E-06   -0.12330E-05  6256   0.784E-02
   1 F= -.48481012E+03 E0= -.48481012E+03  d E =-.134282E-20  mag=    -0.0000
  in kB     -24.80917   -43.18716    -4.06085     0.03652    -0.06312    -0.08026
  largest force 219.1 meV/Å
point 10
DAV:  14    -0.484811253192E+03    0.91673E-06   -0.56873E-06  5032   0.509E-02
   1 F= -.48481125E+03 E0= -.48481125E+03  d E =-.136526E-23  mag=    -0.0000
  in kB     -24.42160   -43.59262    -4.08674     0.03535    -0.01991    -0.06000
  largest force 18.2 meV/Å
point 11
DAV:   8    -0.484811426141E+03    0.21452E-06   -0.41190E-06  5384   0.433E-02
   1 F= -.48481143E+03 E0= -.48481143E+03  d E =-.173851E-24  mag=    -0.0000
  in kB     -24.76147   -43.59854    -4.52284     0.02611    -0.03891    -0.08485
  largest force 74.0 meV/Å
point 12
DAV:   8    -0.484811538574E+03   -0.13337E-05   -0.35353E-06  5320   0.401E-02
   1 F= -.48481154E+03 E0= -.48481154E+03  d E =-.129655E-25  mag=    -0.0000
  in kB     -24.87225   -43.42776    -4.42267     0.01273    -0.05600    -0.30794
  largest force 191.8 meV/Å
point 13
DAV:   8    -0.484811673335E+03   -0.14599E-05   -0.30954E-06  4800   0.456E-02
   1 F= -.48481167E+03 E0= -.48481167E+03  d E =-.106193E-24  mag=    -0.0000
  in kB     -24.54494   -43.65855    -4.22769     0.03383    -0.03617    -0.05098
  largest force 22.0 meV/Å
point 14
DAV:   8    -0.484811472744E+03   -0.55826E-06   -0.68275E-06  5824   0.416E-02
   1 F= -.48481147E+03 E0= -.48481147E+03  d E =-.316246E-25  mag=    -0.0000
  in kB     -24.38456   -43.76590    -4.17850     0.04143    -0.02243     0.11771
  largest force 93.8 meV/Å
point 15
DAV:  49    -0.484811671860E+03    0.35979E-06   -0.76409E-06  4848   0.574E-02
   1 F= -.48481167E+03 E0= -.48481167E+03  d E =-.945788E-23  mag=     0.0001
  in kB     -24.62920   -43.74004    -4.32013     0.04072    -0.03137    -0.03882
  largest force 21.0 meV/Å
point 16
DAV:   8    -0.484811499685E+03   -0.40476E-07   -0.15139E-05  6816   0.701E-02
   1 F= -.48481150E+03 E0= -.48481150E+03  d E =-.270086E-29  mag=    -0.0000
  in kB     -24.03034   -43.22622    -3.76564     0.03210    -0.02750    -0.05357
  largest force 15.2 meV/Å
```

The last point's cell, positions and forces are:

```
  volume of cell :      602.19
      direct lattice vectors                 reciprocal lattice vectors
     4.772476456  0.000008968  0.002588133     0.209538937 -0.000003743 -0.007589256
     0.000429221  6.547873673  0.008621184     0.000013831  0.152755609 -0.026032858
     0.698182811  3.284842285 19.275168902    -0.000028142 -0.000068322  0.051892883

 POSITION                                       TOTAL-FORCE (eV/Angst)
 -----------------------------------------------------------------------------------
      1.12465      2.41075      8.88234        -0.000523     -0.005430     -0.009394
      4.95300      2.35262      8.32862         0.002603      0.005290      0.006085
      2.41465      5.10446      7.36152        -0.000016      0.004552     -0.002412
      2.40912      6.20195      7.37508        -0.000241     -0.004401     -0.001281
      1.65101      2.37241      1.02027        -0.000334     -0.000223      0.000871
      3.96625      0.73324      0.47999         0.001293     -0.000506      0.001385
      2.78927      4.00907     17.98403         0.000105     -0.000474      0.000139
      2.36325      5.66351     15.76667         0.001019     -0.001122     -0.003052
      2.68225      4.10540     13.46044        -0.001517      0.000184     -0.005599
      4.78611      4.04914     14.95608         0.000269     -0.000273     -0.004441
      3.05709      6.86551     10.70608         0.000159     -0.000121     -0.003848
      2.68237      7.22758     13.46451        -0.000211      0.001074     -0.004606
      4.71834      1.12762      5.45560         0.003508      0.003889      0.000240
      2.20123      6.88783      3.34917         0.000877     -0.001036      0.002318
      3.96641      4.01340      0.48408         0.001481      0.000287      0.001050
      4.66383      2.37053      2.87369        -0.000728     -0.000122      0.004221
      2.78924      7.31198     17.98867         0.000178      0.000242     -0.000363
      5.16690      5.66131     17.37889        -0.000022     -0.000053     -0.001068
      5.16011      8.93528     17.37704         0.000240     -0.000076     -0.000597
      2.36010      8.93739     15.65958         0.000645      0.000723     -0.003029
      4.93345      5.67221      9.69545         0.001540      0.000293     -0.006039
      4.78635      7.27969     14.96007         0.001328      0.000640     -0.002539
      3.05675      4.47758     10.70349        -0.000689     -0.000305     -0.002616
      4.78540      5.66945     12.09218        -0.000362     -0.001188     -0.003462
      4.72201      3.59101      5.47033         0.003902     -0.004221     -0.000592
      2.20093      4.39804      3.34535         0.000886      0.000677      0.002505
      1.48176      5.64673      1.01192        -0.000964     -0.000177      0.000797
      4.29184      5.64383      2.81433        -0.001146     -0.000272      0.002596
      4.91525      2.39510     11.92330         0.002017      0.000341     -0.002747
      4.01073      2.36191      5.21814        -0.013955      0.000736      0.006041
      3.90888      5.67134     10.68710        -0.000720     -0.000064      0.000906
      2.94040      5.64215      3.80604         0.000553     -0.000214     -0.003976
      1.52168      7.17237     11.95514        -0.003312     -0.000179      0.001934
      1.52121      4.16574     11.95117         0.001463     -0.001434      0.001325
      3.74727      5.65935     18.83444         0.000174      0.000194      0.001575
      1.36749      4.01367     16.50989         0.001208      0.000396      0.006682
      3.70199      5.66538     14.25508        -0.001087      0.000720      0.006688
      0.65613      0.77710      1.92090         0.000368      0.000113     -0.000848
      3.72600      8.93333     18.87596        -0.000411      0.000320      0.003541
      1.36762      7.31120     16.51429         0.001044     -0.000016      0.006462
      3.71623      8.93946     14.10455        -0.001041      0.001410      0.005567
      0.65656      3.96574      1.92436         0.000419     -0.000176     -0.000420
 -----------------------------------------------------------------------------------
    total drift:                                0.004285     -0.006754      0.025222
```

The levels, in eV, are:

```
on the mesh  k = 0.5000 0.3333 0.0000  spin 1  highest filled 2.7451  lowest empty 5.6957
on the mesh  k = 0.0000 0.0000 0.0000  spin 1  highest filled 2.3703  lowest empty 3.9082
at an edge   k = 0.4000 0.5000 0.0000  spin 1  highest filled 2.7840  lowest empty 5.7206
at an edge   k = 0.0000 0.0000 0.0000  spin 1  highest filled 2.3698  lowest empty 3.9074
at an edge   k = 0.4000 0.5000 0.0000  spin 2  highest filled 2.7841  lowest empty 5.7202
at an edge   k = 0.0000 0.0000 0.0000  spin 2  highest filled 2.3700  lowest empty 3.9075
```

The gap is 3.9074 − 2.7841 = 1.1233 eV.

The stress that the unstrained cell keeps does work on any strain, which would favour one sign. So the strain energy is the energy less V₀ σ₀:ε, where ε is the whole strain of the relaxed cell. Together, the points are:

| misfit (%) | energy (meV/atom) | strain energy (meV/atom) | from the elastic tensor (meV/atom) | mean tension in the plane (GPa) | strain along the normal (%) | space group | gap (eV) | cell's moment (μB) | largest atom's moment (μB) |
| --- | --- | --- | --- | --- | --- | --- | --- | --- | --- |
| -2.0 | 5.17 | 5.22 | 5.36 | -2.911 | 2.43 | P1 | 1.110 | 0.00 | 2.46 |
| 0.0 | 0.00 | 0.00 | 0.00 | 0.000 | 0.00 | P1 | 1.141 | 0.00 | 2.45 |
| 2.0 | 5.36 | 5.31 | 5.36 | 2.939 | -1.91 | P1 | 1.123 | 0.00 | 2.46 |

The elastic tensor gives this plane a biaxial modulus M of 152.9 GPa, an energy of M e² per volume, and a strain along the normal of -1.08 e. The strain energies depart from that as the response stops being linear.

A strain can split a band edge or change which band it is, so the gap's slope is given for each side, from the unstrained point and the nearest other. For each 1% by which the misfit rises it is +16 meV when squeezed and -9 meV when stretched.

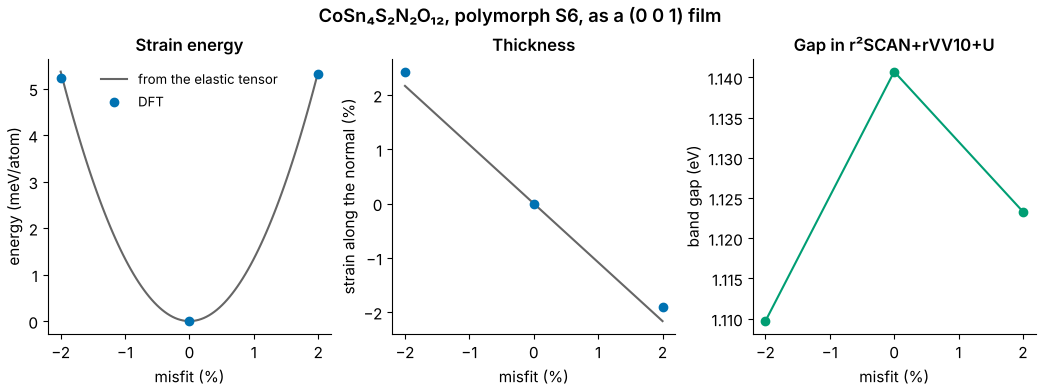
The strain energy of polymorph S6 when its (0 0 1) plane is stretched or squeezed equally in all directions (left), and its strain along the normal (middle) and its gap in DFT (right). The grey lines are what the elastic tensor predicts.

Between 0.00 and 1.50 GPa an atom of N moves by 0.70 Å, so the structure has rearranged, and any fits, slopes and changes of lengths use only the points before that.

Too few pressures are left for a fit.

### How far to trust it

These runs follow this polymorph alone, in its own cell and symmetry, so they would miss most transitions. These gaps are those of r²SCAN+rVV10+U, which are usually too small, so their changes mean more than their sizes.

## Vibrations at the zone centre, in DFT: polymorph S6 of CoSn4S2N2O12

### The relaxed cell

A calculation with spin can converge on a state that isn't the lowest. With a U, here 4.58 eV on Co, several fillings of a partly filled shell can each be self-consistent too. So a single point in r²SCAN+rVV10+U came before the relaxation, on a coarse k-mesh and with scf.lower_state_search set to standard. At that setting our DFT code can try other magnetic orders of the same cell and keep a lower one. It doesn't always try any, and no setting proves that a state is the lowest.

That run ended at an energy of -77346.5452 eV, with a net moment of 0.00 μB in its cell. It left the order that it started from, going from parallel moments on 2 Co to opposed moments (1 Co up, 1 Co down). The relaxed cell has a net moment of 0.00 μB, with opposed moments (1 Co up, 1 Co down). The table has each atom that was given a starting moment or ended either run with at least 0.3 μB. These moments needn't add up to the cell's.

| Atom | Start (μB) | After the single point (μB) | Relaxed (μB) |
|---|---:|---:|---:|
| Co1 | 2.53 | 2.46 | 2.50 |
| Co2 | 2.53 | -2.46 | -2.50 |

Frequencies are curvatures of the energy at its minimum, and a low one moves a lot with a small error in the structure. So the cell and the atoms were relaxed again with the settings that give the forces: r²SCAN+rVV10 with a Hubbard U of 4.58 eV on Co in our DFT code, with projector-augmented waves up to 500 eV and a mesh of 6×5×2 k-points through Γ. All the runs here are without spin–orbit coupling. Our DFT code's steps follow, between which the energy can also shift slightly as the basis follows the cell. The aim was forces under 0.004 eV/Å and stresses under 0.01 GPa.

| Step | Energy above the lowest (meV/atom) | Largest force component (eV/Å) | Pressure (GPa) |
| --- | --- | --- | --- |
| 1 | 1.281 | 0.6526 | 0.305 |
| 2 | 0.191 | 0.1599 | 0.261 |
| 3 | 0.068 | 0.1237 | 0.005 |
| 4 | 0.067 | 0.0458 | -0.006 |
| 5 | 0.065 | 0.0912 | 0.002 |
| 6 | 0.036 | 0.0349 | 0.000 |
| 7 | 0.008 | 0.0180 | -0.016 |
| 8 | 0.001 | 0.0093 | -0.006 |
| 9 | 0.000 | 0.0021 | -0.001 |
| 10 | 0.000 | 0.0036 | 0.002 |
| 11 | 0.000 | 0.0021 | 0.000 |

The volume went from 14.039 to 14.048 Å³ per atom. The total energy at rest is -1841.5860 eV per atom, which compares only with runs of the same build and settings and the same U. The space group is Cm and the point group m. The gap on this mesh is 1.56 eV. The primitive cell that it returned, averaged over that symmetry, has these vectors, as rows in Å. They fix the Cartesian axes x, y and z of every tensor below:

```
 4.6755  -0.0002   0.0011
 0.0002   6.4200   0.0025
 0.6773   3.2022  19.6572
```

The conventional cell, to whose axes a, b and c the modes' labels refer, is:

```
 1.3544  -0.0156  39.3119
 0.0002   6.4200   0.0025
-4.6755   0.0002  -0.0011
```

| Atom | Fractional coordinates in the primitive cell | Moment (μB) |
| --- | --- | --- |
| N1 | 0.14449 0.13141 0.46328 | 0.00 |
| N2 | 0.95607 0.14713 0.43185 | 0.00 |
| N3 | 0.45498 0.58728 0.38115 | 0.00 |
| N4 | 0.45498 0.75767 0.38115 | 0.00 |
| O1 | 0.34200 0.33557 0.05496 | 0.00 |
| O2 | 0.83266 0.09998 0.02486 | 0.00 |
| O3 | 0.44038 0.14377 0.93461 | 0.00 |
| O4 | 0.37880 0.45378 0.81853 | 0.00 |
| O5 | 0.45638 0.27669 0.69723 | -0.04 |
| O6 | 0.89073 0.22783 0.77594 | 0.00 |
| O7 | 0.56457 0.77402 0.55050 | 0.01 |
| O8 | 0.45638 0.75217 0.69723 | 0.04 |
| O9 | 0.95839 0.02908 0.28385 | 0.00 |
| O10 | 0.43119 0.96888 0.17573 | 0.00 |
| O11 | 0.83266 0.60126 0.02486 | 0.00 |
| O12 | 0.94565 0.28825 0.14960 | 0.00 |
| O13 | 0.44038 0.64772 0.93461 | 0.00 |
| O14 | 0.94408 0.41246 0.90118 | 0.00 |
| O15 | 0.94265 0.91248 0.90114 | 0.00 |
| O16 | 0.37885 0.95675 0.81260 | 0.00 |
| O17 | 0.97176 0.61367 0.49877 | 0.00 |
| O18 | 0.89073 0.72234 0.77594 | 0.00 |
| O19 | 0.56457 0.40158 0.55050 | -0.01 |
| O20 | 0.91765 0.55254 0.62102 | 0.00 |
| O21 | 0.95839 0.41317 0.28385 | 0.00 |
| O22 | 0.43119 0.58149 0.17573 | 0.00 |
| O23 | 0.30951 0.83557 0.05496 | 0.00 |
| O24 | 0.87614 0.78993 0.14625 | 0.00 |
| S1 | 0.92675 0.05354 0.61901 | 0.00 |
| S2 | 0.80527 0.22638 0.27333 | 0.00 |
| S3 | 0.74790 0.58804 0.55002 | 0.00 |
| S4 | 0.58634 0.76363 0.19883 | 0.00 |
| Co1 | 0.23720 0.78804 0.61608 | 2.50 |
| Co2 | 0.23720 0.32197 0.61608 | -2.50 |
| Sn1 | 0.64102 0.37401 0.97809 | 0.00 |
| Sn2 | 0.15904 0.18245 0.85716 | 0.00 |
| Sn3 | 0.66406 0.49324 0.73961 | 0.00 |
| Sn4 | 0.12165 0.06902 0.10131 | 0.00 |
| Sn5 | 0.63587 0.87305 0.97999 | 0.00 |
| Sn6 | 0.15904 0.68649 0.85716 | 0.00 |
| Sn7 | 0.67240 0.99744 0.73121 | 0.00 |
| Sn8 | 0.12165 0.55576 0.10131 | 0.00 |

The spins are collinear and not all parallel, with 0.0 μB in the cell: opposed moments (1 Co up, 1 Co down), reached from a parallel start; the lowest order of the magnetic calculations needs a larger cell.

The U is the same as in the magnetic calculations, where it is calculated by linear response. A U belongs to its program's projectors, so this one is our DFT code's alone.

The tensors are averaged over the crystal's symmetry without its spins, which this order may break slightly.

### Displaced cells and force constants

Each atom that symmetry doesn't relate to an earlier one was moved by 0.015 Å, in as many directions as its site's symmetry needs, and in both senses unless symmetry turns one into the other. That takes 146 cells, where there would be 252 without symmetry. Our DFT code returned these energies in eV (at zero smearing) and forces along x, y and z in eV/Å, with the shifts in Å:

```
at rest; energy -77346.611896
N1 0.00041 0.00001 0.00036
N2 -0.00041 0.00000 -0.00058
N3 0.00002 -0.00111 0.00016
N4 0.00002 0.00111 0.00017
O1 -0.00002 0.00000 -0.00002
O2 0.00006 0.00003 0.00008
O3 0.00008 0.00003 0.00015
O4 0.00003 0.00000 0.00011
O5 0.00007 0.00016 0.00028
O6 0.00016 0.00018 0.00037
O7 -0.00020 -0.00032 -0.00052
O8 0.00006 -0.00016 0.00029
O9 0.00055 0.00064 0.00017
O10 0.00073 -0.00080 0.00038
O11 0.00006 -0.00002 0.00008
O12 0.00001 0.00000 0.00011
O13 0.00008 -0.00004 0.00014
O14 -0.00006 0.00000 0.00027
O15 -0.00014 0.00000 0.00032
O16 -0.00024 0.00000 0.00035
O17 0.00090 0.00000 -0.00074
O18 0.00016 -0.00018 0.00036
O19 -0.00019 0.00033 -0.00051
O20 0.00042 0.00000 -0.00042
O21 0.00055 -0.00064 0.00016
O22 0.00073 0.00080 0.00038
O23 0.00005 0.00001 -0.00002
O24 0.00065 0.00000 -0.00055
S1 0.00004 0.00000 -0.00026
S2 -0.00128 0.00000 -0.00019
S3 0.00017 0.00000 0.00145
S4 -0.00196 0.00001 -0.00029
Co1 -0.00055 -0.00011 0.00031
Co2 -0.00055 0.00011 0.00031
Sn1 0.00002 0.00000 -0.00024
Sn2 -0.00009 -0.00030 -0.00060
Sn3 0.00010 0.00000 -0.00056
Sn4 -0.00018 -0.00015 0.00005
Sn5 0.00001 0.00000 -0.00030
Sn6 -0.00009 0.00030 -0.00060
Sn7 -0.00002 0.00000 -0.00039
Sn8 -0.00018 0.00015 0.00005

N1 moved by 0.00051 0.00241 0.01480; energy -77346.606108
N1 -1.04515 -0.00312 -0.74392
N2 1.04663 0.00260 0.73643
N3 0.00014 -0.00116 0.00044
N4 -0.00007 0.00134 0.00062
O1 -0.00016 0.00000 0.00030
O2 0.00017 0.00004 0.00040
O3 0.00019 0.00003 0.00046
O4 -0.00002 0.00000 0.00035
O5 -0.00028 0.00081 -0.00004
O6 0.00031 0.00062 0.00079
O7 -0.00042 0.00004 -0.00106
O8 -0.00035 -0.00082 -0.00007
O9 0.00038 0.00058 0.00015
O10 0.00079 -0.00083 0.00054
O11 0.00017 -0.00003 0.00040
O12 -0.00007 0.00001 0.00048
O13 0.00019 -0.00003 0.00045
O14 -0.00016 0.00000 0.00063
O15 -0.00024 0.00000 0.00062
O16 -0.00030 0.00000 0.00056
O17 0.00039 0.00033 -0.00063
O18 0.00031 -0.00063 0.00080
O19 0.00003 0.00050 -0.00095
O20 -0.00017 0.00009 -0.00130
O21 0.00050 -0.00037 0.00037
O22 0.00079 0.00081 0.00054
O23 -0.00005 0.00000 0.00027
O24 0.00049 0.00000 -0.00027
S1 -0.00222 -0.00007 0.00587
S2 -0.00069 -0.00031 -0.00063
S3 0.00245 -0.00026 0.00225
S4 -0.00189 0.00002 -0.00063
Co1 -0.00085 0.00018 0.00132
Co2 -0.00080 -0.00032 0.00097
Sn1 0.00008 0.00000 -0.00088
Sn2 -0.00020 -0.00027 -0.00122
Sn3 0.00004 0.00000 -0.00029
Sn4 -0.00019 -0.00016 -0.00054
Sn5 0.00006 0.00000 -0.00092
Sn6 -0.00021 0.00027 -0.00122
Sn7 0.00056 -0.00003 -0.00087
Sn8 -0.00020 0.00016 -0.00055

N1 moved by -0.00051 -0.00241 -0.01480; energy -77346.606034
N1 1.11352 -0.00264 0.75602
N2 -1.11490 0.00318 -0.74919
N3 -0.00009 -0.00107 -0.00012
N4 0.00013 0.00089 -0.00031
O1 0.00012 0.00000 -0.00033
O2 -0.00005 0.00002 -0.00025
O3 -0.00003 0.00003 -0.00016
O4 0.00009 0.00000 -0.00013
O5 0.00041 -0.00049 0.00059
O6 0.00001 -0.00025 -0.00006
O7 -0.00001 -0.00066 0.00007
O8 0.00046 0.00050 0.00064
O9 0.00074 0.00070 0.00021
O10 0.00067 -0.00078 0.00021
O11 -0.00005 -0.00001 -0.00024
O12 0.00009 -0.00001 -0.00026
O13 -0.00002 -0.00004 -0.00017
O14 0.00005 0.00000 -0.00009
O15 -0.00004 0.00000 0.00001
O16 -0.00018 0.00000 0.00014
O17 0.00138 -0.00031 -0.00081
O18 0.00001 0.00026 -0.00008
O19 -0.00045 0.00014 -0.00004
O20 0.00101 -0.00009 0.00049
O21 0.00061 -0.00091 -0.00001
O22 0.00068 0.00078 0.00022
O23 0.00016 0.00001 -0.00031
O24 0.00081 0.00000 -0.00084
S1 0.00223 0.00007 -0.00625
S2 -0.00191 0.00031 0.00020
S3 -0.00207 0.00026 0.00052
S4 -0.00202 -0.00001 0.00006
Co1 -0.00024 -0.00045 -0.00069
Co2 -0.00028 0.00058 -0.00034
Sn1 -0.00004 0.00000 0.00040
Sn2 0.00002 -0.00034 0.00002
Sn3 0.00015 0.00000 -0.00083
Sn4 -0.00016 -0.00014 0.00064
Sn5 -0.00004 0.00000 0.00032
Sn6 0.00002 0.00034 0.00002
Sn7 -0.00061 0.00002 0.00012
Sn8 -0.00016 0.00014 0.00065

N1 moved by 0.01500 0.00000 0.00000; energy -77346.600740
N1 -1.46967 0.00044 -0.98779
N2 1.46798 -0.00044 0.98920
N3 0.00048 -0.00111 -0.00007
N4 0.00049 0.00112 -0.00007
O1 -0.00016 0.00000 0.00027
O2 0.00016 0.00006 0.00035
O3 0.00017 0.00004 0.00042
O4 -0.00007 0.00000 0.00037
O5 0.00026 -0.00017 0.00065
O6 0.00024 0.00009 0.00061
O7 -0.00072 -0.00033 0.00047
O8 0.00026 0.00017 0.00066
O9 0.00057 0.00048 0.00082
O10 0.00072 -0.00076 0.00045
O11 0.00016 -0.00006 0.00035
O12 -0.00010 0.00000 0.00060
O13 0.00018 -0.00005 0.00041
O14 -0.00014 0.00000 0.00052
O15 -0.00024 0.00000 0.00059
O16 -0.00034 0.00000 0.00064
O17 0.00037 0.00000 0.00065
O18 0.00024 -0.00009 0.00060
O19 -0.00072 0.00033 0.00047
O20 0.00086 0.00000 0.00103
O21 0.00057 -0.00048 0.00082
O22 0.00073 0.00075 0.00045
O23 -0.00001 0.00001 0.00019
O24 0.00061 0.00000 -0.00045
S1 0.00040 0.00000 -0.00303
S2 -0.00160 0.00000 -0.00106
S3 0.00160 0.00000 -0.00161
S4 -0.00193 0.00001 -0.00024
Co1 -0.00046 -0.00083 -0.00029
Co2 -0.00046 0.00083 -0.00029
Sn1 0.00005 0.00000 -0.00078
Sn2 -0.00012 -0.00033 -0.00113
Sn3 0.00029 0.00000 -0.00147
Sn4 -0.00015 -0.00026 -0.00045
Sn5 0.00004 0.00000 -0.00082
Sn6 -0.00011 0.00033 -0.00113
Sn7 -0.00025 0.00000 -0.00047
Sn8 -0.00015 0.00026 -0.00045

N1 moved by -0.01500 0.00000 0.00000; energy -77346.600176
N1 1.58089 -0.00047 1.09867
N2 -1.57915 0.00048 -1.10052
N3 -0.00043 -0.00110 0.00040
N4 -0.00043 0.00111 0.00040
O1 0.00013 0.00000 -0.00030
O2 -0.00004 -0.00001 -0.00019
O3 -0.00001 0.00002 -0.00012
O4 0.00013 0.00000 -0.00015
O5 -0.00014 0.00051 -0.00011
O6 0.00008 0.00029 0.00014
O7 0.00031 -0.00030 -0.00153
O8 -0.00015 -0.00051 -0.00010
O9 0.00053 0.00079 -0.00050
O10 0.00074 -0.00085 0.00031
O11 -0.00003 0.00001 -0.00019
O12 0.00012 0.00000 -0.00038
O13 -0.00001 -0.00003 -0.00013
O14 0.00003 0.00000 0.00002
O15 -0.00004 0.00000 0.00004
O16 -0.00014 0.00000 0.00006
O17 0.00139 0.00000 -0.00215
O18 0.00007 -0.00029 0.00013
O19 0.00032 0.00031 -0.00152
O20 -0.00007 0.00000 -0.00193
O21 0.00053 -0.00079 -0.00050
O22 0.00074 0.00085 0.00031
O23 0.00012 0.00001 -0.00023
O24 0.00070 0.00000 -0.00065
S1 -0.00036 0.00000 0.00257
S2 -0.00093 0.00000 0.00071
S3 -0.00112 0.00000 0.00455
S4 -0.00198 0.00001 -0.00035
Co1 -0.00067 0.00064 0.00091
Co2 -0.00066 -0.00064 0.00091
Sn1 -0.00001 0.00000 0.00028
Sn2 -0.00008 -0.00027 -0.00008
Sn3 -0.00009 0.00000 0.00038
Sn4 -0.00020 -0.00004 0.00054
Sn5 -0.00002 0.00000 0.00020
Sn6 -0.00008 0.00027 -0.00008
Sn7 0.00026 0.00000 -0.00032
Sn8 -0.00020 0.00004 0.00054

N2 moved by 0.00051 0.00241 0.01480; energy -77346.606005
N1 1.11500 -0.00317 0.74893
N2 -1.11569 0.00265 -0.75957
N3 -0.00028 -0.00111 0.00013
N4 -0.00013 0.00124 0.00019
O1 -0.00004 0.00000 0.00001
O2 0.00007 0.00004 0.00010
O3 0.00009 0.00003 0.00017
O4 0.00002 0.00000 0.00013
O5 0.00008 0.00009 0.00030
O6 0.00015 0.00017 0.00038
O7 0.00047 -0.00090 -0.00022
O8 0.00010 -0.00009 0.00034
O9 0.00069 0.00094 0.00249
O10 0.00071 -0.00079 0.00035
O11 0.00007 -0.00003 0.00010
O12 0.00001 -0.00002 0.00027
O13 0.00009 -0.00004 0.00016
O14 -0.00006 0.00000 0.00029
O15 -0.00015 0.00000 0.00034
O16 -0.00026 0.00000 0.00038
O17 0.00141 0.00007 -0.00097
O18 0.00015 -0.00016 0.00037
O19 0.00029 0.00065 -0.00025
O20 0.00085 -0.00006 -0.00030
O21 0.00053 -0.00112 0.00185
O22 0.00072 0.00079 0.00035
O23 0.00005 0.00001 -0.00001
O24 0.00068 0.00000 -0.00059
S1 -0.00018 0.00001 0.00160
S2 -0.00086 0.00045 0.00292
S3 -0.00203 0.00034 0.00221
S4 -0.00199 -0.00001 -0.00020
Co1 -0.00012 -0.00023 0.00031
Co2 -0.00013 0.00029 0.00056
Sn1 0.00002 0.00000 -0.00030
Sn2 -0.00010 -0.00030 -0.00065
Sn3 0.00009 0.00001 -0.00062
Sn4 -0.00015 -0.00019 -0.00003
Sn5 0.00001 0.00000 -0.00034
Sn6 -0.00010 0.00030 -0.00065
Sn7 0.00007 0.00000 -0.00050
Sn8 -0.00015 0.00019 -0.00001

N2 moved by -0.00051 -0.00241 -0.01480; energy -77346.606085
N1 -1.04678 -0.00260 -0.73668
N2 1.04753 0.00316 0.74725
N3 0.00033 -0.00112 0.00019
N4 0.00019 0.00099 0.00014
O1 0.00000 0.00000 -0.00004
O2 0.00005 0.00002 0.00006
O3 0.00007 0.00003 0.00013
O4 0.00004 0.00000 0.00009
O5 0.00006 0.00022 0.00027
O6 0.00017 0.00019 0.00036
O7 -0.00089 0.00026 -0.00077
O8 0.00003 -0.00022 0.00025
O9 0.00042 0.00031 -0.00226
O10 0.00075 -0.00082 0.00041
O11 0.00005 -0.00001 0.00006
O12 0.00001 0.00002 -0.00005
O13 0.00008 -0.00004 0.00012
O14 -0.00005 0.00000 0.00025
O15 -0.00013 0.00000 0.00030
O16 -0.00023 -0.00001 0.00033
O17 0.00039 -0.00006 -0.00048
O18 0.00016 -0.00020 0.00036
O19 -0.00070 0.00002 -0.00072
O20 0.00001 0.00005 -0.00050
O21 0.00059 -0.00013 -0.00157
O22 0.00075 0.00080 0.00041
O23 0.00005 0.00000 -0.00002
O24 0.00062 0.00000 -0.00051
S1 0.00026 0.00000 -0.00213
S2 -0.00176 -0.00047 -0.00355
S3 0.00232 -0.00035 0.00059
S4 -0.00192 0.00003 -0.00038
Co1 -0.00096 -0.00003 0.00027
Co2 -0.00094 -0.00004 0.00004
Sn1 0.00002 0.00000 -0.00021
Sn2 -0.00009 -0.00031 -0.00057
Sn3 0.00011 -0.00001 -0.00053
Sn4 -0.00020 -0.00012 0.00012
Sn5 0.00001 0.00000 -0.00027
Sn6 -0.00009 0.00031 -0.00057
Sn7 -0.00011 0.00000 -0.00028
Sn8 -0.00020 0.00012 0.00010

N2 moved by 0.01500 0.00000 0.00000; energy -77346.600181
N1 1.57915 -0.00047 1.10025
N2 -1.58027 0.00049 -1.10127
N3 -0.00001 -0.00052 0.00017
N4 -0.00001 0.00053 0.00018
O1 0.00009 0.00000 -0.00020
O2 0.00000 0.00000 -0.00008
O3 0.00003 0.00002 0.00000
O4 0.00007 0.00000 -0.00001
O5 0.00001 0.00039 0.00020
O6 0.00011 0.00015 0.00020
O7 0.00086 -0.00082 -0.00126
O8 0.00001 -0.00039 0.00021
O9 0.00038 0.00074 -0.00068
O10 0.00075 -0.00085 0.00036
O11 0.00000 0.00001 -0.00008
O12 0.00012 0.00000 -0.00030
O13 0.00003 -0.00003 -0.00001
O14 -0.00001 0.00000 0.00012
O15 -0.00008 0.00000 0.00016
O16 -0.00020 0.00000 0.00021
O17 0.00182 0.00000 -0.00234
O18 0.00011 -0.00015 0.00019
O19 0.00087 0.00083 -0.00126
O20 0.00036 0.00000 -0.00152
O21 0.00038 -0.00073 -0.00069
O22 0.00076 0.00084 0.00037
O23 0.00008 0.00001 -0.00012
O24 0.00063 0.00000 -0.00055
S1 -0.00013 0.00000 0.00074
S2 -0.00039 0.00000 0.00206
S3 -0.00198 0.00000 0.00464
S4 -0.00193 0.00001 -0.00046
Co1 -0.00045 0.00054 0.00073
Co2 -0.00045 -0.00054 0.00073
Sn1 0.00000 0.00000 0.00006
Sn2 -0.00006 -0.00029 -0.00031
Sn3 -0.00012 0.00000 -0.00011
Sn4 -0.00022 -0.00002 0.00032
Sn5 0.00000 0.00000 -0.00002
Sn6 -0.00006 0.00029 -0.00031
Sn7 -0.00001 0.00000 -0.00063
Sn8 -0.00022 0.00002 0.00032

N2 moved by -0.01500 0.00000 0.00000; energy -77346.600745
N1 -1.46797 0.00045 -0.98922
N2 1.46911 -0.00045 0.98986
N3 0.00005 -0.00169 0.00016
N4 0.00005 0.00169 0.00017
O1 -0.00012 0.00000 0.00016
O2 0.00012 0.00006 0.00024
O3 0.00013 0.00004 0.00030
O4 -0.00001 0.00000 0.00022
O5 0.00011 -0.00006 0.00035
O6 0.00021 0.00022 0.00054
O7 -0.00128 0.00018 0.00021
O8 0.00011 0.00006 0.00036
O9 0.00070 0.00053 0.00098
O10 0.00071 -0.00076 0.00039
O11 0.00012 -0.00005 0.00023
O12 -0.00010 0.00000 0.00051
O13 0.00014 -0.00005 0.00029
O14 -0.00010 0.00000 0.00042
O15 -0.00019 0.00000 0.00047
O16 -0.00029 0.00000 0.00049
O17 -0.00003 0.00000 0.00084
O18 0.00021 -0.00022 0.00053
O19 -0.00127 -0.00017 0.00021
O20 0.00045 0.00000 0.00064
O21 0.00070 -0.00052 0.00097
O22 0.00071 0.00075 0.00039
O23 0.00002 0.00001 0.00008
O24 0.00067 0.00000 -0.00055
S1 0.00020 0.00000 -0.00128
S2 -0.00208 0.00000 -0.00235
S3 0.00239 0.00000 -0.00171
S4 -0.00198 0.00001 -0.00013
Co1 -0.00066 -0.00074 -0.00013
Co2 -0.00065 0.00074 -0.00012
Sn1 0.00004 0.00000 -0.00055
Sn2 -0.00013 -0.00032 -0.00089
Sn3 0.00032 0.00000 -0.00099
Sn4 -0.00013 -0.00028 -0.00022
Sn5 0.00002 0.00000 -0.00058
Sn6 -0.00013 0.00032 -0.00089
Sn7 -0.00001 0.00000 -0.00014
Sn8 -0.00014 0.00028 -0.00022

N3 moved by 0.01500 0.00000 0.00000; energy -77346.611863
N1 0.00087 0.00068 0.00034
N2 -0.00044 -0.00045 -0.00080
N3 -0.00459 0.01398 0.00103
N4 0.00175 -0.01416 0.00016
O1 -0.00002 0.00000 -0.00001
O2 0.00006 0.00003 0.00009
O3 0.00008 0.00003 0.00016
O4 0.00003 0.00000 0.00012
O5 0.00007 0.00015 0.00030
O6 0.00016 0.00018 0.00038
O7 -0.00018 -0.00024 -0.00067
O8 0.00006 -0.00015 0.00029
O9 0.00021 0.00027 0.00041
O10 0.00075 -0.00082 0.00040
O11 0.00007 -0.00002 0.00009
O12 0.00001 -0.00002 0.00010
O13 0.00009 -0.00004 0.00015
O14 -0.00006 0.00000 0.00028
O15 -0.00014 0.00000 0.00033
O16 -0.00025 -0.00001 0.00036
O17 0.00158 0.00004 -0.00080
O18 0.00016 -0.00018 0.00037
O19 -0.00020 0.00040 -0.00032
O20 0.00041 0.00002 -0.00031
O21 0.00191 -0.00131 -0.00032
O22 0.00076 0.00081 0.00039
O23 0.00005 0.00000 0.00000
O24 0.00065 0.00000 -0.00055
S1 0.00004 0.00000 -0.00026
S2 -0.00101 0.00122 -0.00028
S3 0.00068 -0.00040 0.00136
S4 -0.00198 0.00001 -0.00058
Co1 -0.00059 -0.00014 0.00029
Co2 -0.00053 0.00014 0.00029
Sn1 0.00002 0.00000 -0.00027
Sn2 -0.00010 -0.00030 -0.00063
Sn3 0.00011 -0.00001 -0.00060
Sn4 -0.00018 -0.00015 0.00003
Sn5 0.00001 0.00000 -0.00033
Sn6 -0.00009 0.00030 -0.00063
Sn7 -0.00002 0.00000 -0.00041
Sn8 -0.00019 0.00014 0.00004

N3 moved by -0.01500 0.00000 0.00000; energy -77346.611862
N1 -0.00005 -0.00065 0.00036
N2 -0.00038 0.00042 -0.00033
N3 0.00463 0.01442 -0.00065
N4 -0.00170 -0.01418 0.00014
O1 -0.00002 0.00000 -0.00002
O2 0.00006 0.00003 0.00007
O3 0.00008 0.00003 0.00014
O4 0.00004 0.00000 0.00010
O5 0.00006 0.00017 0.00026
O6 0.00016 0.00018 0.00035
O7 -0.00024 -0.00039 -0.00036
O8 0.00006 -0.00017 0.00029
O9 0.00089 0.00101 -0.00008
O10 0.00071 -0.00079 0.00036
O11 0.00006 -0.00002 0.00006
O12 0.00001 0.00002 0.00013
O13 0.00008 -0.00004 0.00013
O14 -0.00005 0.00000 0.00025
O15 -0.00014 0.00000 0.00030
O16 -0.00024 0.00000 0.00034
O17 0.00020 -0.00003 -0.00060
O18 0.00015 -0.00018 0.00035
O19 -0.00020 0.00024 -0.00071
O20 0.00042 -0.00002 -0.00051
O21 -0.00082 -0.00003 0.00057
O22 0.00070 0.00078 0.00036
O23 0.00006 0.00001 -0.00003
O24 0.00066 0.00000 -0.00057
S1 0.00004 0.00000 -0.00026
S2 -0.00151 -0.00121 -0.00012
S3 -0.00031 0.00041 0.00148
S4 -0.00192 0.00001 0.00002
Co1 -0.00051 -0.00009 0.00031
Co2 -0.00056 0.00009 0.00032
Sn1 0.00002 0.00000 -0.00022
Sn2 -0.00009 -0.00030 -0.00058
Sn3 0.00009 0.00001 -0.00053
Sn4 -0.00017 -0.00016 0.00007
Sn5 0.00001 0.00000 -0.00028
Sn6 -0.00009 0.00030 -0.00058
Sn7 -0.00001 -0.00001 -0.00038
Sn8 -0.00017 0.00016 0.00006

N3 moved by 0.00000 0.01500 0.00001; energy -77346.594485
N1 0.00041 0.00056 0.00023
N2 0.00017 0.00037 -0.00066
N3 -0.00027 -2.36225 -0.00037
N4 0.00009 2.36085 0.00143
O1 0.00014 0.00000 -0.00022
O2 0.00002 -0.00007 -0.00002
O3 0.00005 0.00001 0.00007
O4 0.00006 0.00000 0.00003
O5 0.00004 0.00027 0.00018
O6 0.00014 0.00023 0.00030
O7 0.00018 -0.00071 -0.00094
O8 0.00003 -0.00027 0.00017
O9 0.00059 0.00060 -0.00037
O10 0.00104 -0.00111 0.00057
O11 0.00002 0.00008 -0.00002
O12 0.00024 -0.00003 -0.00057
O13 0.00005 -0.00002 0.00006
O14 -0.00003 0.00000 0.00020
O15 -0.00011 0.00000 0.00023
O16 -0.00021 -0.00001 0.00026
O17 0.00081 0.00019 -0.00193
O18 0.00013 -0.00024 0.00030
O19 0.00031 0.00106 -0.00086
O20 0.00040 0.00004 -0.00138
O21 0.00015 -0.00087 -0.00010
O22 0.00111 0.00123 0.00052
O23 -0.00003 0.00001 0.00002
O24 0.00026 0.00001 0.00018
S1 -0.00003 -0.00001 -0.00016
S2 -0.00154 0.00074 0.00106
S3 -0.00020 -0.00045 0.00388
S4 -0.00244 -0.00024 -0.00172
Co1 -0.00058 0.00022 0.00048
Co2 -0.00052 -0.00022 0.00039
Sn1 -0.00001 0.00000 -0.00004
Sn2 -0.00009 -0.00030 -0.00045
Sn3 0.00001 -0.00001 -0.00023
Sn4 -0.00022 0.00032 0.00022
Sn5 0.00003 0.00000 -0.00021
Sn6 -0.00009 0.00030 -0.00044
Sn7 0.00007 0.00000 -0.00034
Sn8 -0.00019 -0.00031 0.00026

N3 moved by 0.00000 -0.01500 -0.00001; energy -77346.595714
N1 0.00042 -0.00054 0.00051
N2 -0.00100 -0.00039 -0.00050
N3 0.00033 2.12072 0.00060
N4 -0.00004 -2.11930 -0.00100
O1 -0.00017 0.00000 0.00019
O2 0.00010 0.00013 0.00017
O3 0.00011 0.00005 0.00023
O4 0.00000 0.00000 0.00019
O5 0.00009 0.00005 0.00038
O6 0.00019 0.00013 0.00043
O7 -0.00060 0.00009 -0.00010
O8 0.00009 -0.00005 0.00040
O9 0.00053 0.00065 0.00072
O10 0.00042 -0.00049 0.00018
O11 0.00010 -0.00012 0.00017
O12 -0.00022 0.00003 0.00079
O13 0.00011 -0.00006 0.00022
O14 -0.00008 0.00000 0.00034
O15 -0.00017 0.00000 0.00040
O16 -0.00027 0.00000 0.00044
O17 0.00099 -0.00017 0.00044
O18 0.00018 -0.00013 0.00043
O19 -0.00070 -0.00040 -0.00015
O20 0.00043 -0.00004 0.00054
O21 0.00097 -0.00042 0.00043
O22 0.00036 0.00037 0.00024
O23 0.00013 0.00000 -0.00005
O24 0.00105 -0.00001 -0.00129
S1 0.00010 0.00001 -0.00036
S2 -0.00103 -0.00073 -0.00145
S3 0.00055 0.00041 -0.00102
S4 -0.00148 0.00024 0.00116
Co1 -0.00052 -0.00045 0.00013
Co2 -0.00057 0.00044 0.00022
Sn1 0.00005 0.00000 -0.00046
Sn2 -0.00010 -0.00031 -0.00076
Sn3 0.00018 0.00001 -0.00089
Sn4 -0.00014 -0.00063 -0.00012
Sn5 -0.00001 0.00000 -0.00039
Sn6 -0.00010 0.00031 -0.00076
Sn7 -0.00010 -0.00001 -0.00044
Sn8 -0.00016 0.00061 -0.00016

N3 moved by 0.00051 0.00241 0.01480; energy -77346.611464
N1 0.00020 -0.00042 0.00072
N2 -0.00032 -0.00014 -0.00060
N3 0.00081 -0.34902 0.00058
N4 -0.00007 0.34888 -0.00457
O1 -0.00002 0.00000 -0.00001
O2 0.00007 0.00001 0.00011
O3 0.00009 0.00003 0.00018
O4 0.00002 0.00000 0.00014
O5 0.00007 0.00017 0.00033
O6 0.00017 0.00020 0.00040
O7 -0.00034 -0.00006 -0.00097
O8 0.00006 -0.00019 0.00027
O9 -0.00017 0.00210 -0.00051
O10 0.00099 -0.00103 0.00038
O11 0.00007 0.00000 0.00011
O12 0.00005 0.00007 0.00003
O13 0.00010 -0.00003 0.00017
O14 -0.00007 0.00000 0.00030
O15 -0.00015 0.00000 0.00035
O16 -0.00025 -0.00001 0.00038
O17 0.00067 0.00048 -0.00013
O18 0.00016 -0.00020 0.00040
O19 0.00027 0.00094 0.00018
O20 0.00050 0.00018 -0.00051
O21 0.00084 0.00119 0.00152
O22 0.00075 0.00071 0.00020
O23 0.00000 0.00000 0.00002
O24 0.00046 -0.00002 -0.00021
S1 0.00001 -0.00001 -0.00023
S2 -0.00103 -0.00281 0.00018
S3 0.00002 -0.00143 0.00271
S4 -0.00253 0.00047 0.00057
Co1 -0.00066 -0.00003 0.00048
Co2 -0.00046 0.00002 0.00012
Sn1 0.00001 0.00000 -0.00030
Sn2 -0.00010 -0.00030 -0.00067
Sn3 0.00009 -0.00002 -0.00059
Sn4 -0.00011 -0.00008 0.00008
Sn5 0.00002 0.00000 -0.00038
Sn6 -0.00010 0.00030 -0.00067
Sn7 0.00001 0.00001 -0.00047
Sn8 -0.00015 0.00006 -0.00006

N3 moved by -0.00051 -0.00241 -0.01480; energy -77346.611397
N1 0.00064 0.00044 0.00000
N2 -0.00052 0.00014 -0.00055
N3 -0.00044 0.37046 0.00942
N4 -0.00023 -0.37029 -0.00482
O1 -0.00002 0.00000 -0.00002
O2 0.00005 0.00005 0.00004
O3 0.00007 0.00003 0.00011
O4 0.00004 0.00000 0.00008
O5 0.00006 0.00014 0.00024
O6 0.00015 0.00017 0.00033
O7 -0.00008 -0.00056 -0.00005
O8 0.00007 -0.00013 0.00031
O9 0.00128 -0.00081 0.00086
O10 0.00046 -0.00057 0.00037
O11 0.00005 -0.00005 0.00004
O12 -0.00004 -0.00007 0.00020
O13 0.00007 -0.00004 0.00011
O14 -0.00004 0.00000 0.00023
O15 -0.00013 0.00000 0.00028
O16 -0.00023 0.00000 0.00032
O17 0.00112 -0.00045 -0.00130
O18 0.00015 -0.00016 0.00033
O19 -0.00064 -0.00027 -0.00114
O20 0.00034 -0.00017 -0.00032
O21 0.00027 -0.00249 -0.00119
O22 0.00071 0.00088 0.00056
O23 0.00011 0.00001 -0.00006
O24 0.00086 0.00001 -0.00093
S1 0.00007 0.00001 -0.00029
S2 -0.00153 0.00277 -0.00063
S3 0.00030 0.00138 0.00018
S4 -0.00135 -0.00045 -0.00116
Co1 -0.00044 -0.00020 0.00014
Co2 -0.00062 0.00020 0.00048
Sn1 0.00002 0.00000 -0.00019
Sn2 -0.00009 -0.00030 -0.00053
Sn3 0.00010 0.00002 -0.00054
Sn4 -0.00025 -0.00024 0.00002
Sn5 0.00000 0.00000 -0.00022
Sn6 -0.00009 0.00030 -0.00054
Sn7 -0.00005 -0.00002 -0.00031
Sn8 -0.00021 0.00026 0.00016

O1 moved by 0.00051 0.00241 0.01480; energy -77346.610126
N1 0.00070 0.00001 0.00066
N2 -0.00059 0.00000 -0.00055
N3 0.00003 -0.00131 0.00020
N4 0.00003 0.00131 0.00020
O1 0.17251 -0.03704 -0.23856
O2 -0.00861 0.01087 -0.01698
O3 -0.00327 0.01740 0.01273
O4 -0.00056 -0.00032 0.00322
O5 0.00067 0.00019 0.00325
O6 0.00114 0.00050 0.00342
O7 -0.00087 0.00009 0.00158
O8 0.00067 -0.00019 0.00329
O9 0.00209 -0.00077 0.00197
O10 0.00195 -0.00725 0.00024
O11 -0.00764 -0.00585 -0.01920
O12 -0.03812 -0.00321 0.02785
O13 -0.00357 -0.01493 0.00748
O14 0.00082 -0.00063 0.00193
O15 -0.00014 0.00075 -0.00015
O16 -0.00073 0.00035 0.00499
O17 0.00003 0.00000 0.00236
O18 0.00118 -0.00050 0.00343
O19 -0.00086 -0.00008 0.00158
O20 0.00166 0.00000 0.00368
O21 0.00209 0.00085 0.00185
O22 0.00364 0.01091 0.00250
O23 0.00604 0.00660 -0.01744
O24 0.00583 0.00088 -0.01015
S1 -0.00088 0.00000 0.00139
S2 -0.00327 -0.00012 -0.00892
S3 0.00027 0.00000 -0.00578
S4 -0.01009 -0.00209 0.00505
Co1 -0.00060 -0.00077 -0.00279
Co2 -0.00059 0.00077 -0.00278
Sn1 -0.06798 0.00522 0.10240
Sn2 -0.00492 0.00005 -0.00912
Sn3 0.00049 0.00000 -0.00680
Sn4 -0.01788 -0.01161 0.06298
Sn5 0.00267 -0.00429 0.02190
Sn6 -0.00374 0.00005 -0.00742
Sn7 0.00115 0.00001 -0.00695
Sn8 -0.03074 0.03416 0.07146

O1 moved by -0.00051 -0.00241 -0.01480; energy -77346.610109
N1 0.00014 0.00002 0.00006
N2 -0.00023 0.00000 -0.00061
N3 0.00001 -0.00091 0.00013
N4 0.00001 0.00092 0.00013
O1 -0.17575 0.03469 0.24262
O2 0.00897 -0.01084 0.01744
O3 0.00350 -0.01786 -0.01284
O4 0.00062 0.00033 -0.00302
O5 -0.00054 0.00013 -0.00270
O6 -0.00082 -0.00013 -0.00269
O7 0.00046 -0.00073 -0.00262
O8 -0.00054 -0.00014 -0.00273
O9 -0.00097 0.00203 -0.00163
O10 -0.00049 0.00564 0.00052
O11 0.00794 0.00579 0.01957
O12 0.03721 0.00305 -0.02706
O13 0.00378 0.01522 -0.00739
O14 -0.00102 0.00064 -0.00134
O15 -0.00015 -0.00076 0.00082
O16 0.00024 -0.00037 -0.00432
O17 0.00177 0.00000 -0.00386
O18 -0.00087 0.00014 -0.00271
O19 0.00047 0.00074 -0.00261
O20 -0.00083 0.00000 -0.00455
O21 -0.00097 -0.00210 -0.00152
O22 -0.00209 -0.00913 -0.00158
O23 -0.00592 -0.00653 0.01744
O24 -0.00448 -0.00089 0.00903
S1 0.00095 0.00000 -0.00192
S2 0.00068 0.00011 0.00849
S3 0.00008 0.00000 0.00870
S4 0.00613 0.00203 -0.00562
Co1 -0.00050 0.00055 0.00341
Co2 -0.00050 -0.00056 0.00340
Sn1 0.07407 -0.00491 -0.10794
Sn2 0.00479 -0.00066 0.00795
Sn3 -0.00030 0.00000 0.00570
Sn4 0.01713 0.01071 -0.06311
Sn5 -0.00274 0.00433 -0.02285
Sn6 0.00358 0.00055 0.00622
Sn7 -0.00119 -0.00001 0.00619
Sn8 0.02839 -0.03105 -0.07060

O1 moved by 0.01500 0.00000 0.00000; energy -77346.610142
N1 0.00027 0.00001 0.00023
N2 -0.00030 0.00000 -0.00060
N3 0.00002 -0.00095 0.00014
N4 0.00002 0.00096 0.00015
O1 -0.23422 -0.00007 0.18574
O2 0.03188 -0.00686 0.00709
O3 -0.00153 -0.00585 -0.00323
O4 0.00026 0.00000 -0.00115
O5 -0.00021 0.00017 -0.00106
O6 -0.00029 0.00020 -0.00099
O7 0.00010 -0.00050 -0.00146
O8 -0.00021 -0.00017 -0.00105
O9 -0.00058 0.00206 -0.00097
O10 0.00026 -0.00112 0.00342
O11 0.03188 0.00686 0.00709
O12 0.03269 0.00001 -0.03538
O13 -0.00153 0.00584 -0.00323
O14 0.00122 0.00000 0.00068
O15 -0.00029 0.00000 -0.00056
O16 0.00015 0.00000 -0.00189
O17 0.00129 0.00000 -0.00214
O18 -0.00029 -0.00020 -0.00099
O19 0.00010 0.00051 -0.00145
O20 -0.00014 0.00000 -0.00227
O21 -0.00059 -0.00206 -0.00097
O22 0.00027 0.00112 0.00343
O23 -0.00081 0.00000 0.00630
O24 0.00161 0.00000 0.00198
S1 0.00044 0.00000 -0.00100
S2 -0.00029 0.00000 0.00643
S3 0.00013 0.00000 0.00469
S4 -0.00272 0.00001 -0.00240
Co1 -0.00052 0.00018 0.00170
Co2 -0.00052 -0.00018 0.00170
Sn1 0.06481 0.00003 -0.08328
Sn2 0.00178 -0.00169 0.00241
Sn3 -0.00006 0.00000 0.00207
Sn4 0.03667 0.03080 -0.04404
Sn5 0.00141 0.00000 -0.00608
Sn6 0.00178 0.00169 0.00241
Sn7 -0.00060 0.00000 0.00264
Sn8 0.03667 -0.03077 -0.04406

O1 moved by -0.01500 0.00000 0.00000; energy -77346.610153
N1 0.00056 0.00001 0.00050
N2 -0.00051 0.00000 -0.00056
N3 0.00002 -0.00126 0.00018
N4 0.00002 0.00127 0.00019
O1 0.23220 0.00007 -0.18327
O2 -0.03158 0.00622 -0.00705
O3 0.00159 0.00586 0.00351
O4 -0.00019 0.00000 0.00136
O5 0.00034 0.00015 0.00162
O6 0.00061 0.00016 0.00171
O7 -0.00050 -0.00014 0.00042
O8 0.00033 -0.00015 0.00162
O9 0.00170 -0.00081 0.00132
O10 0.00118 -0.00041 -0.00269
O11 -0.03158 -0.00620 -0.00705
O12 -0.03307 -0.00001 0.03674
O13 0.00160 -0.00586 0.00350
O14 -0.00138 0.00000 -0.00010
O15 0.00002 0.00000 0.00116
O16 -0.00063 -0.00001 0.00259
O17 0.00051 0.00000 0.00065
O18 0.00061 -0.00016 0.00171
O19 -0.00049 0.00015 0.00043
O20 0.00097 0.00000 0.00142
O21 0.00170 0.00082 0.00132
O22 0.00118 0.00041 -0.00268
O23 0.00091 0.00001 -0.00626
O24 -0.00033 0.00000 -0.00303
S1 -0.00037 0.00000 0.00047
S2 -0.00228 0.00000 -0.00691
S3 0.00021 0.00000 -0.00178
S4 -0.00113 0.00001 0.00176
Co1 -0.00057 -0.00040 -0.00108
Co2 -0.00057 0.00040 -0.00108
Sn1 -0.06130 -0.00003 0.07698
Sn2 -0.00198 0.00108 -0.00362
Sn3 0.00025 0.00000 -0.00318
Sn4 -0.03771 -0.03332 0.04537
Sn5 -0.00124 0.00000 0.00548
Sn6 -0.00198 -0.00108 -0.00362
Sn7 0.00057 0.00000 -0.00341
Sn8 -0.03770 0.03328 0.04540

O2 moved by 0.01500 0.00000 0.00000; energy -77346.610299
N1 0.00051 0.00002 0.00047
N2 -0.00047 -0.00001 -0.00057
N3 0.00002 -0.00115 0.00018
N4 0.00003 0.00115 0.00019
O1 0.03176 -0.00277 -0.00943
O2 -0.21338 -0.00023 -0.15312
O3 0.03810 -0.00044 0.03185
O4 -0.00040 -0.00241 0.00219
O5 0.00025 0.00021 0.00131
O6 0.00034 0.00027 0.00111
O7 -0.00046 -0.00016 0.00026
O8 0.00021 -0.00018 0.00154
O9 0.00086 0.00030 0.00075
O10 0.00149 0.00025 -0.00065
O11 -0.00148 0.00128 -0.00635
O12 0.00196 0.00874 0.00250
O13 0.00033 -0.00034 -0.00393
O14 -0.00083 -0.00122 -0.00315
O15 -0.00078 0.00139 -0.00280
O16 -0.00073 0.00195 0.00241
O17 0.00058 0.00000 0.00038
O18 0.00038 -0.00027 0.00090
O19 -0.00044 0.00018 0.00025
O20 0.00086 0.00001 0.00104
O21 0.00059 -0.00054 0.00118
O22 0.00030 0.00080 0.00055
O23 0.03394 -0.00854 -0.00845
O24 -0.00172 -0.00362 0.00223
S1 -0.00028 -0.00001 0.00029
S2 -0.00112 0.00056 -0.00243
S3 0.00023 -0.00001 -0.00117
S4 0.00120 -0.00205 -0.00116
Co1 -0.00061 -0.00035 -0.00084
Co2 -0.00057 0.00035 -0.00080
Sn1 0.03153 -0.02824 0.03749
Sn2 -0.00788 -0.00020 -0.00412
Sn3 0.00077 -0.00005 -0.00282
Sn4 0.05205 0.00304 0.06662
Sn5 0.03225 0.03203 0.03934
Sn6 -0.00048 0.00020 0.00150
Sn7 0.00073 0.00006 -0.00268
Sn8 0.00038 0.00001 0.00795

O2 moved by -0.01500 0.00000 0.00000; energy -77346.610308
N1 0.00032 0.00001 0.00025
N2 -0.00035 0.00000 -0.00059
N3 0.00002 -0.00107 0.00014
N4 0.00002 0.00108 0.00015
O1 -0.03171 0.00344 0.00958
O2 0.21134 0.00034 0.15087
O3 -0.03849 0.00050 -0.03260
O4 0.00045 0.00245 -0.00199
O5 -0.00011 0.00011 -0.00075
O6 -0.00002 0.00010 -0.00036
O7 0.00005 -0.00048 -0.00128
O8 -0.00008 -0.00015 -0.00097
O9 0.00025 0.00098 -0.00041
O10 -0.00005 -0.00183 0.00138
O11 0.00158 -0.00131 0.00644
O12 -0.00203 -0.00867 -0.00221
O13 -0.00015 0.00026 0.00420
O14 0.00063 0.00115 0.00381
O15 0.00041 -0.00131 0.00355
O16 0.00024 -0.00200 -0.00172
O17 0.00122 0.00000 -0.00186
O18 -0.00005 -0.00009 -0.00015
O19 0.00005 0.00047 -0.00127
O20 -0.00002 -0.00001 -0.00188
O21 0.00052 -0.00074 -0.00084
O22 0.00118 0.00081 0.00024
O23 -0.03364 0.00784 0.00856
O24 0.00293 0.00359 -0.00333
S1 0.00036 0.00001 -0.00081
S2 -0.00144 -0.00057 0.00203
S3 0.00011 0.00001 0.00405
S4 -0.00513 0.00204 0.00057
Co1 -0.00048 0.00013 0.00144
Co2 -0.00052 -0.00013 0.00141
Sn1 -0.03191 0.03007 -0.03900
Sn2 0.00784 -0.00041 0.00291
Sn3 -0.00059 0.00004 0.00169
Sn4 -0.04899 -0.00319 -0.06145
Sn5 -0.03275 -0.03411 -0.04106
Sn6 0.00038 0.00041 -0.00273
Sn7 -0.00077 -0.00006 0.00189
Sn8 -0.00060 0.00029 -0.00787

O2 moved by 0.00000 0.01500 0.00001; energy -77346.610097
N1 0.00045 0.00002 0.00037
N2 -0.00044 -0.00001 -0.00057
N3 0.00002 -0.00121 0.00016
N4 0.00002 0.00121 0.00016
O1 -0.00664 0.01556 0.00880
O2 0.00390 -0.23988 0.00039
O3 0.00115 -0.01444 0.00137
O4 0.00206 -0.00052 -0.00133
O5 0.00011 -0.00009 0.00039
O6 0.00017 -0.00145 0.00038
O7 -0.00022 -0.00031 -0.00043
O8 0.00011 0.00004 0.00041
O9 0.00098 -0.00018 0.00051
O10 0.00265 -0.00437 0.00089
O11 -0.00119 0.04110 -0.00014
O12 0.00162 0.00663 0.01393
O13 -0.00018 0.00761 0.00002
O14 0.00591 0.00647 -0.01500
O15 -0.00622 0.00619 0.01510
O16 -0.00215 -0.00020 0.00216
O17 0.00086 0.00000 -0.00061
O18 0.00015 0.00187 0.00033
O19 -0.00022 0.00032 -0.00042
O20 0.00048 0.00000 -0.00020
O21 0.00084 0.00007 0.00083
O22 0.00211 0.00463 0.00023
O23 -0.00177 0.01556 -0.00920
O24 0.00450 0.00684 -0.01603
S1 0.00004 0.00001 -0.00028
S2 -0.00121 0.00038 -0.00329
S3 0.00015 0.00000 0.00114
S4 -0.00862 0.00043 0.00371
Co1 -0.00056 -0.00011 0.00016
Co2 -0.00056 0.00010 0.00016
Sn1 -0.03607 0.07038 -0.02931
Sn2 -0.00057 0.00931 -0.00110
Sn3 -0.00020 -0.00004 0.00068
Sn4 0.00118 0.03631 0.00119
Sn5 0.03705 0.07049 0.02570
Sn6 -0.00019 -0.01105 -0.00067
Sn7 0.00049 -0.00006 -0.00183
Sn8 0.00002 -0.02758 0.00128

O2 moved by 0.00000 -0.01500 -0.00001; energy -77346.610094
N1 0.00038 0.00001 0.00035
N2 -0.00038 0.00000 -0.00059
N3 0.00002 -0.00101 0.00017
N4 0.00002 0.00101 0.00018
O1 0.00643 -0.01562 -0.00857
O2 0.00460 0.24031 0.00781
O3 -0.00090 0.01452 -0.00089
O4 -0.00198 0.00051 0.00154
O5 0.00002 0.00041 0.00016
O6 0.00014 0.00181 0.00034
O7 -0.00018 -0.00033 -0.00061
O8 0.00001 -0.00036 0.00016
O9 0.00012 0.00146 -0.00018
O10 -0.00117 0.00277 -0.00014
O11 0.00140 -0.04118 0.00042
O12 -0.00160 -0.00681 -0.01352
O13 0.00041 -0.00767 0.00034
O14 -0.00592 -0.00649 0.01527
O15 0.00604 -0.00617 -0.01471
O16 0.00168 0.00020 -0.00147
O17 0.00093 0.00000 -0.00089
O18 0.00016 -0.00223 0.00037
O19 -0.00017 0.00033 -0.00061
O20 0.00035 0.00000 -0.00066
O21 0.00027 -0.00134 -0.00051
O22 -0.00063 -0.00302 0.00056
O23 0.00182 -0.01542 0.00943
O24 -0.00319 -0.00676 0.01512
S1 0.00004 0.00000 -0.00025
S2 -0.00135 -0.00039 0.00291
S3 0.00020 0.00000 0.00178
S4 0.00470 -0.00044 -0.00427
Co1 -0.00054 -0.00011 0.00046
Co2 -0.00053 0.00011 0.00046
Sn1 0.03238 -0.06506 0.02501
Sn2 0.00030 -0.00992 -0.00020
Sn3 0.00040 0.00004 -0.00178
Sn4 -0.00216 -0.03668 -0.00185
Sn5 -0.04113 -0.07608 -0.03021
Sn6 -0.00001 0.01166 -0.00050
Sn7 -0.00051 0.00006 0.00107
Sn8 -0.00049 0.02788 -0.00146

O2 moved by 0.00051 0.00241 0.01480; energy -77346.610110
N1 0.00069 0.00002 0.00068
N2 -0.00057 -0.00001 -0.00055
N3 0.00003 -0.00122 0.00021
N4 0.00004 0.00122 0.00022
O1 0.00712 0.00903 -0.01760
O2 -0.15853 -0.04090 -0.22997
O3 0.03312 -0.00230 0.02346
O4 -0.00171 -0.00232 0.00306
O5 0.00075 0.00027 0.00313
O6 0.00113 0.00030 0.00358
O7 -0.00091 0.00012 0.00170
O8 0.00091 -0.00026 0.00351
O9 0.00127 -0.00017 0.00198
O10 -0.00054 -0.00189 0.00159
O11 -0.00648 0.00692 -0.01863
O12 0.00732 0.01838 0.00932
O13 -0.00381 0.00096 -0.01152
O14 -0.00212 -0.01403 0.00698
O15 -0.00400 0.01578 0.01161
O16 -0.00247 0.00180 0.00386
O17 -0.00001 0.00000 0.00254
O18 0.00192 -0.00015 0.00497
O19 -0.00087 -0.00010 0.00168
O20 0.00175 0.00002 0.00393
O21 0.00086 -0.00020 0.00278
O22 -0.00017 0.00016 -0.00072
O23 0.01269 -0.00783 -0.01991
O24 0.00087 -0.01245 0.00929
S1 -0.00092 -0.00006 0.00151
S2 -0.00112 0.00091 -0.00656
S3 0.00024 -0.00002 -0.00619
S4 0.00412 0.00145 -0.00642
Co1 -0.00058 -0.00082 -0.00299
Co2 -0.00052 0.00081 -0.00287
Sn1 0.01610 -0.01323 0.06351
Sn2 -0.00077 0.00118 -0.01527
Sn3 -0.00013 -0.00047 -0.00686
Sn4 0.06092 0.00782 0.09126
Sn5 0.02804 0.03718 0.07327
Sn6 0.00736 -0.00133 0.00095
Sn7 0.00039 0.00044 -0.00717
Sn8 -0.00137 -0.00500 0.02267

O2 moved by -0.00051 -0.00241 -0.01480; energy -77346.610122
N1 0.00014 0.00001 0.00004
N2 -0.00025 0.00000 -0.00061
N3 0.00001 -0.00100 0.00011
N4 0.00001 0.00100 0.00012
O1 -0.00689 -0.00907 0.01732
O2 0.15578 0.04343 0.22683
O3 -0.03384 0.00248 -0.02365
O4 0.00177 0.00234 -0.00284
O5 -0.00062 0.00005 -0.00257
O6 -0.00081 0.00007 -0.00285
O7 0.00050 -0.00075 -0.00273
O8 -0.00079 -0.00006 -0.00294
O9 -0.00017 0.00144 -0.00164
O10 0.00194 0.00030 -0.00085
O11 0.00665 -0.00702 0.01880
O12 -0.00717 -0.01795 -0.00879
O13 0.00405 -0.00103 0.01190
O14 0.00200 0.01422 -0.00647
O15 0.00384 -0.01611 -0.01131
O16 0.00202 -0.00182 -0.00318
O17 0.00181 0.00000 -0.00403
O18 -0.00161 -0.00023 -0.00427
O19 0.00048 0.00075 -0.00271
O20 -0.00092 -0.00002 -0.00479
O21 0.00025 -0.00107 -0.00244
O22 0.00162 0.00142 0.00146
O23 -0.01243 0.00786 0.01968
O24 0.00038 0.01215 -0.01012
S1 0.00100 0.00006 -0.00203
S2 -0.00143 -0.00090 0.00614
S3 0.00010 0.00001 0.00909
S4 -0.00795 -0.00144 0.00578
Co1 -0.00051 0.00060 0.00361
Co2 -0.00057 -0.00059 0.00348
Sn1 -0.01654 0.01409 -0.06403
Sn2 0.00056 -0.00184 0.01408
Sn3 0.00032 0.00047 0.00573
Sn4 -0.05553 -0.00820 -0.08634
Sn5 -0.03011 -0.04048 -0.07488
Sn6 -0.00760 0.00201 -0.00221
Sn7 -0.00043 -0.00045 0.00640
Sn8 0.00093 0.00529 -0.02230

O3 moved by 0.01500 0.00000 0.00000; energy -77346.610307
N1 0.00051 0.00002 0.00047
N2 -0.00046 0.00000 -0.00057
N3 0.00003 -0.00114 0.00018
N4 0.00003 0.00114 0.00019
O1 -0.00154 0.00086 -0.00360
O2 0.03863 0.00104 0.03307
O3 -0.21167 0.00259 -0.15548
O4 -0.00099 -0.00734 0.00386
O5 0.00009 0.00026 0.00118
O6 0.00142 0.00032 0.00017
O7 -0.00049 -0.00014 0.00030
O8 0.00004 -0.00011 0.00221
O9 0.00080 0.00045 0.00079
O10 0.00058 -0.00089 0.00050
O11 0.00029 0.00027 -0.00387
O12 0.00024 0.00245 0.00224
O13 -0.00148 -0.00007 -0.00648
O14 0.03125 -0.00184 -0.00930
O15 0.03269 0.00252 -0.00953
O16 -0.00136 0.00594 0.00368
O17 0.00057 0.00001 0.00039
O18 -0.00027 -0.00025 0.00039
O19 -0.00043 0.00020 0.00025
O20 0.00083 0.00005 0.00105
O21 0.00075 -0.00048 0.00089
O22 0.00054 0.00058 0.00015
O23 0.00004 -0.00079 -0.00459
O24 -0.00032 -0.00174 0.00139
S1 -0.00029 -0.00009 0.00023
S2 -0.00143 0.00010 -0.00204
S3 0.00027 -0.00006 -0.00120
S4 -0.00069 0.00033 -0.00160
Co1 -0.00077 -0.00035 -0.00098
Co2 -0.00058 0.00033 -0.00074
Sn1 0.03356 0.03233 0.03863
Sn2 0.04994 0.00024 0.06421
Sn3 0.00224 -0.00135 -0.00269
Sn4 -0.00830 0.00023 -0.00287
Sn5 0.03488 -0.03618 0.04251
Sn6 -0.00068 -0.00014 0.00678
Sn7 0.00205 0.00118 -0.00267
Sn8 -0.00050 -0.00043 0.00253

O3 moved by -0.01500 0.00000 0.00000; energy -77346.610295
N1 0.00032 0.00001 0.00025
N2 -0.00036 0.00000 -0.00059
N3 0.00002 -0.00108 0.00015
N4 0.00002 0.00108 0.00015
O1 0.00158 -0.00095 0.00343
O2 -0.03796 -0.00098 -0.03185
O3 0.21363 -0.00247 0.15813
O4 0.00117 0.00738 -0.00364
O5 0.00004 0.00006 -0.00062
O6 -0.00107 0.00005 0.00061
O7 0.00009 -0.00050 -0.00134
O8 0.00007 -0.00021 -0.00164
O9 0.00030 0.00083 -0.00046
O10 0.00087 -0.00072 0.00025
O11 -0.00018 -0.00032 0.00403
O12 -0.00019 -0.00241 -0.00201
O13 0.00167 0.00001 0.00682
O14 -0.03148 0.00248 0.00967
O15 -0.03309 -0.00319 0.00999
O16 0.00099 -0.00598 -0.00299
O17 0.00123 -0.00001 -0.00188
O18 0.00058 -0.00012 0.00029
O19 0.00004 0.00046 -0.00127
O20 0.00000 -0.00005 -0.00191
O21 0.00035 -0.00080 -0.00056
O22 0.00091 0.00101 0.00059
O23 0.00017 0.00087 0.00442
O24 0.00163 0.00171 -0.00246
S1 0.00037 0.00009 -0.00076
S2 -0.00113 -0.00010 0.00167
S3 0.00008 0.00006 0.00411
S4 -0.00319 -0.00030 0.00102
Co1 -0.00033 0.00013 0.00160
Co2 -0.00051 -0.00011 0.00136
Sn1 -0.03297 -0.03027 -0.03805
Sn2 -0.05342 -0.00084 -0.07059
Sn3 -0.00202 0.00136 0.00158
Sn4 0.00779 -0.00053 0.00296
Sn5 -0.03436 0.03409 -0.04196
Sn6 0.00035 0.00076 -0.00796
Sn7 -0.00206 -0.00119 0.00190
Sn8 0.00006 0.00073 -0.00241

O3 moved by 0.00000 0.01500 0.00001; energy -77346.610043
N1 0.00043 0.00001 0.00036
N2 -0.00042 0.00000 -0.00058
N3 0.00002 -0.00113 0.00016
N4 0.00002 0.00113 0.00017
O1 -0.00593 0.00793 0.01692
O2 -0.00044 -0.01445 -0.00005
O3 -0.00188 -0.24715 0.00274
O4 0.00093 0.00939 -0.01869
O5 0.00012 -0.00177 0.00013
O6 0.00013 -0.00361 0.00020
O7 -0.00021 -0.00033 -0.00048
O8 0.00013 0.00241 0.00004
O9 0.00067 0.00049 0.00023
O10 0.00069 -0.00209 -0.00006
O11 0.00033 0.00762 0.00028
O12 -0.00250 -0.00059 0.00228
O13 0.00009 0.04044 0.00027
O14 0.00351 0.01535 -0.00923
O15 -0.00311 0.01475 0.00982
O16 -0.00170 0.00667 0.01674
O17 0.00090 0.00000 -0.00070
O18 0.00005 0.00454 0.00015
O19 -0.00020 0.00034 -0.00048
O20 0.00040 0.00001 -0.00028
O21 0.00069 -0.00047 0.00019
O22 0.00028 0.00214 -0.00050
O23 0.00737 0.00701 -0.01564
O24 0.00244 -0.00026 -0.00181
S1 0.00017 0.00001 -0.00042
S2 -0.00144 -0.00005 -0.00082
S3 0.00014 0.00000 0.00134
S4 -0.00221 0.00020 0.00075
Co1 -0.00055 -0.00003 0.00026
Co2 -0.00056 0.00004 0.00025
Sn1 0.03930 0.07158 0.02681
Sn2 0.00033 0.03460 -0.00040
Sn3 -0.00370 0.00034 0.00576
Sn4 0.00051 0.01013 0.00004
Sn5 -0.03859 0.07394 -0.02837
Sn6 -0.00043 -0.02734 -0.00156
Sn7 0.00370 0.00025 -0.00569
Sn8 0.00053 -0.01202 -0.00012

O3 moved by 0.00000 -0.01500 -0.00001; energy -77346.610041
N1 0.00040 0.00001 0.00037
N2 -0.00040 0.00000 -0.00058
N3 0.00002 -0.00109 0.00016
N4 0.00002 0.00109 0.00017
O1 0.00578 -0.00794 -0.01665
O2 0.00047 0.01451 0.00002
O3 -0.00678 0.24735 -0.01048
O4 -0.00089 -0.00951 0.01864
O5 0.00001 0.00209 0.00043
O6 0.00018 0.00397 0.00054
O7 -0.00020 -0.00030 -0.00054
O8 -0.00001 -0.00272 0.00054
O9 0.00044 0.00079 0.00011
O10 0.00078 0.00048 0.00083
O11 -0.00028 -0.00766 -0.00019
O12 0.00250 0.00058 -0.00205
O13 0.00000 -0.04057 -0.00012
O14 -0.00347 -0.01546 0.00949
O15 0.00296 -0.01462 -0.00946
O16 0.00120 -0.00654 -0.01621
O17 0.00089 0.00000 -0.00078
O18 0.00026 -0.00490 0.00056
O19 -0.00019 0.00032 -0.00054
O20 0.00043 -0.00001 -0.00055
O21 0.00042 -0.00081 0.00014
O22 0.00120 -0.00054 0.00127
O23 -0.00739 -0.00698 0.01586
O24 -0.00115 0.00027 0.00071
S1 -0.00010 -0.00001 -0.00010
S2 -0.00112 0.00005 0.00043
S3 0.00020 0.00000 0.00154
S4 -0.00171 -0.00019 -0.00135
Co1 -0.00055 -0.00020 0.00034
Co2 -0.00053 0.00018 0.00035
Sn1 -0.03525 -0.06608 -0.02364
Sn2 0.00016 -0.03519 0.00002
Sn3 0.00390 -0.00035 -0.00691
Sn4 -0.00078 -0.01043 0.00015
Sn5 0.04279 -0.07958 0.03182
Sn6 0.00035 0.02794 0.00061
Sn7 -0.00371 -0.00025 0.00487
Sn8 -0.00088 0.01232 0.00019

O3 moved by 0.00051 0.00241 0.01480; energy -77346.610051
N1 0.00068 0.00001 0.00067
N2 -0.00056 0.00000 -0.00056
N3 0.00003 -0.00119 0.00021
N4 0.00004 0.00120 0.00022
O1 -0.00440 0.01783 0.01298
O2 0.03349 -0.00121 0.02369
O3 -0.15966 -0.03421 -0.23787
O4 0.00434 -0.01781 0.00904
O5 0.00034 0.00008 0.00325
O6 0.00001 -0.00015 0.00204
O7 -0.00097 0.00016 0.00180
O8 0.00008 0.00030 0.00504
O9 0.00124 0.00020 0.00197
O10 0.00102 -0.00097 0.00187
O11 -0.00392 0.00138 -0.01160
O12 -0.00242 0.00209 0.00478
O13 -0.00653 0.00634 -0.01906
O14 0.01065 -0.00654 -0.01981
O15 0.00958 0.01193 -0.01654
O16 0.00280 0.01663 0.01345
O17 -0.00005 0.00002 0.00255
O18 0.00041 0.00022 0.00025
O19 -0.00089 -0.00007 0.00170
O20 0.00165 0.00006 0.00390
O21 0.00118 -0.00021 0.00205
O22 0.00245 0.00176 0.00323
O23 -0.00248 -0.01514 0.00666
O24 -0.00137 -0.00165 0.00197
S1 -0.00091 -0.00005 0.00127
S2 -0.00191 0.00009 -0.00529
S3 0.00036 -0.00011 -0.00626
S4 -0.00177 -0.00051 -0.00383
Co1 -0.00098 -0.00078 -0.00323
Co2 -0.00066 0.00075 -0.00296
Sn1 0.02897 0.03641 0.07112
Sn2 0.05873 0.00584 0.09223
Sn3 0.00395 -0.00053 -0.00709
Sn4 -0.00063 0.00136 -0.01373
Sn5 0.01883 -0.01791 0.06554
Sn6 -0.00342 -0.00421 0.02151
Sn7 0.00506 0.00069 -0.00886
Sn8 0.00765 -0.00205 0.00176

O3 moved by -0.00051 -0.00241 -0.01480; energy -77346.610027
N1 0.00015 0.00002 0.00006
N2 -0.00026 0.00000 -0.00060
N3 0.00001 -0.00102 0.00012
N4 0.00001 0.00103 0.00012
O1 0.00425 -0.01746 -0.01265
O2 -0.03253 0.00117 -0.02306
O3 0.16327 0.03184 0.24232
O4 -0.00432 0.01823 -0.00903
O5 -0.00020 0.00024 -0.00270
O6 0.00038 0.00052 -0.00124
O7 0.00057 -0.00080 -0.00283
O8 0.00005 -0.00063 -0.00449
O9 -0.00013 0.00108 -0.00164
O10 0.00044 -0.00064 -0.00112
O11 0.00399 -0.00143 0.01168
O12 0.00242 -0.00208 -0.00453
O13 0.00667 -0.00637 0.01936
O14 -0.01095 0.00650 0.02053
O15 -0.01014 -0.01196 0.01746
O16 -0.00334 -0.01713 -0.01317
O17 0.00184 -0.00001 -0.00404
O18 -0.00008 -0.00059 0.00051
O19 0.00051 0.00072 -0.00273
O20 -0.00082 -0.00006 -0.00476
O21 -0.00007 -0.00106 -0.00172
O22 -0.00097 -0.00015 -0.00245
O23 0.00258 0.01495 -0.00665
O24 0.00267 0.00164 -0.00308
S1 0.00098 0.00005 -0.00179
S2 -0.00065 -0.00009 0.00490
S3 -0.00002 0.00011 0.00916
S4 -0.00214 0.00052 0.00326
Co1 -0.00012 0.00056 0.00384
Co2 -0.00043 -0.00053 0.00358
Sn1 -0.02701 -0.03337 -0.07081
Sn2 -0.06499 -0.00617 -0.09876
Sn3 -0.00379 0.00054 0.00597
Sn4 0.00031 -0.00162 0.01382
Sn5 -0.01834 0.01706 -0.06630
Sn6 0.00334 0.00486 -0.02302
Sn7 -0.00515 -0.00071 0.00812
Sn8 -0.00796 0.00229 -0.00161

O4 moved by 0.00051 0.00241 0.01480; energy -77346.609992
N1 0.00067 0.00001 0.00059
N2 -0.00052 0.00000 -0.00056
N3 0.00003 -0.00119 0.00021
N4 0.00003 0.00119 0.00021
O1 -0.00125 -0.00033 0.00312
O2 0.00172 -0.00140 0.00276
O3 0.00257 -0.01696 0.00910
O4 0.16568 -0.04331 -0.25523
O5 -0.00421 0.01861 0.01563
O6 -0.00555 0.01112 -0.01368
O7 -0.00098 0.00005 0.00177
O8 -0.00447 -0.01638 0.00981
O9 0.00114 0.00027 0.00192
O10 0.00141 -0.00095 0.00223
O11 0.00252 0.00124 0.00348
O12 -0.00087 -0.00007 0.00393
O13 0.00501 0.02009 0.01559
O14 -0.03111 -0.00265 0.01956
O15 0.00440 0.00119 -0.01159
O16 0.00660 0.00631 -0.01828
O17 -0.00022 -0.00004 0.00253
O18 -0.00697 -0.00708 -0.01722
O19 -0.00120 -0.00026 0.00200
O20 0.00109 -0.00021 0.00425
O21 0.00114 -0.00027 0.00192
O22 0.00137 0.00093 0.00220
O23 -0.00202 0.00043 0.00447
O24 -0.00120 0.00004 0.00258
S1 -0.00131 0.00043 0.00004
S2 -0.00181 0.00000 -0.00486
S3 0.00080 0.00026 -0.00625
S4 -0.00122 0.00002 -0.00399
Co1 -0.00206 -0.00080 -0.00311
Co2 -0.00286 0.00099 -0.00436
Sn1 -0.00142 0.00185 -0.01459
Sn2 -0.01495 -0.01219 0.05590
Sn3 -0.07445 0.00573 0.11533
Sn4 0.00011 -0.00069 -0.00608
Sn5 -0.00814 -0.00217 0.00126
Sn6 -0.03063 0.03962 0.06517
Sn7 0.00317 -0.00409 0.01879
Sn8 -0.00006 0.00068 -0.00654

O4 moved by -0.00051 -0.00241 -0.01480; energy -77346.609962
N1 0.00016 0.00001 0.00013
N2 -0.00030 0.00000 -0.00060
N3 0.00001 -0.00103 0.00012
N4 0.00001 0.00104 0.00013
O1 0.00122 0.00032 -0.00316
O2 -0.00160 0.00146 -0.00261
O3 -0.00239 0.01677 -0.00872
O4 -0.17063 0.04081 0.26145
O5 0.00444 -0.01882 -0.01558
O6 0.00604 -0.01081 0.01460
O7 0.00057 -0.00068 -0.00280
O8 0.00465 0.01643 -0.00948
O9 -0.00003 0.00101 -0.00159
O10 0.00005 -0.00066 -0.00148
O11 -0.00237 -0.00128 -0.00331
O12 0.00089 0.00006 -0.00371
O13 -0.00469 -0.01971 -0.01486
O14 0.03033 0.00253 -0.01878
O15 -0.00463 -0.00120 0.01216
O16 -0.00707 -0.00628 0.01900
O17 0.00202 0.00004 -0.00402
O18 0.00743 0.00670 0.01807
O19 0.00082 0.00092 -0.00303
O20 -0.00026 0.00021 -0.00510
O21 -0.00003 -0.00101 -0.00159
O22 0.00010 0.00067 -0.00143
O23 0.00211 -0.00041 -0.00448
O24 0.00250 -0.00004 -0.00368
S1 0.00139 -0.00044 -0.00056
S2 -0.00075 0.00000 0.00447
S3 -0.00046 -0.00027 0.00915
S4 -0.00269 0.00000 0.00340
Co1 0.00097 0.00058 0.00373
Co2 0.00180 -0.00078 0.00500
Sn1 0.00139 -0.00180 0.01411
Sn2 0.01471 0.01146 -0.05754
Sn3 0.08140 -0.00539 -0.12246
Sn4 -0.00046 0.00038 0.00619
Sn5 0.00812 0.00211 -0.00183
Sn6 0.02884 -0.03662 -0.06616
Sn7 -0.00330 0.00412 -0.01977
Sn8 -0.00030 -0.00037 0.00664

O4 moved by 0.01500 0.00000 0.00000; energy -77346.610133
N1 0.00032 0.00001 0.00031
N2 -0.00037 0.00000 -0.00059
N3 0.00002 -0.00108 0.00015
N4 0.00002 0.00108 0.00015
O1 0.00021 0.00000 -0.00063
O2 -0.00037 0.00202 -0.00199
O3 -0.00105 0.00098 0.00435
O4 -0.23531 -0.00006 0.17994
O5 -0.00070 -0.00591 -0.00294
O6 0.02890 -0.00106 0.00880
O7 0.00006 -0.00045 -0.00137
O8 -0.00071 0.00591 -0.00293
O9 0.00035 0.00077 -0.00044
O10 0.00060 -0.00077 -0.00013
O11 -0.00037 -0.00201 -0.00199
O12 0.00022 0.00000 -0.00121
O13 -0.00105 -0.00098 0.00434
O14 0.04589 0.00001 -0.03249
O15 0.00010 0.00000 0.00402
O16 -0.00253 -0.00001 0.00688
O17 0.00130 0.00000 -0.00206
O18 0.02890 0.00105 0.00880
O19 0.00006 0.00046 -0.00137
O20 0.00066 0.00000 -0.00300
O21 0.00035 -0.00077 -0.00044
O22 0.00060 0.00076 -0.00013
O23 0.00007 0.00001 -0.00026
O24 0.00120 0.00000 -0.00177
S1 -0.00016 0.00000 -0.00027
S2 -0.00110 0.00000 0.00141
S3 0.00022 0.00000 0.00443
S4 -0.00237 0.00001 0.00097
Co1 0.00013 0.00037 0.00140
Co2 0.00013 -0.00037 0.00140
Sn1 -0.00794 0.00000 0.00231
Sn2 0.03990 0.04194 -0.04005
Sn3 0.06489 0.00003 -0.08831
Sn4 0.00045 -0.00013 0.00220
Sn5 -0.00050 0.00000 -0.00259
Sn6 0.03990 -0.04191 -0.04008
Sn7 -0.00136 0.00000 -0.00701
Sn8 0.00045 0.00012 0.00220

O4 moved by -0.01500 0.00000 0.00000; energy -77346.610138
N1 0.00051 0.00001 0.00041
N2 -0.00045 0.00000 -0.00057
N3 0.00003 -0.00114 0.00018
N4 0.00003 0.00114 0.00018
O1 -0.00024 0.00000 0.00058
O2 0.00047 -0.00201 0.00216
O3 0.00111 -0.00083 -0.00421
O4 0.23424 0.00006 -0.17705
O5 0.00073 0.00623 0.00352
O6 -0.02849 0.00084 -0.00831
O7 -0.00046 -0.00018 0.00034
O8 0.00073 -0.00623 0.00352
O9 0.00076 0.00051 0.00077
O10 0.00086 -0.00084 0.00088
O11 0.00048 0.00202 0.00216
O12 -0.00019 0.00000 0.00143
O13 0.00111 0.00083 -0.00421
O14 -0.04673 -0.00001 0.03427
O15 -0.00036 0.00000 -0.00340
O16 0.00203 0.00000 -0.00613
O17 0.00050 0.00000 0.00057
O18 -0.02849 -0.00084 -0.00832
O19 -0.00046 0.00019 0.00034
O20 0.00017 0.00000 0.00215
O21 0.00075 -0.00051 0.00077
O22 0.00086 0.00083 0.00089
O23 0.00005 0.00001 0.00019
O24 0.00011 0.00000 0.00067
S1 0.00023 0.00000 -0.00028
S2 -0.00145 0.00000 -0.00179
S3 0.00013 0.00000 -0.00152
S4 -0.00154 0.00001 -0.00154
Co1 -0.00124 -0.00059 -0.00080
Co2 -0.00124 0.00058 -0.00079
Sn1 0.00815 0.00000 -0.00282
Sn2 -0.04077 -0.04507 0.04006
Sn3 -0.06158 -0.00003 0.08149
Sn4 -0.00082 -0.00017 -0.00209
Sn5 0.00061 0.00000 0.00202
Sn6 -0.04077 0.04504 0.04010
Sn7 0.00148 0.00000 0.00629
Sn8 -0.00082 0.00017 -0.00209

O5 moved by 0.01500 0.00000 0.00000; energy -77346.610426
N1 0.00062 0.00020 -0.00003
N2 -0.00046 -0.00008 -0.00055
N3 0.00002 -0.00113 0.00017
N4 0.00002 0.00114 0.00017
O1 -0.00029 0.00000 0.00060
O2 0.00024 0.00007 0.00076
O3 0.00010 0.00008 0.00040
O4 -0.00065 0.00072 -0.00443
O5 -0.19626 -0.02016 -0.14203
O6 0.04803 -0.00359 0.02911
O7 0.00063 -0.00159 0.00060
O8 -0.00331 0.00045 -0.00451
O9 0.00067 0.00056 0.00052
O10 0.00085 -0.00085 0.00073
O11 0.00020 -0.00007 0.00092
O12 -0.00014 -0.00001 0.00092
O13 0.00006 -0.00010 0.00013
O14 -0.00034 0.00169 0.00166
O15 -0.00042 -0.00186 0.00199
O16 -0.00024 -0.00072 -0.00443
O17 -0.00064 -0.00141 -0.00105
O18 0.00018 -0.00074 -0.00287
O19 -0.00562 -0.00090 0.00107
O20 0.01098 0.00105 -0.00436
O21 0.00067 -0.00056 0.00052
O22 0.00085 0.00084 0.00074
O23 -0.00013 0.00001 0.00056
O24 0.00031 0.00001 0.00007
S1 0.01890 -0.00519 -0.00501
S2 -0.00138 -0.00001 -0.00114
S3 0.00650 0.00295 0.00077
S4 -0.00180 0.00001 -0.00105
Co1 -0.00162 0.00337 -0.00113
Co2 0.03701 -0.00062 0.05871
Sn1 0.00065 0.00005 -0.00158
Sn2 -0.00786 -0.00093 -0.00328
Sn3 0.05557 0.06350 0.04873
Sn4 -0.00025 -0.00015 -0.00123
Sn5 0.00073 -0.00006 -0.00177
Sn6 -0.00081 0.00059 0.00183
Sn7 0.03870 -0.03668 0.03005
Sn8 -0.00030 0.00015 -0.00127

O5 moved by -0.01500 0.00000 0.00000; energy -77346.610429
N1 0.00021 -0.00017 0.00075
N2 -0.00036 0.00007 -0.00060
N3 0.00002 -0.00108 0.00015
N4 0.00002 0.00108 0.00017
O1 0.00026 0.00001 -0.00064
O2 -0.00012 -0.00002 -0.00061
O3 0.00005 -0.00002 -0.00012
O4 0.00078 -0.00078 0.00453
O5 0.19528 0.01975 0.14234
O6 -0.04694 0.00386 -0.02710
O7 -0.00106 0.00098 -0.00165
O8 0.00343 -0.00080 0.00510
O9 0.00044 0.00072 -0.00019
O10 0.00061 -0.00076 0.00002
O11 -0.00008 0.00003 -0.00077
O12 0.00016 0.00001 -0.00070
O13 0.00009 0.00003 0.00012
O14 0.00023 -0.00164 -0.00111
O15 0.00015 0.00181 -0.00133
O16 -0.00014 0.00080 0.00496
O17 0.00242 0.00141 -0.00046
O18 0.00009 0.00039 0.00355
O19 0.00521 0.00149 -0.00201
O20 -0.01020 -0.00091 0.00332
O21 0.00043 -0.00072 -0.00019
O22 0.00062 0.00075 0.00002
O23 0.00023 0.00000 -0.00060
O24 0.00099 -0.00001 -0.00118
S1 -0.01880 0.00504 0.00427
S2 -0.00118 0.00000 0.00075
S3 -0.00606 -0.00289 0.00218
S4 -0.00211 0.00001 0.00047
Co1 0.00049 -0.00366 0.00171
Co2 -0.03919 0.00088 -0.06140
Sn1 -0.00060 -0.00005 0.00109
Sn2 0.00747 0.00033 0.00207
Sn3 -0.05455 -0.06035 -0.04805
Sn4 -0.00010 -0.00015 0.00134
Sn5 -0.00069 0.00006 0.00117
Sn6 0.00054 0.00001 -0.00298
Sn7 -0.03801 0.03436 -0.02974
Sn8 -0.00005 0.00015 0.00137

O5 moved by 0.00000 0.01500 0.00001; energy -77346.610152
N1 0.00007 -0.00001 0.00103
N2 -0.00018 0.00000 -0.00066
N3 0.00001 -0.00100 0.00016
N4 0.00002 0.00100 0.00018
O1 -0.00001 0.00004 0.00001
O2 0.00011 -0.00022 0.00023
O3 0.00018 -0.00190 0.00039
O4 -0.00608 0.00714 0.01825
O5 -0.02516 -0.23295 -0.03650
O6 0.00008 -0.01645 0.00105
O7 -0.00225 0.00306 -0.00126
O8 -0.00058 0.04280 -0.00153
O9 0.00059 0.00064 0.00027
O10 0.00075 -0.00079 0.00045
O11 0.00008 0.00018 0.00021
O12 -0.00001 0.00000 0.00026
O13 0.00004 0.00252 0.00009
O14 -0.00201 -0.00024 0.00222
O15 0.00203 -0.00056 -0.00139
O16 0.00677 0.01086 -0.01833
O17 -0.00002 0.00056 -0.00366
O18 -0.00001 0.00562 -0.00107
O19 0.00022 -0.00225 -0.00438
O20 0.00436 0.00377 -0.01313
O21 0.00058 -0.00064 0.00026
O22 0.00075 0.00079 0.00045
O23 -0.00007 0.00000 0.00021
O24 0.00057 0.00000 -0.00042
S1 -0.00927 0.01212 0.00915
S2 -0.00132 0.00000 -0.00046
S3 0.00545 -0.00274 0.01143
S4 -0.00191 0.00001 -0.00042
Co1 0.00221 -0.01024 0.00582
Co2 -0.00084 0.01739 0.00083
Sn1 0.00043 -0.00014 -0.00201
Sn2 -0.00112 0.01016 -0.00097
Sn3 0.06248 0.10759 0.04902
Sn4 -0.00019 -0.00023 -0.00023
Sn5 -0.00035 0.00002 0.00072
Sn6 -0.00054 -0.01206 -0.00129
Sn7 -0.03565 0.05598 -0.01477
Sn8 -0.00018 0.00022 -0.00021

O5 moved by 0.00000 -0.01500 -0.00001; energy -77346.610152
N1 0.00076 0.00004 -0.00032
N2 -0.00064 -0.00001 -0.00050
N3 0.00003 -0.00121 0.00016
N4 0.00003 0.00122 0.00015
O1 -0.00003 -0.00003 -0.00004
O2 0.00001 0.00028 -0.00008
O3 -0.00002 0.00197 -0.00008
O4 0.00607 -0.00722 -0.01778
O5 0.01489 0.23231 0.02846
O6 0.00005 0.01684 -0.00064
O7 0.00188 -0.00374 0.00021
O8 0.00066 -0.04270 0.00202
O9 0.00052 0.00064 0.00007
O10 0.00071 -0.00082 0.00031
O11 0.00005 -0.00023 -0.00006
O12 0.00004 0.00000 -0.00004
O13 0.00014 -0.00261 0.00020
O14 0.00189 0.00022 -0.00170
O15 -0.00233 0.00059 0.00203
O16 -0.00739 -0.01084 0.01944
O17 0.00181 -0.00057 0.00216
O18 0.00025 -0.00600 0.00176
O19 -0.00069 0.00280 0.00349
O20 -0.00343 -0.00385 0.01216
O21 0.00052 -0.00064 0.00007
O22 0.00072 0.00081 0.00031
O23 0.00018 0.00001 -0.00025
O24 0.00073 0.00000 -0.00069
S1 0.00951 -0.01206 -0.00998
S2 -0.00124 -0.00001 0.00008
S3 -0.00506 0.00288 -0.00850
S4 -0.00200 0.00001 -0.00017
Co1 -0.00320 0.01004 -0.00507
Co2 0.00037 -0.01730 0.00069
Sn1 -0.00040 0.00014 0.00152
Sn2 0.00103 -0.01080 -0.00003
Sn3 -0.05659 -0.10072 -0.04546
Sn4 -0.00016 -0.00007 0.00033
Sn5 0.00037 -0.00002 -0.00133
Sn6 0.00035 0.01270 0.00004
Sn7 0.03980 -0.06209 0.01676
Sn8 -0.00017 0.00008 0.00031

O5 moved by 0.00051 0.00241 0.01480; energy -77346.609918
N1 0.00074 0.00014 0.00011
N2 -0.00045 -0.00010 -0.00056
N3 0.00004 -0.00119 0.00022
N4 0.00002 0.00121 0.00017
O1 -0.00135 -0.00011 0.00305
O2 0.00109 0.00010 0.00292
O3 0.00098 -0.00043 0.00316
O4 -0.00424 0.01961 0.01585
O5 -0.14881 -0.07212 -0.25002
O6 0.03066 -0.00741 0.01811
O7 0.00037 -0.00362 -0.00045
O8 -0.00494 0.00853 -0.01765
O9 0.00109 0.00029 0.00175
O10 0.00129 -0.00100 0.00199
O11 0.00131 -0.00011 0.00329
O12 -0.00075 -0.00003 0.00368
O13 0.00198 0.00063 0.00488
O14 -0.00234 0.00139 0.00313
O15 -0.00141 -0.00159 0.00250
O16 -0.00211 -0.01663 0.00754
O17 -0.00246 -0.00226 0.00057
O18 -0.00479 0.00318 -0.01182
O19 -0.01005 -0.00886 0.01518
O20 0.00048 -0.00769 -0.00415
O21 0.00109 -0.00028 0.00176
O22 0.00128 0.00099 0.00199
O23 -0.00100 0.00012 0.00290
O24 -0.00089 0.00002 0.00217
S1 -0.00083 0.00913 -0.00464
S2 -0.00176 -0.00002 -0.00442
S3 0.01127 0.01331 -0.00144
S4 -0.00130 0.00001 -0.00360
Co1 0.00311 0.00193 0.00918
Co2 0.06007 0.00250 0.10077
Sn1 -0.00007 0.00050 -0.00682
Sn2 0.00185 0.00245 -0.01581
Sn3 0.05229 0.06432 0.07890
Sn4 -0.00026 -0.00019 -0.00559
Sn5 -0.00014 -0.00053 -0.00619
Sn6 0.00825 -0.00251 0.00176
Sn7 0.01101 -0.00387 0.05139
Sn8 -0.00036 0.00020 -0.00575

O5 moved by -0.00051 -0.00241 -0.01480; energy -77346.609885
N1 0.00009 -0.00012 0.00062
N2 -0.00037 0.00009 -0.00060
N3 0.00000 -0.00103 0.00010
N4 0.00002 0.00102 0.00017
O1 0.00131 0.00011 -0.00308
O2 -0.00097 -0.00004 -0.00276
O3 -0.00083 0.00048 -0.00287
O4 0.00414 -0.01916 -0.01514
O5 0.15140 0.06784 0.25612
O6 -0.02964 0.00760 -0.01720
O7 -0.00077 0.00305 -0.00058
O8 0.00496 -0.00883 0.01816
O9 0.00002 0.00099 -0.00141
O10 0.00017 -0.00061 -0.00123
O11 -0.00118 0.00007 -0.00313
O12 0.00077 0.00003 -0.00346
O13 -0.00180 -0.00068 -0.00458
O14 0.00219 -0.00140 -0.00258
O15 0.00114 0.00159 -0.00188
O16 0.00162 0.01641 -0.00681
O17 0.00431 0.00230 -0.00206
O18 0.00504 -0.00355 0.01247
O19 0.00979 0.00964 -0.01658
O20 0.00026 0.00772 0.00333
O21 0.00001 -0.00099 -0.00142
O22 0.00019 0.00061 -0.00122
O23 0.00110 -0.00011 -0.00293
O24 0.00219 -0.00002 -0.00327
S1 0.00090 -0.00905 0.00421
S2 -0.00081 0.00001 0.00403
S3 -0.01105 -0.01341 0.00429
S4 -0.00261 0.00000 0.00302
Co1 -0.00419 -0.00225 -0.00858
Co2 -0.06692 -0.00182 -0.10673
Sn1 0.00011 -0.00050 0.00631
Sn2 -0.00196 -0.00298 0.01463
Sn3 -0.04929 -0.06021 -0.07919
Sn4 -0.00009 -0.00012 0.00568
Sn5 0.00016 0.00052 0.00559
Sn6 -0.00840 0.00303 -0.00292
Sn7 -0.01101 0.00367 -0.05234
Sn8 0.00000 0.00011 0.00584

O6 moved by 0.01500 0.00000 0.00000; energy -77346.610284
N1 0.00050 0.00002 0.00051
N2 -0.00046 -0.00001 -0.00058
N3 0.00003 -0.00113 0.00018
N4 0.00003 0.00114 0.00018
O1 -0.00047 -0.00013 0.00102
O2 0.00024 0.00005 0.00106
O3 0.00131 0.00000 -0.00010
O4 0.02880 0.00467 -0.00738
O5 0.04716 0.00019 0.02860
O6 -0.21504 0.02586 -0.14353
O7 -0.00011 -0.00062 -0.00016
O8 0.00012 -0.00001 -0.00468
O9 0.00076 0.00050 0.00080
O10 0.00094 -0.00088 0.00100
O11 0.00028 -0.00002 0.00186
O12 -0.00025 -0.00006 0.00152
O13 -0.00034 0.00007 0.00044
O14 -0.00105 0.00545 0.00323
O15 -0.00095 -0.00529 0.00275
O16 0.02822 -0.00476 -0.00814
O17 0.00048 -0.00026 0.00009
O18 -0.00270 -0.00074 -0.00646
O19 -0.00145 -0.00040 0.00081
O20 0.00115 -0.00106 -0.00028
O21 0.00077 -0.00050 0.00079
O22 0.00092 0.00087 0.00100
O23 -0.00025 0.00014 0.00096
O24 0.00007 0.00005 0.00055
S1 -0.00039 0.00146 -0.00110
S2 -0.00147 -0.00001 -0.00187
S3 0.00109 0.00142 -0.00065
S4 -0.00167 0.00000 -0.00160
Co1 0.00029 -0.00001 0.00217
Co2 -0.00414 0.00091 -0.00314
Sn1 0.00181 0.00117 -0.00256
Sn2 0.04222 -0.00046 0.06106
Sn3 0.04516 -0.04281 0.04035
Sn4 -0.00028 -0.00016 -0.00206
Sn5 0.00164 -0.00113 -0.00246
Sn6 0.00045 -0.00032 0.00599
Sn7 0.02708 0.01665 0.03225
Sn8 -0.00052 0.00017 -0.00236

O6 moved by -0.01500 0.00000 0.00000; energy -77346.610280
N1 0.00033 0.00000 0.00022
N2 -0.00036 0.00000 -0.00057
N3 0.00002 -0.00108 0.00014
N4 0.00002 0.00109 0.00016
O1 0.00043 0.00014 -0.00104
O2 -0.00012 0.00001 -0.00089
O3 -0.00118 0.00006 0.00036
O4 -0.02860 -0.00407 0.00778
O5 -0.04781 0.00018 -0.02927
O6 0.21521 -0.02669 0.14307
O7 -0.00029 0.00000 -0.00087
O8 0.00003 -0.00028 0.00525
O9 0.00035 0.00078 -0.00046
O10 0.00052 -0.00073 -0.00024
O11 -0.00015 -0.00002 -0.00170
O12 0.00027 0.00006 -0.00129
O13 0.00051 -0.00014 -0.00012
O14 0.00085 -0.00542 -0.00269
O15 0.00059 0.00525 -0.00209
O16 -0.02855 0.00418 0.00898
O17 0.00132 0.00027 -0.00157
O18 0.00300 0.00034 0.00714
O19 0.00107 0.00106 -0.00185
O20 -0.00030 0.00107 -0.00057
O21 0.00034 -0.00077 -0.00046
O22 0.00055 0.00073 -0.00023
O23 0.00035 -0.00013 -0.00099
O24 0.00124 -0.00005 -0.00164
S1 0.00044 -0.00141 0.00065
S2 -0.00109 0.00000 0.00147
S3 -0.00077 -0.00146 0.00355
S4 -0.00224 0.00001 0.00101
Co1 -0.00136 -0.00025 -0.00154
Co2 0.00314 -0.00067 0.00381
Sn1 -0.00180 -0.00116 0.00206
Sn2 -0.03999 -0.00023 -0.05789
Sn3 -0.04610 0.04578 -0.04284
Sn4 -0.00008 -0.00014 0.00215
Sn5 -0.00164 0.00112 0.00185
Sn6 -0.00050 0.00091 -0.00720
Sn7 -0.02780 -0.01843 -0.03403
Sn8 0.00016 0.00013 0.00245

O6 moved by 0.00000 0.01500 0.00001; energy -77346.610361
N1 0.00032 -0.00003 0.00081
N2 -0.00044 0.00001 -0.00059
N3 0.00002 -0.00105 0.00017
N4 0.00002 0.00106 0.00018
O1 0.00000 0.00001 0.00030
O2 0.00014 -0.00160 0.00046
O3 0.00022 -0.00375 0.00042
O4 -0.00098 0.01253 0.00935
O5 -0.00364 -0.01652 -0.00439
O6 0.03052 -0.20522 0.00789
O7 -0.00078 0.00083 -0.00070
O8 0.00066 0.00565 -0.00216
O9 0.00061 0.00061 0.00035
O10 0.00077 -0.00080 0.00052
O11 0.00015 0.00203 0.00036
O12 -0.00010 0.00001 0.00043
O13 0.00015 0.00468 0.00051
O14 -0.00165 0.00517 0.01589
O15 0.00148 0.00733 -0.01380
O16 0.00068 0.01533 -0.00772
O17 0.00048 0.00002 -0.00196
O18 0.00074 0.04248 0.00236
O19 -0.00061 -0.00024 -0.00088
O20 -0.00119 0.00058 -0.00437
O21 0.00061 -0.00061 0.00035
O22 0.00077 0.00079 0.00053
O23 -0.00021 0.00001 0.00026
O24 0.00047 0.00000 -0.00017
S1 -0.00203 0.00253 0.00608
S2 -0.00134 0.00000 -0.00068
S3 0.00406 -0.00027 0.00447
S4 -0.00183 0.00001 -0.00061
Co1 0.00043 -0.00332 0.00181
Co2 0.00102 0.00193 0.00294
Sn1 0.00362 0.00025 -0.00608
Sn2 -0.00094 0.03452 -0.00284
Sn3 -0.04816 0.07994 -0.02272
Sn4 -0.00020 -0.00016 -0.00059
Sn5 -0.00346 0.00028 0.00410
Sn6 -0.00221 -0.02537 -0.00354
Sn7 0.02199 0.04021 0.01383
Sn8 -0.00017 0.00017 -0.00057

O6 moved by 0.00000 -0.01500 -0.00001; energy -77346.610364
N1 0.00051 0.00006 -0.00009
N2 -0.00038 -0.00002 -0.00056
N3 0.00002 -0.00116 0.00016
N4 0.00003 0.00117 0.00016
O1 -0.00003 0.00000 -0.00034
O2 -0.00003 0.00166 -0.00031
O3 -0.00005 0.00382 -0.00013
O4 0.00091 -0.01269 -0.00884
O5 0.00378 0.01677 0.00513
O6 -0.02190 0.20381 -0.00132
O7 0.00037 -0.00146 -0.00034
O8 -0.00046 -0.00597 0.00279
O9 0.00049 0.00067 -0.00002
O10 0.00069 -0.00081 0.00023
O11 -0.00003 -0.00207 -0.00022
O12 0.00013 -0.00002 -0.00022
O13 0.00002 -0.00476 -0.00022
O14 0.00156 -0.00533 -0.01522
O15 -0.00175 -0.00720 0.01461
O16 -0.00127 -0.01524 0.00870
O17 0.00131 -0.00002 0.00045
O18 -0.00035 -0.04267 -0.00151
O19 0.00020 0.00089 -0.00014
O20 0.00201 -0.00059 0.00343
O21 0.00049 -0.00066 -0.00002
O22 0.00069 0.00081 0.00023
O23 0.00032 0.00000 -0.00030
O24 0.00083 0.00000 -0.00094
S1 0.00215 -0.00250 -0.00676
S2 -0.00121 0.00000 0.00031
S3 -0.00366 0.00028 -0.00153
S4 -0.00208 0.00001 0.00004
Co1 -0.00153 0.00310 -0.00117
Co2 -0.00216 -0.00171 -0.00239
Sn1 -0.00361 -0.00026 0.00562
Sn2 0.00025 -0.03514 0.00091
Sn3 0.04366 -0.07420 0.01823
Sn4 -0.00015 -0.00015 0.00071
Sn5 0.00347 -0.00027 -0.00468
Sn6 0.00192 0.02601 0.00206
Sn7 -0.02497 -0.04422 -0.01715
Sn8 -0.00018 0.00013 0.00069

O6 moved by 0.00051 0.00241 0.01480; energy -77346.610298
N1 0.00063 -0.00004 0.00086
N2 -0.00059 0.00001 -0.00057
N3 0.00003 -0.00116 0.00021
N4 0.00003 0.00117 0.00022
O1 -0.00136 -0.00004 0.00318
O2 0.00080 -0.00022 0.00336
O3 -0.00011 -0.00075 0.00183
O4 0.00944 0.01296 -0.01499
O5 0.02844 -0.00161 0.01696
O6 -0.14605 -0.02601 -0.20791
O7 0.00037 0.00000 0.00064
O8 -0.00299 0.00220 -0.01208
O9 0.00117 0.00024 0.00202
O10 0.00134 -0.00102 0.00221
O11 0.00060 0.00034 0.00480
O12 -0.00079 -0.00011 0.00426
O13 0.00012 0.00094 0.00009
O14 0.00207 0.01609 0.01328
O15 0.00282 -0.01342 0.00653
O16 0.01000 -0.00727 -0.01876
O17 0.00024 -0.00002 0.00213
O18 -0.00655 0.00472 -0.01844
O19 -0.00153 -0.00031 0.00147
O20 0.00319 -0.00209 0.00269
O21 0.00118 -0.00024 0.00201
O22 0.00134 0.00103 0.00223
O23 -0.00089 0.00006 0.00297
O24 -0.00109 0.00009 0.00269
S1 -0.00142 0.00837 0.00681
S2 -0.00184 -0.00001 -0.00513
S3 -0.00037 0.00047 -0.00501
S4 -0.00113 -0.00002 -0.00417
Co1 0.00345 -0.00153 0.00481
Co2 0.00021 0.00194 -0.00759
Sn1 0.00511 0.00071 -0.00902
Sn2 0.05416 0.00499 0.09349
Sn3 0.01916 -0.00977 0.05913
Sn4 -0.00050 -0.00018 -0.00652
Sn5 0.00335 -0.00061 -0.00679
Sn6 -0.00201 -0.00517 0.02126
Sn7 0.02088 0.01509 0.06171
Sn8 -0.00092 0.00021 -0.00689

O6 moved by -0.00051 -0.00241 -0.01480; energy -77346.610310
N1 0.00020 0.00007 -0.00014
N2 -0.00023 -0.00001 -0.00059
N3 0.00001 -0.00105 0.00011
N4 0.00001 0.00106 0.00012
O1 0.00133 0.00005 -0.00321
O2 -0.00068 0.00027 -0.00320
O3 0.00019 0.00080 -0.00160
O4 -0.00909 -0.01285 0.01495
O5 -0.02902 0.00208 -0.01660
O6 0.14279 0.02868 0.20359
O7 -0.00079 -0.00063 -0.00167
O8 0.00315 -0.00248 0.01268
O9 -0.00006 0.00103 -0.00168
O10 0.00012 -0.00059 -0.00145
O11 -0.00048 -0.00037 -0.00462
O12 0.00081 0.00010 -0.00403
O13 0.00003 -0.00100 0.00015
O14 -0.00214 -0.01562 -0.01235
O15 -0.00308 0.01310 -0.00573
O16 -0.01026 0.00726 0.01924
O17 0.00156 0.00002 -0.00362
O18 0.00688 -0.00519 0.01909
O19 0.00113 0.00095 -0.00249
O20 -0.00238 0.00211 -0.00359
O21 -0.00007 -0.00103 -0.00168
O22 0.00013 0.00057 -0.00146
O23 0.00100 -0.00005 -0.00300
O24 0.00239 -0.00009 -0.00378
S1 0.00154 -0.00852 -0.00757
S2 -0.00073 0.00000 0.00473
S3 0.00073 -0.00046 0.00790
S4 -0.00278 0.00003 0.00357
Co1 -0.00457 0.00131 -0.00424
Co2 -0.00134 -0.00171 0.00821
Sn1 -0.00501 -0.00070 0.00849
Sn2 -0.04874 -0.00597 -0.08916
Sn3 -0.01910 0.00996 -0.05986
Sn4 0.00014 -0.00012 0.00661
Sn5 -0.00331 0.00061 0.00618
Sn6 0.00176 0.00571 -0.02212
Sn7 -0.02257 -0.01742 -0.06315
Sn8 0.00056 0.00009 0.00697

O7 moved by 0.01500 0.00000 0.00000; energy -77346.609091
N1 -0.00010 -0.00137 0.00039
N2 0.00066 0.00055 -0.00002
N3 0.00005 -0.00072 -0.00003
N4 0.00002 0.00061 0.00055
O1 0.00028 0.00000 -0.00070
O2 -0.00019 0.00001 -0.00062
O3 -0.00021 0.00003 -0.00062
O4 0.00029 0.00073 -0.00080
O5 0.00090 -0.00192 0.00114
O6 0.00025 -0.00040 0.00105
O7 -0.37519 0.30407 0.06213
O8 -0.00530 -0.00060 -0.00966
O9 0.00045 0.00071 -0.00014
O10 0.00060 -0.00075 0.00001
O11 -0.00018 0.00000 -0.00060
O12 0.00018 -0.00001 -0.00069
O13 -0.00015 -0.00003 -0.00056
O14 0.00022 0.00013 -0.00040
O15 0.00016 -0.00013 -0.00029
O16 0.00019 -0.00081 -0.00071
O17 0.04358 -0.05151 -0.00929
O18 -0.00110 0.00023 -0.00087
O19 -0.01961 0.01776 0.00643
O20 0.03765 -0.02693 0.02887
O21 0.00040 -0.00080 -0.00020
O22 0.00060 0.00075 0.00001
O23 0.00028 0.00001 -0.00066
O24 0.00101 0.00000 -0.00118
S1 0.00614 0.00180 0.00137
S2 -0.00116 0.00011 0.00061
S3 0.27466 -0.23810 -0.03852
S4 -0.00210 0.00000 0.00050
Co1 0.03728 -0.00842 -0.03974
Co2 -0.00652 0.00525 -0.00092
Sn1 -0.00004 0.00002 0.00111
Sn2 -0.00063 -0.00030 0.00010
Sn3 0.00559 -0.00386 -0.00491
Sn4 -0.00013 -0.00016 0.00134
Sn5 -0.00005 -0.00002 0.00104
Sn6 -0.00022 0.00032 0.00129
Sn7 0.00157 0.00363 0.00287
Sn8 -0.00014 0.00016 0.00133

O7 moved by -0.01500 0.00000 0.00000; energy -77346.609138
N1 0.00093 0.00143 0.00032
N2 -0.00148 -0.00057 -0.00114
N3 -0.00001 -0.00150 0.00036
N4 0.00003 0.00162 -0.00021
O1 -0.00032 0.00001 0.00067
O2 0.00031 0.00005 0.00078
O3 0.00037 0.00003 0.00092
O4 -0.00023 -0.00073 0.00102
O5 -0.00078 0.00221 -0.00062
O6 0.00007 0.00075 -0.00031
O7 0.36660 -0.28434 -0.06656
O8 0.00553 0.00031 0.01022
O9 0.00066 0.00057 0.00048
O10 0.00086 -0.00086 0.00075
O11 0.00030 -0.00005 0.00076
O12 -0.00015 0.00000 0.00091
O13 0.00032 -0.00004 0.00084
O14 -0.00033 -0.00013 0.00094
O15 -0.00045 0.00013 0.00093
O16 -0.00067 0.00080 0.00141
O17 -0.04072 0.04976 0.00660
O18 0.00142 -0.00058 0.00161
O19 0.01904 -0.01590 -0.00764
O20 -0.03657 0.02607 -0.02888
O21 0.00071 -0.00048 0.00053
O22 0.00087 0.00085 0.00076
O23 -0.00018 0.00000 0.00063
O24 0.00029 0.00000 0.00009
S1 -0.00608 -0.00160 -0.00184
S2 -0.00140 -0.00012 -0.00101
S3 -0.26397 0.21816 0.04130
S4 -0.00181 0.00002 -0.00109
Co1 -0.04159 0.00893 0.04426
Co2 0.00524 -0.00500 0.00168
Sn1 0.00007 -0.00002 -0.00161
Sn2 0.00044 -0.00031 -0.00132
Sn3 -0.00536 0.00387 0.00377
Sn4 -0.00022 -0.00014 -0.00125
Sn5 0.00007 0.00002 -0.00166
Sn6 0.00003 0.00029 -0.00251
Sn7 -0.00161 -0.00365 -0.00364
Sn8 -0.00022 0.00014 -0.00124

O7 moved by 0.00000 0.01500 0.00001; energy -77346.607909
N1 0.00040 0.00171 0.00044
N2 -0.00091 -0.00083 -0.00102
N3 0.00010 -0.00152 0.00048
N4 -0.00005 0.00185 -0.00032
O1 -0.00020 0.00001 0.00041
O2 0.00022 0.00004 0.00051
O3 0.00026 0.00001 0.00063
O4 -0.00011 -0.00068 0.00060
O5 -0.00121 0.00358 -0.00359
O6 -0.00014 0.00133 0.00052
O7 0.27827 -0.52504 -0.02126
O8 0.00122 -0.00276 0.00911
O9 0.00058 0.00064 0.00030
O10 0.00082 -0.00085 0.00062
O11 0.00021 -0.00003 0.00050
O12 -0.00009 0.00001 0.00059
O13 0.00022 -0.00003 0.00054
O14 -0.00022 0.00000 0.00074
O15 -0.00030 0.00002 0.00067
O16 -0.00036 0.00069 0.00077
O17 -0.01628 0.00309 -0.00450
O18 0.00088 -0.00075 0.00088
O19 -0.01684 0.08154 -0.00969
O20 -0.02107 0.00069 -0.01445
O21 0.00067 -0.00047 0.00041
O22 0.00082 0.00084 0.00062
O23 -0.00009 0.00000 0.00039
O24 0.00042 0.00000 -0.00014
S1 0.00577 0.01313 0.00664
S2 -0.00134 -0.00024 -0.00060
S3 -0.22493 0.42900 0.02074
S4 -0.00187 0.00003 -0.00083
Co1 0.00703 0.00316 -0.00042
Co2 -0.00917 -0.00902 0.01554
Sn1 0.00008 -0.00002 -0.00110
Sn2 0.00003 -0.00023 -0.00094
Sn3 -0.00331 0.00362 0.00439
Sn4 -0.00021 -0.00013 -0.00075
Sn5 0.00005 0.00002 -0.00113
Sn6 -0.00002 0.00025 -0.00181
Sn7 0.00089 -0.00275 -0.00370
Sn8 -0.00021 0.00013 -0.00076

O7 moved by 0.00000 -0.01500 -0.00001; energy -77346.607724
N1 0.00043 -0.00165 0.00028
N2 0.00008 0.00083 -0.00015
N3 -0.00006 -0.00071 -0.00016
N4 0.00010 0.00039 0.00066
O1 0.00016 0.00000 -0.00044
O2 -0.00010 0.00002 -0.00036
O3 -0.00010 0.00005 -0.00034
O4 0.00017 0.00069 -0.00038
O5 0.00136 -0.00323 0.00420
O6 0.00047 -0.00096 0.00023
O7 -0.31069 0.56327 0.02149
O8 -0.00116 0.00230 -0.00872
O9 0.00053 0.00064 0.00004
O10 0.00064 -0.00076 0.00014
O11 -0.00009 -0.00002 -0.00035
O12 0.00011 -0.00001 -0.00038
O13 -0.00005 -0.00005 -0.00026
O14 0.00011 0.00001 -0.00020
O15 0.00002 -0.00002 -0.00004
O16 -0.00012 -0.00071 -0.00008
O17 0.01850 -0.00287 0.00290
O18 -0.00058 0.00038 -0.00016
O19 0.01681 -0.08539 0.00885
O20 0.02201 -0.00037 0.01359
O21 0.00043 -0.00081 -0.00008
O22 0.00065 0.00076 0.00014
O23 0.00020 0.00001 -0.00042
O24 0.00089 0.00000 -0.00097
S1 -0.00557 -0.01302 -0.00705
S2 -0.00122 0.00023 0.00022
S3 0.25572 -0.46393 -0.01858
S4 -0.00205 -0.00001 0.00024
Co1 -0.00781 -0.00327 0.00060
Co2 0.00832 0.00912 -0.01507
Sn1 -0.00004 0.00002 0.00061
Sn2 -0.00022 -0.00038 -0.00027
Sn3 0.00351 -0.00370 -0.00545
Sn4 -0.00015 -0.00017 0.00085
Sn5 -0.00003 -0.00002 0.00052
Sn6 -0.00017 0.00036 0.00062
Sn7 -0.00090 0.00282 0.00289
Sn8 -0.00015 0.00017 0.00085

O7 moved by 0.00051 0.00241 0.01480; energy -77346.610659
N1 0.00138 -0.00010 -0.00017
N2 -0.00118 0.00000 -0.00035
N3 -0.00012 -0.00157 -0.00018
N4 0.00020 0.00156 0.00079
O1 -0.00096 0.00001 0.00216
O2 0.00084 0.00012 0.00230
O3 0.00091 0.00006 0.00249
O4 -0.00083 -0.00081 0.00259
O5 0.00100 -0.00008 -0.00018
O6 0.00046 0.00017 0.00158
O7 0.09996 -0.10051 -0.15435
O8 0.00155 0.00334 0.01808
O9 0.00093 0.00031 0.00125
O10 0.00115 -0.00097 0.00156
O11 0.00082 -0.00011 0.00228
O12 -0.00052 0.00000 0.00267
O13 0.00085 -0.00006 0.00237
O14 -0.00083 -0.00005 0.00241
O15 -0.00095 0.00005 0.00251
O16 -0.00122 0.00093 0.00302
O17 -0.03728 0.03511 -0.01228
O18 0.00155 0.00010 0.00240
O19 0.00327 0.02362 -0.03227
O20 0.02746 -0.02734 -0.00969
O21 0.00090 -0.00038 0.00121
O22 0.00115 0.00096 0.00156
O23 -0.00067 0.00000 0.00203
O24 -0.00048 0.00000 0.00147
S1 0.00601 0.00886 0.00049
S2 -0.00154 0.00009 -0.00301
S3 -0.04155 0.04920 0.12636
S4 -0.00148 0.00000 -0.00280
Co1 -0.04927 0.00763 0.05437
Co2 -0.00736 -0.00041 0.01245
Sn1 0.00026 -0.00002 -0.00461
Sn2 0.00008 -0.00040 -0.00454
Sn3 -0.00200 0.00396 -0.00449
Sn4 -0.00032 -0.00013 -0.00408
Sn5 0.00032 0.00003 -0.00470
Sn6 -0.00003 0.00038 -0.00562
Sn7 -0.00214 -0.00363 -0.00300
Sn8 -0.00031 0.00013 -0.00407

O7 moved by -0.00051 -0.00241 -0.01480; energy -77346.610692
N1 -0.00055 0.00015 0.00089
N2 0.00036 -0.00001 -0.00081
N3 0.00016 -0.00064 0.00051
N4 -0.00016 0.00066 -0.00049
O1 0.00093 0.00000 -0.00219
O2 -0.00072 -0.00006 -0.00214
O3 -0.00075 0.00000 -0.00218
O4 0.00089 0.00080 -0.00236
O5 -0.00086 0.00041 0.00072
O6 -0.00015 0.00019 -0.00086
O7 -0.09626 0.09624 0.15038
O8 -0.00149 -0.00357 -0.01705
O9 0.00018 0.00097 -0.00092
O10 0.00032 -0.00064 -0.00080
O11 -0.00070 0.00007 -0.00212
O12 0.00054 0.00000 -0.00244
O13 -0.00068 -0.00001 -0.00208
O14 0.00072 0.00004 -0.00188
O15 0.00067 -0.00004 -0.00187
O16 0.00073 -0.00093 -0.00230
O17 0.04021 -0.03552 0.01069
O18 -0.00122 -0.00046 -0.00167
O19 -0.00389 -0.02278 0.03144
O20 -0.02631 0.02703 0.00878
O21 0.00021 -0.00090 -0.00088
O22 0.00032 0.00064 -0.00080
O23 0.00078 0.00001 -0.00206
O24 0.00179 0.00000 -0.00257
S1 -0.00586 -0.00873 -0.00105
S2 -0.00102 -0.00009 0.00261
S3 0.03963 -0.04576 -0.12244
S4 -0.00243 0.00001 0.00221
Co1 0.04522 -0.00736 -0.05236
Co2 0.00623 0.00062 -0.01175
Sn1 -0.00023 0.00002 0.00411
Sn2 -0.00026 -0.00021 0.00333
Sn3 0.00212 -0.00390 0.00340
Sn4 -0.00004 -0.00017 0.00417
Sn5 -0.00030 -0.00003 0.00408
Sn6 -0.00015 0.00023 0.00440
Sn7 0.00207 0.00358 0.00222
Sn8 -0.00004 0.00017 0.00416

O9 moved by 0.01500 0.00000 0.00000; energy -77346.609887
N1 0.00044 -0.00037 0.00025
N2 -0.00057 0.00051 -0.00052
N3 -0.00032 -0.00109 -0.00057
N4 0.00139 0.00152 0.00049
O1 -0.00116 -0.00001 0.00158
O2 0.00036 0.00046 0.00073
O3 0.00033 0.00015 0.00082
O4 -0.00017 -0.00001 0.00071
O5 0.00019 0.00019 0.00081
O6 0.00037 0.00024 0.00098
O7 -0.00030 -0.00029 -0.00013
O8 0.00018 -0.00019 0.00083
O9 -0.26791 0.33670 -0.06877
O10 0.00420 -0.00336 -0.00180
O11 0.00010 -0.00031 0.00034
O12 -0.00404 0.00365 0.00090
O13 0.00028 -0.00017 0.00075
O14 -0.00025 -0.00002 0.00086
O15 -0.00036 0.00002 0.00092
O16 -0.00046 0.00000 0.00098
O17 0.00072 -0.00007 -0.00019
O18 0.00037 -0.00024 0.00097
O19 -0.00035 0.00021 -0.00017
O20 0.00064 -0.00001 0.00032
O21 -0.04112 0.02950 -0.00827
O22 0.00010 -0.00305 0.00097
O23 0.00009 -0.00032 0.00012
O24 0.00074 -0.00190 -0.00151
S1 -0.00014 0.00000 0.00006
S2 0.30796 -0.37168 0.07343
S3 0.00025 0.00012 0.00017
S4 0.00054 0.00987 0.00168
Co1 -0.00055 -0.00022 -0.00028
Co2 -0.00057 0.00022 -0.00025
Sn1 0.00034 0.00007 -0.00162
Sn2 -0.00021 -0.00030 -0.00184
Sn3 0.00013 0.00000 -0.00169
Sn4 -0.00019 -0.00203 0.00414
Sn5 0.00003 -0.00008 -0.00113
Sn6 -0.00019 0.00030 -0.00181
Sn7 0.00011 0.00000 -0.00154
Sn8 -0.00101 0.00199 -0.00165

O9 moved by -0.01500 0.00000 0.00000; energy -77346.609857
N1 0.00040 0.00040 0.00048
N2 -0.00025 -0.00052 -0.00064
N3 0.00036 -0.00114 0.00089
N4 -0.00135 0.00070 -0.00012
O1 0.00113 0.00001 -0.00161
O2 -0.00024 -0.00040 -0.00057
O3 -0.00017 -0.00009 -0.00053
O4 0.00023 0.00001 -0.00050
O5 -0.00005 0.00013 -0.00025
O6 -0.00005 0.00012 -0.00024
O7 -0.00010 -0.00035 -0.00090
O8 -0.00006 -0.00013 -0.00025
O9 0.27169 -0.35259 0.07247
O10 -0.00267 0.00171 0.00253
O11 0.00003 0.00027 -0.00018
O12 0.00407 -0.00370 -0.00070
O13 -0.00012 0.00010 -0.00047
O14 0.00014 0.00002 -0.00033
O15 0.00008 -0.00002 -0.00029
O16 -0.00003 -0.00001 -0.00028
O17 0.00107 0.00007 -0.00129
O18 -0.00006 -0.00012 -0.00025
O19 -0.00004 0.00045 -0.00085
O20 0.00020 0.00001 -0.00117
O21 0.04287 -0.03114 0.00905
O22 0.00137 0.00468 -0.00018
O23 0.00001 0.00033 -0.00015
O24 0.00055 0.00189 0.00041
S1 0.00022 0.00000 -0.00058
S2 -0.31384 0.38938 -0.07748
S3 0.00009 -0.00012 0.00273
S4 -0.00453 -0.00994 -0.00240
Co1 -0.00054 0.00000 0.00089
Co2 -0.00052 0.00000 0.00086
Sn1 -0.00031 -0.00007 0.00113
Sn2 0.00002 -0.00030 0.00064
Sn3 0.00006 0.00000 0.00057
Sn4 -0.00015 0.00172 -0.00404
Sn5 -0.00001 0.00008 0.00053
Sn6 0.00001 0.00030 0.00061
Sn7 -0.00014 0.00000 0.00076
Sn8 0.00067 -0.00168 0.00173

O9 moved by 0.00000 0.01500 0.00001; energy -77346.606591
N1 0.00025 0.00066 0.00020
N2 -0.00030 -0.00058 -0.00019
N3 -0.00035 -0.00114 0.00165
N4 0.00067 0.00090 -0.00175
O1 0.00140 0.00024 -0.00151
O2 -0.00028 -0.00078 -0.00059
O3 -0.00011 -0.00012 -0.00027
O4 0.00016 0.00000 -0.00027
O5 -0.00001 0.00016 -0.00007
O6 0.00002 0.00016 -0.00003
O7 -0.00013 -0.00031 -0.00085
O8 -0.00002 -0.00016 -0.00007
O9 0.36384 -0.71708 0.10608
O10 -0.00169 0.00146 0.00194
O11 -0.00004 0.00067 -0.00024
O12 0.00206 -0.00346 -0.00484
O13 -0.00007 0.00013 -0.00026
O14 0.00006 0.00001 -0.00012
O15 0.00003 -0.00001 -0.00012
O16 -0.00010 -0.00001 -0.00006
O17 0.00101 0.00014 -0.00116
O18 0.00002 -0.00016 -0.00003
O19 -0.00004 0.00050 -0.00075
O20 0.00026 0.00001 -0.00099
O21 -0.03053 0.05194 -0.01113
O22 0.00596 0.00753 0.00427
O23 -0.00026 0.00006 0.00061
O24 -0.00028 0.00175 0.00152
S1 0.00014 0.00000 -0.00044
S2 -0.33572 0.66855 -0.08909
S3 0.00011 -0.00025 0.00250
S4 -0.00278 -0.01112 -0.00529
Co1 -0.00057 0.00000 0.00071
Co2 -0.00053 -0.00001 0.00065
Sn1 -0.00019 -0.00002 0.00103
Sn2 -0.00004 -0.00032 0.00021
Sn3 0.00007 0.00000 0.00019
Sn4 -0.00089 0.00430 -0.00501
Sn5 0.00030 0.00004 -0.00006
Sn6 -0.00004 0.00032 0.00020
Sn7 -0.00008 0.00000 0.00034
Sn8 -0.00132 -0.00399 0.00308

O9 moved by 0.00000 -0.01500 -0.00001; energy -77346.606837
N1 0.00057 -0.00062 0.00053
N2 -0.00051 0.00055 -0.00100
N3 0.00038 -0.00110 -0.00133
N4 -0.00061 0.00134 0.00209
O1 -0.00147 -0.00024 0.00151
O2 0.00040 0.00086 0.00075
O3 0.00027 0.00018 0.00056
O4 -0.00010 0.00000 0.00049
O5 0.00015 0.00016 0.00063
O6 0.00030 0.00021 0.00076
O7 -0.00027 -0.00032 -0.00018
O8 0.00015 -0.00016 0.00065
O9 -0.32624 0.66536 -0.09542
O10 0.00310 -0.00298 -0.00129
O11 0.00017 -0.00074 0.00040
O12 -0.00211 0.00335 0.00528
O13 0.00024 -0.00021 0.00054
O14 -0.00017 -0.00001 0.00065
O15 -0.00031 0.00001 0.00076
O16 -0.00039 0.00000 0.00077
O17 0.00079 -0.00013 -0.00032
O18 0.00029 -0.00021 0.00076
O19 -0.00036 0.00015 -0.00027
O20 0.00058 -0.00001 0.00015
O21 0.03011 -0.05048 0.01104
O22 -0.00459 -0.00603 -0.00365
O23 0.00038 -0.00005 -0.00068
O24 0.00161 -0.00177 -0.00273
S1 -0.00006 0.00000 -0.00008
S2 0.29824 -0.61809 0.07856
S3 0.00024 0.00025 0.00037
S4 -0.00101 0.01108 0.00497
Co1 -0.00053 -0.00023 -0.00010
Co2 -0.00056 0.00023 -0.00005
Sn1 0.00023 0.00002 -0.00154
Sn2 -0.00015 -0.00029 -0.00141
Sn3 0.00012 0.00000 -0.00131
Sn4 0.00056 -0.00476 0.00513
Sn5 -0.00030 -0.00003 -0.00052
Sn6 -0.00015 0.00029 -0.00140
Sn7 0.00005 0.00000 -0.00112
Sn8 0.00100 0.00444 -0.00291

O9 moved by 0.00051 0.00241 0.01480; energy -77346.611685
N1 0.00107 -0.00058 0.00039
N2 -0.00124 0.00200 0.00163
N3 0.00020 -0.00165 -0.00024
N4 -0.00027 0.00135 0.00129
O1 -0.00094 0.00040 0.00158
O2 0.00059 0.00025 0.00173
O3 0.00068 0.00006 0.00188
O4 -0.00055 0.00001 0.00184
O5 0.00041 0.00026 0.00180
O6 0.00077 0.00036 0.00212
O7 -0.00050 -0.00019 0.00052
O8 0.00040 -0.00026 0.00181
O9 -0.02518 0.00422 -0.02869
O10 -0.00237 0.00148 0.00145
O11 0.00104 -0.00057 0.00249
O12 0.00152 -0.00868 0.00694
O13 0.00078 -0.00004 0.00195
O14 -0.00065 0.00003 0.00208
O15 -0.00078 -0.00004 0.00216
O16 -0.00086 -0.00001 0.00212
O17 0.00045 -0.00005 0.00072
O18 0.00076 -0.00036 0.00212
O19 -0.00054 0.00011 0.00048
O20 0.00105 -0.00001 0.00162
O21 -0.01434 0.01965 -0.00650
O22 0.00182 0.00213 0.00154
O23 -0.00032 -0.00002 0.00123
O24 0.00057 0.00112 -0.00014
S1 -0.00048 0.00000 0.00065
S2 0.03721 -0.01824 0.02431
S3 0.00025 0.00013 -0.00206
S4 -0.00103 -0.00355 0.00235
Co1 -0.00057 -0.00040 -0.00133
Co2 -0.00059 0.00040 -0.00130
Sn1 0.00012 -0.00017 -0.00395
Sn2 -0.00032 -0.00031 -0.00413
Sn3 0.00019 0.00001 -0.00378
Sn4 0.00069 -0.00097 -0.00571
Sn5 0.00007 0.00022 -0.00373
Sn6 -0.00034 0.00032 -0.00418
Sn7 0.00034 0.00000 -0.00368
Sn8 0.00092 0.00162 -0.00139

O9 moved by -0.00051 -0.00241 -0.01480; energy -77346.611679
N1 -0.00019 0.00059 0.00034
N2 0.00038 -0.00192 -0.00265
N3 -0.00015 -0.00058 0.00055
N4 0.00030 0.00087 -0.00093
O1 0.00093 -0.00041 -0.00161
O2 -0.00046 -0.00019 -0.00157
O3 -0.00052 0.00000 -0.00158
O4 0.00061 -0.00001 -0.00162
O5 -0.00027 0.00006 -0.00124
O6 -0.00044 0.00000 -0.00139
O7 0.00010 -0.00045 -0.00155
O8 -0.00028 -0.00006 -0.00123
O9 0.02169 0.00431 0.02760
O10 0.00392 -0.00319 -0.00073
O11 -0.00093 0.00054 -0.00236
O12 -0.00148 0.00902 -0.00710
O13 -0.00062 -0.00004 -0.00167
O14 0.00054 -0.00004 -0.00154
O15 0.00050 0.00005 -0.00152
O16 0.00038 0.00000 -0.00141
O17 0.00135 0.00005 -0.00221
O18 -0.00045 0.00000 -0.00139
O19 0.00015 0.00054 -0.00150
O20 -0.00022 0.00001 -0.00247
O21 0.01538 -0.02081 0.00629
O22 -0.00037 -0.00061 -0.00075
O23 0.00042 0.00002 -0.00125
O24 0.00070 -0.00118 -0.00096
S1 0.00055 0.00000 -0.00117
S2 -0.03513 0.01056 -0.02234
S3 0.00009 -0.00013 0.00496
S4 -0.00283 0.00373 -0.00302
Co1 -0.00052 0.00017 0.00193
Co2 -0.00050 -0.00018 0.00191
Sn1 -0.00008 0.00017 0.00345
Sn2 0.00013 -0.00029 0.00292
Sn3 0.00000 -0.00001 0.00265
Sn4 -0.00107 0.00068 0.00585
Sn5 -0.00004 -0.00023 0.00311
Sn6 0.00015 0.00029 0.00297
Sn7 -0.00037 0.00000 0.00289
Sn8 -0.00132 -0.00135 0.00139

O10 moved by 0.01500 0.00000 0.00000; energy -77346.610141
N1 0.00041 0.00003 0.00042
N2 -0.00039 -0.00003 -0.00059
N3 0.00004 -0.00080 0.00038
N4 0.00006 0.00074 0.00013
O1 -0.00046 -0.00505 0.00203
O2 0.00085 0.00194 -0.00150
O3 -0.00007 -0.00002 0.00045
O4 -0.00010 0.00014 0.00077
O5 0.00019 0.00018 0.00084
O6 0.00037 0.00022 0.00097
O7 -0.00033 -0.00023 -0.00011
O8 0.00018 -0.00018 0.00083
O9 0.00397 -0.00173 -0.00270
O10 -0.23500 0.18921 -0.10976
O11 -0.00038 -0.00139 -0.00106
O12 0.00767 -0.01534 0.00024
O13 -0.00011 0.00043 0.00195
O14 -0.00007 0.00024 0.00053
O15 -0.00030 -0.00019 0.00091
O16 -0.00043 -0.00010 0.00103
O17 0.00073 0.00001 -0.00013
O18 0.00034 -0.00022 0.00096
O19 -0.00033 0.00024 -0.00010
O20 0.00065 0.00000 0.00037
O21 -0.00008 -0.00589 0.00044
O22 -0.02680 0.00243 -0.02541
O23 0.00047 0.01468 0.00807
O24 0.07436 -0.02800 -0.02808
S1 -0.00013 0.00000 0.00004
S2 0.00009 0.00610 0.00435
S3 0.00019 -0.00001 0.00003
S4 0.15694 -0.15910 0.11483
Co1 -0.00055 -0.00025 -0.00027
Co2 -0.00055 0.00025 -0.00027
Sn1 0.00224 -0.00111 -0.00219
Sn2 -0.00026 -0.00022 -0.00174
Sn3 0.00017 0.00001 -0.00174
Sn4 0.01599 -0.01246 0.02562
Sn5 0.00347 0.00176 -0.00139
Sn6 -0.00068 0.00024 -0.00227
Sn7 0.00013 -0.00001 -0.00157
Sn8 -0.00245 0.01355 0.01471

O10 moved by -0.01500 0.00000 0.00000; energy -77346.610127
N1 0.00042 0.00000 0.00030
N2 -0.00043 0.00002 -0.00056
N3 0.00000 -0.00142 -0.00005
N4 -0.00001 0.00149 0.00021
O1 0.00046 0.00515 -0.00214
O2 -0.00068 -0.00189 0.00169
O3 0.00022 0.00007 -0.00016
O4 0.00016 -0.00014 -0.00057
O5 -0.00005 0.00014 -0.00029
O6 -0.00005 0.00014 -0.00024
O7 -0.00007 -0.00041 -0.00093
O8 -0.00006 -0.00014 -0.00026
O9 -0.00291 0.00306 0.00314
O10 0.23481 -0.18094 0.11037
O11 0.00049 0.00134 0.00117
O12 -0.00781 0.01566 0.00000
O13 0.00027 -0.00049 -0.00168
O14 -0.00004 -0.00024 -0.00001
O15 0.00002 0.00020 -0.00029
O16 -0.00005 0.00009 -0.00034
O17 0.00107 0.00000 -0.00136
O18 -0.00003 -0.00014 -0.00024
O19 -0.00006 0.00042 -0.00093
O20 0.00018 0.00000 -0.00123
O21 0.00119 0.00467 -0.00010
O22 0.02828 -0.00017 0.02613
O23 -0.00016 -0.01473 -0.00815
O24 -0.07243 0.02613 0.02705
S1 0.00020 0.00000 -0.00056
S2 -0.00260 -0.00616 -0.00477
S3 0.00016 0.00001 0.00289
S4 -0.15732 0.14907 -0.11203
Co1 -0.00055 0.00003 0.00088
Co2 -0.00054 -0.00003 0.00089
Sn1 -0.00221 0.00112 0.00173
Sn2 0.00008 -0.00039 0.00055
Sn3 0.00002 -0.00001 0.00063
Sn4 -0.01874 0.01321 -0.02869
Sn5 -0.00343 -0.00177 0.00078
Sn6 0.00050 0.00037 0.00109
Sn7 -0.00016 0.00000 0.00080
Sn8 0.00187 -0.01329 -0.01472

O10 moved by 0.00000 0.01500 0.00001; energy -77346.608889
N1 0.00046 -0.00001 0.00034
N2 -0.00045 0.00003 -0.00056
N3 0.00001 -0.00142 -0.00001
N4 0.00001 0.00155 0.00032
O1 -0.00037 0.01116 -0.00846
O2 0.00110 -0.00356 -0.00048
O3 0.00000 -0.00126 0.00019
O4 0.00007 -0.00006 -0.00004
O5 0.00002 0.00017 0.00008
O6 0.00009 0.00019 0.00015
O7 -0.00014 -0.00036 -0.00067
O8 0.00002 -0.00017 0.00009
O9 -0.00196 0.00281 0.00225
O10 0.17571 -0.39538 0.08672
O11 0.00007 0.00382 0.00133
O12 -0.00461 0.02413 -0.00175
O13 0.00029 0.00131 -0.00062
O14 -0.00020 0.00007 0.00018
O15 0.00006 -0.00008 0.00002
O16 -0.00016 0.00004 0.00002
O17 0.00096 0.00000 -0.00100
O18 0.00008 -0.00019 0.00013
O19 -0.00014 0.00036 -0.00068
O20 0.00033 0.00000 -0.00074
O21 0.00442 0.00612 -0.00023
O22 -0.00025 0.06578 0.00594
O23 -0.00273 -0.00990 0.01188
O24 -0.03859 0.00281 0.02820
S1 0.00009 0.00000 -0.00036
S2 -0.00392 -0.00847 -0.00358
S3 0.00016 0.00001 0.00202
S4 -0.13665 0.30771 -0.11323
Co1 -0.00055 -0.00005 0.00051
Co2 -0.00055 0.00005 0.00051
Sn1 -0.00318 -0.00048 0.00438
Sn2 -0.00011 -0.00037 -0.00007
Sn3 0.00010 0.00000 -0.00014
Sn4 0.01829 0.01859 0.01312
Sn5 0.00126 0.00062 -0.00252
Sn6 0.00012 0.00037 0.00001
Sn7 -0.00008 -0.00001 0.00006
Sn8 -0.00903 -0.02591 -0.02327

O10 moved by 0.00000 -0.01500 -0.00001; energy -77346.608764
N1 0.00037 0.00004 0.00038
N2 -0.00036 -0.00004 -0.00059
N3 0.00003 -0.00080 0.00034
N4 0.00004 0.00068 0.00001
O1 0.00033 -0.01105 0.00820
O2 -0.00098 0.00358 0.00065
O3 0.00016 0.00131 0.00010
O4 0.00000 0.00005 0.00025
O5 0.00011 0.00015 0.00048
O6 0.00023 0.00018 0.00058
O7 -0.00026 -0.00027 -0.00036
O8 0.00011 -0.00015 0.00048
O9 0.00312 -0.00164 -0.00193
O10 -0.19474 0.42356 -0.09838
O11 0.00005 -0.00383 -0.00120
O12 0.00445 -0.02394 0.00198
O13 -0.00013 -0.00136 0.00090
O14 0.00009 -0.00007 0.00035
O15 -0.00034 0.00008 0.00061
O16 -0.00033 -0.00005 0.00068
O17 0.00083 0.00001 -0.00049
O18 0.00023 -0.00018 0.00059
O19 -0.00025 0.00029 -0.00035
O20 0.00050 0.00000 -0.00012
O21 -0.00331 -0.00745 0.00059
O22 0.00233 -0.06691 -0.00484
O23 0.00292 0.01012 -0.01191
O24 0.04034 -0.00259 -0.02937
S1 -0.00001 0.00000 -0.00016
S2 0.00135 0.00866 0.00318
S3 0.00019 -0.00001 0.00089
S4 0.15216 -0.33562 0.12476
Co1 -0.00055 -0.00017 0.00010
Co2 -0.00054 0.00017 0.00010
Sn1 0.00319 0.00049 -0.00482
Sn2 -0.00008 -0.00024 -0.00113
Sn3 0.00009 0.00000 -0.00097
Sn4 -0.01874 -0.01865 -0.01300
Sn5 -0.00119 -0.00062 0.00186
Sn6 -0.00030 0.00024 -0.00121
Sn7 0.00005 0.00000 -0.00084
Sn8 0.00884 0.02607 0.02365

O10 moved by 0.00051 0.00241 0.01480; energy -77346.610839
N1 0.00049 0.00001 0.00052
N2 -0.00043 -0.00001 -0.00061
N3 0.00004 -0.00096 0.00011
N4 0.00004 0.00103 -0.00001
O1 0.00290 -0.00496 -0.00047
O2 -0.00072 0.00004 0.00111
O3 0.00018 -0.00061 0.00172
O4 -0.00046 0.00012 0.00195
O5 0.00041 0.00023 0.00185
O6 0.00076 0.00033 0.00212
O7 -0.00056 -0.00009 0.00062
O8 0.00041 -0.00023 0.00185
O9 -0.00188 0.00252 0.00134
O10 -0.08401 0.02978 -0.14458
O11 0.00021 0.00071 -0.00080
O12 0.00048 -0.00610 -0.00592
O13 -0.00010 0.00106 0.00305
O14 -0.00051 0.00005 0.00178
O15 -0.00062 -0.00005 0.00216
O16 -0.00083 -0.00009 0.00218
O17 0.00043 0.00000 0.00095
O18 0.00075 -0.00033 0.00214
O19 -0.00056 0.00009 0.00062
O20 0.00109 0.00000 0.00180
O21 0.00174 -0.00361 0.00061
O22 -0.02588 0.00648 -0.03969
O23 0.00836 0.02073 0.01927
O24 0.00352 0.02085 -0.03772
S1 -0.00044 0.00000 0.00062
S2 0.00022 0.00179 0.00616
S3 0.00022 0.00000 -0.00248
S4 0.06818 -0.06430 0.14923
Co1 -0.00056 -0.00048 -0.00134
Co2 -0.00056 0.00048 -0.00134
Sn1 0.00174 -0.00022 -0.00338
Sn2 -0.00045 -0.00019 -0.00432
Sn3 0.00024 0.00000 -0.00390
Sn4 0.02368 -0.00402 0.04130
Sn5 0.00535 0.00065 -0.00642
Sn6 -0.00082 0.00020 -0.00467
Sn7 0.00033 0.00000 -0.00374
Sn8 -0.00238 -0.00086 0.01637

O10 moved by -0.00051 -0.00241 -0.01480; energy -77346.610815
N1 0.00034 0.00001 0.00020
N2 -0.00039 0.00000 -0.00055
N3 0.00000 -0.00127 0.00021
N4 0.00001 0.00120 0.00034
O1 -0.00298 0.00511 0.00039
O2 0.00090 0.00003 -0.00096
O3 -0.00003 0.00068 -0.00145
O4 0.00053 -0.00012 -0.00176
O5 -0.00029 0.00009 -0.00131
O6 -0.00045 0.00003 -0.00141
O7 0.00017 -0.00055 -0.00167
O8 -0.00029 -0.00009 -0.00129
O9 0.00297 -0.00122 -0.00095
O10 0.08952 -0.03361 0.14887
O11 -0.00007 -0.00076 0.00101
O12 -0.00064 0.00636 0.00627
O13 0.00028 -0.00115 -0.00281
O14 0.00041 -0.00005 -0.00127
O15 0.00035 0.00005 -0.00155
O16 0.00035 0.00008 -0.00151
O17 0.00137 0.00000 -0.00246
O18 -0.00045 -0.00003 -0.00144
O19 0.00017 0.00057 -0.00166
O20 -0.00027 0.00000 -0.00268
O21 -0.00060 0.00237 -0.00026
O22 0.02722 -0.00442 0.04076
O23 -0.00851 -0.02142 -0.02003
O24 -0.00277 -0.02048 0.03721
S1 0.00053 0.00000 -0.00115
S2 -0.00276 -0.00178 -0.00658
S3 0.00012 0.00000 0.00544
S4 -0.07243 0.06509 -0.15135
Co1 -0.00054 0.00027 0.00197
Co2 -0.00053 -0.00027 0.00197
Sn1 -0.00173 0.00020 0.00291
Sn2 0.00026 -0.00041 0.00317
Sn3 -0.00005 0.00000 0.00282
Sn4 -0.02659 0.00488 -0.04296
Sn5 -0.00539 -0.00064 0.00585
Sn6 0.00064 0.00040 0.00352
Sn7 -0.00037 -0.00001 0.00300
Sn8 0.00200 0.00088 -0.01684

O12 moved by 0.00051 0.00241 0.01480; energy -77346.610476
N1 0.00089 0.00003 0.00071
N2 -0.00081 -0.00002 -0.00041
N3 0.00000 -0.00178 0.00020
N4 0.00001 0.00177 0.00018
O1 -0.03407 -0.00304 0.02717
O2 0.00378 0.01456 0.00968
O3 0.00256 0.00199 0.00465
O4 -0.00127 -0.00006 0.00395
O5 0.00086 0.00031 0.00377
O6 0.00153 0.00050 0.00437
O7 -0.00099 0.00016 0.00197
O8 0.00086 -0.00031 0.00379
O9 0.00179 -0.00495 0.00674
O10 -0.00137 0.00109 -0.00693
O11 0.00106 -0.01246 0.00433
O12 0.09798 -0.04680 -0.18763
O13 0.00179 -0.00218 0.00397
O14 -0.00113 -0.00031 0.00417
O15 -0.00203 0.00036 0.00521
O16 -0.00173 0.00003 0.00457
O17 -0.00014 0.00000 0.00295
O18 0.00155 -0.00050 0.00440
O19 -0.00098 -0.00015 0.00198
O20 0.00192 0.00000 0.00449
O21 0.00060 0.00386 0.00959
O22 0.00360 0.00664 -0.00382
O23 0.00378 0.00042 -0.00947
O24 0.00672 0.00569 -0.01225
S1 -0.00107 0.00000 0.00175
S2 -0.00157 0.00300 -0.00128
S3 0.00028 0.00000 -0.00714
S4 -0.00480 -0.00465 0.00685
Co1 -0.00058 -0.00090 -0.00340
Co2 -0.00058 0.00090 -0.00339
Sn1 0.00193 0.00165 -0.01671
Sn2 -0.00063 -0.00005 -0.00913
Sn3 0.00028 -0.00001 -0.00794
Sn4 -0.04585 0.07321 0.09316
Sn5 -0.00628 -0.00202 -0.00107
Sn6 -0.00048 0.00004 -0.00870
Sn7 0.00077 0.00001 -0.00795
Sn8 -0.02819 -0.03600 0.07263

O12 moved by -0.00051 -0.00241 -0.01480; energy -77346.610466
N1 -0.00006 0.00000 0.00001
N2 -0.00002 0.00002 -0.00075
N3 0.00004 -0.00044 0.00012
N4 0.00004 0.00046 0.00015
O1 0.03485 0.00322 -0.02751
O2 -0.00379 -0.01479 -0.00980
O3 -0.00243 -0.00192 -0.00436
O4 0.00133 0.00006 -0.00373
O5 -0.00072 0.00001 -0.00321
O6 -0.00121 -0.00014 -0.00363
O7 0.00058 -0.00079 -0.00300
O8 -0.00073 -0.00001 -0.00321
O9 -0.00069 0.00599 -0.00621
O10 0.00284 -0.00265 0.00772
O11 -0.00091 0.01256 -0.00416
O12 -0.10160 0.05045 0.18872
O13 -0.00162 0.00211 -0.00367
O14 0.00101 0.00032 -0.00362
O15 0.00176 -0.00037 -0.00458
O16 0.00124 -0.00004 -0.00386
O17 0.00194 0.00000 -0.00443
O18 -0.00123 0.00014 -0.00367
O19 0.00059 0.00080 -0.00300
O20 -0.00109 0.00000 -0.00533
O21 0.00048 -0.00488 -0.00887
O22 -0.00217 -0.00512 0.00457
O23 -0.00371 -0.00039 0.00951
O24 -0.00548 -0.00573 0.01119
S1 0.00114 0.00000 -0.00227
S2 -0.00098 -0.00292 0.00099
S3 0.00006 0.00000 0.01002
S4 0.00095 0.00468 -0.00742
Co1 -0.00051 0.00067 0.00400
Co2 -0.00051 -0.00068 0.00400
Sn1 -0.00181 -0.00170 0.01620
Sn2 0.00044 -0.00056 0.00791
Sn3 -0.00009 0.00001 0.00681
Sn4 0.04802 -0.07851 -0.09446
Sn5 0.00635 0.00209 0.00041
Sn6 0.00028 0.00057 0.00746
Sn7 -0.00080 -0.00002 0.00715
Sn8 0.02823 0.03751 -0.07216

O12 moved by 0.01500 0.00000 0.00000; energy -77346.610917
N1 0.00030 0.00001 0.00028
N2 -0.00030 0.00000 -0.00058
N3 0.00002 -0.00088 0.00017
N4 0.00002 0.00089 0.00018
O1 0.03306 0.00002 -0.03983
O2 0.00209 0.00166 0.00712
O3 0.00030 -0.00249 -0.00190
O4 0.00024 0.00000 -0.00079
O5 -0.00008 0.00013 -0.00048
O6 -0.00009 0.00007 -0.00041
O7 -0.00004 -0.00042 -0.00104
O8 -0.00009 -0.00013 -0.00047
O9 -0.00347 0.00269 0.00148
O10 0.00849 -0.00541 0.00145
O11 0.00209 -0.00166 0.00712
O12 -0.13052 -0.00003 0.10717
O13 0.00031 0.00249 -0.00191
O14 -0.00005 0.00000 -0.00017
O15 -0.00038 0.00000 0.00063
O16 -0.00011 0.00000 -0.00071
O17 0.00112 0.00000 -0.00151
O18 -0.00010 -0.00007 -0.00041
O19 -0.00003 0.00043 -0.00104
O20 0.00010 0.00000 -0.00145
O21 -0.00347 -0.00269 0.00148
O22 0.00850 0.00541 0.00146
O23 -0.00013 0.00000 0.00136
O24 0.00219 0.00000 -0.00123
S1 0.00027 0.00000 -0.00069
S2 0.00696 0.00000 0.00074
S3 0.00015 0.00000 0.00325
S4 -0.00437 0.00001 0.00265
Co1 -0.00053 0.00005 0.00109
Co2 -0.00053 -0.00005 0.00109
Sn1 -0.01062 0.00000 0.00272
Sn2 0.00086 -0.00017 0.00128
Sn3 -0.00003 0.00000 0.00106
Sn4 0.04503 -0.05551 -0.04494
Sn5 -0.00273 0.00000 -0.00181
Sn6 0.00086 0.00017 0.00128
Sn7 -0.00028 0.00000 0.00123
Sn8 0.04503 0.05554 -0.04489

O12 moved by -0.01500 0.00000 0.00000; energy -77346.610915
N1 0.00053 0.00001 0.00044
N2 -0.00052 0.00000 -0.00058
N3 0.00002 -0.00133 0.00015
N4 0.00003 0.00134 0.00016
O1 -0.03271 -0.00001 0.03880
O2 -0.00190 -0.00156 -0.00691
O3 -0.00013 0.00251 0.00219
O4 -0.00018 0.00000 0.00101
O5 0.00022 0.00019 0.00104
O6 0.00042 0.00029 0.00115
O7 -0.00037 -0.00022 0.00001
O8 0.00022 -0.00019 0.00105
O9 0.00465 -0.00148 -0.00116
O10 -0.00699 0.00365 -0.00063
O11 -0.00189 0.00158 -0.00690
O12 0.13081 0.00004 -0.10405
O13 -0.00013 -0.00252 0.00218
O14 -0.00007 0.00000 0.00071
O15 0.00009 0.00000 0.00002
O16 -0.00038 0.00000 0.00141
O17 0.00068 0.00000 0.00003
O18 0.00041 -0.00029 0.00115
O19 -0.00036 0.00023 0.00002
O20 0.00073 0.00000 0.00061
O21 0.00464 0.00148 -0.00116
O22 -0.00698 -0.00365 -0.00063
O23 0.00024 0.00001 -0.00140
O24 -0.00083 0.00000 0.00009
S1 -0.00020 0.00000 0.00017
S2 -0.00962 0.00000 -0.00128
S3 0.00020 0.00000 -0.00036
S4 0.00038 0.00001 -0.00322
Co1 -0.00056 -0.00027 -0.00049
Co2 -0.00056 0.00027 -0.00049
Sn1 0.01056 0.00000 -0.00324
Sn2 -0.00104 -0.00043 -0.00250
Sn3 0.00022 0.00000 -0.00219
Sn4 -0.04576 0.05346 0.04410
Sn5 0.00269 0.00000 0.00116
Sn6 -0.00104 0.00043 -0.00250
Sn7 0.00025 0.00000 -0.00202
Sn8 -0.04576 -0.05349 0.04406

O14 moved by 0.00051 0.00241 0.01480; energy -77346.610229
N1 0.00066 0.00001 0.00071
N2 -0.00056 0.00000 -0.00056
N3 0.00003 -0.00118 0.00021
N4 0.00003 0.00118 0.00022
O1 0.00045 -0.00063 0.00160
O2 -0.00361 -0.01381 0.00687
O3 -0.00863 -0.00658 -0.01942
O4 -0.03097 -0.00253 0.01917
O5 0.00168 0.00199 0.00293
O6 0.00387 0.01614 0.01289
O7 -0.00083 0.00014 0.00155
O8 0.00115 -0.00206 0.00249
O9 0.00113 0.00026 0.00200
O10 0.00104 -0.00088 0.00190
O11 -0.00324 0.01596 0.01192
O12 -0.00042 -0.00032 0.00399
O13 -0.00796 0.01159 -0.01655
O14 0.15174 -0.03524 -0.22562
O15 0.00622 0.00666 -0.01827
O16 0.00368 0.00123 -0.01106
O17 0.00001 0.00000 0.00240
O18 0.00216 -0.01452 0.00818
O19 -0.00087 -0.00013 0.00156
O20 0.00176 -0.00005 0.00354
O21 0.00114 -0.00026 0.00199
O22 0.00096 0.00090 0.00189
O23 0.00055 0.00082 -0.00054
O24 -0.00096 0.00032 0.00410
S1 -0.00121 0.00018 0.00237
S2 -0.00176 -0.00001 -0.00506
S3 0.00029 0.00001 -0.00583
S4 -0.00018 -0.00003 -0.00463
Co1 -0.00023 -0.00104 -0.00249
Co2 -0.00028 0.00105 -0.00279
Sn1 -0.06625 0.00545 0.09916
Sn2 -0.02304 0.02786 0.06599
Sn3 -0.00166 0.00159 -0.01507
Sn4 -0.00317 -0.00051 -0.00648
Sn5 0.00224 -0.00443 0.02215
Sn6 -0.01287 -0.00804 0.05940
Sn7 -0.00769 -0.00170 0.00135
Sn8 -0.00439 0.00065 -0.00816

O14 moved by -0.00051 -0.00241 -0.01480; energy -77346.610238
N1 0.00017 0.00002 0.00002
N2 -0.00026 0.00000 -0.00060
N3 0.00001 -0.00104 0.00012
N4 0.00001 0.00104 0.00012
O1 -0.00040 0.00063 -0.00169
O2 0.00368 0.01356 -0.00655
O3 0.00863 0.00668 0.01954
O4 0.03173 0.00265 -0.01920
O5 -0.00157 -0.00167 -0.00238
O6 -0.00365 -0.01612 -0.01253
O7 0.00042 -0.00077 -0.00257
O8 -0.00102 0.00175 -0.00191
O9 -0.00002 0.00101 -0.00167
O10 0.00042 -0.00073 -0.00114
O11 0.00329 -0.01557 -0.01140
O12 0.00045 0.00031 -0.00376
O13 0.00791 -0.01163 0.01656
O14 -0.14841 0.03751 0.22235
O15 -0.00653 -0.00671 0.01889
O16 -0.00422 -0.00123 0.01184
O17 0.00179 0.00000 -0.00388
O18 -0.00185 0.01437 -0.00754
O19 0.00048 0.00078 -0.00259
O20 -0.00093 0.00005 -0.00439
O21 -0.00003 -0.00101 -0.00166
O22 0.00050 0.00070 -0.00113
O23 -0.00041 -0.00080 0.00046
O24 0.00225 -0.00031 -0.00518
S1 0.00129 -0.00019 -0.00291
S2 -0.00080 0.00001 0.00467
S3 0.00005 -0.00001 0.00871
S4 -0.00372 0.00005 0.00403
Co1 -0.00087 0.00082 0.00309
Co2 -0.00081 -0.00083 0.00341
Sn1 0.06062 -0.00573 -0.09495
Sn2 0.02455 -0.03101 -0.06786
Sn3 0.00192 -0.00165 0.01397
Sn4 0.00280 0.00021 0.00657
Sn5 -0.00212 0.00439 -0.02246
Sn6 0.01297 0.00908 -0.06043
Sn7 0.00772 0.00176 -0.00217
Sn8 0.00398 -0.00035 0.00823

O14 moved by 0.01500 0.00000 0.00000; energy -77346.610231
N1 0.00033 0.00001 0.00026
N2 -0.00036 0.00000 -0.00058
N3 0.00002 -0.00108 0.00015
N4 0.00002 0.00109 0.00015
O1 0.00130 0.00000 0.00085
O2 -0.00063 0.00591 -0.00293
O3 0.03136 0.00319 0.00951
O4 0.04670 0.00001 -0.03323
O5 -0.00021 -0.00181 -0.00170
O6 -0.00075 -0.00138 0.00285
O7 0.00007 -0.00048 -0.00128
O8 -0.00021 0.00181 -0.00169
O9 0.00036 0.00075 -0.00044
O10 0.00071 -0.00095 -0.00006
O11 -0.00062 -0.00590 -0.00294
O12 0.00002 0.00000 -0.00097
O13 0.03137 -0.00321 0.00950
O14 -0.22165 -0.00006 0.15872
O15 -0.00177 0.00000 0.00684
O16 0.00000 -0.00001 0.00439
O17 0.00124 0.00000 -0.00182
O18 -0.00075 0.00138 0.00285
O19 0.00008 0.00049 -0.00128
O20 0.00003 0.00000 -0.00177
O21 0.00036 -0.00075 -0.00045
O22 0.00072 0.00095 -0.00006
O23 -0.00048 0.00001 -0.00015
O24 0.00130 0.00000 -0.00240
S1 0.00036 0.00000 -0.00060
S2 -0.00112 0.00000 0.00138
S3 0.00001 0.00000 0.00398
S4 -0.00278 0.00001 0.00117
Co1 -0.00032 0.00017 0.00146
Co2 -0.00032 -0.00017 0.00146
Sn1 0.05551 0.00003 -0.07180
Sn2 0.03182 -0.03038 -0.03814
Sn3 -0.00714 0.00000 0.00286
Sn4 0.00162 0.00132 0.00201
Sn5 0.00043 0.00000 -0.00760
Sn6 0.03183 0.03040 -0.03812
Sn7 -0.00006 0.00000 -0.00238
Sn8 0.00162 -0.00132 0.00201

O14 moved by -0.01500 0.00000 0.00000; energy -77346.610224
N1 0.00050 0.00001 0.00046
N2 -0.00046 0.00000 -0.00057
N3 0.00003 -0.00113 0.00018
N4 0.00003 0.00113 0.00018
O1 -0.00130 0.00000 -0.00093
O2 0.00084 -0.00591 0.00312
O3 -0.03136 -0.00377 -0.00908
O4 -0.04591 -0.00001 0.03225
O5 0.00036 0.00209 0.00223
O6 0.00115 0.00182 -0.00200
O7 -0.00048 -0.00015 0.00025
O8 0.00035 -0.00209 0.00224
O9 0.00075 0.00053 0.00078
O10 0.00075 -0.00066 0.00082
O11 0.00084 0.00591 0.00312
O12 0.00000 0.00000 0.00120
O13 -0.03135 0.00377 -0.00908
O14 0.22336 0.00006 -0.16080
O15 0.00151 0.00000 -0.00628
O16 -0.00049 0.00000 -0.00370
O17 0.00056 0.00000 0.00034
O18 0.00114 -0.00182 -0.00201
O19 -0.00047 0.00016 0.00026
O20 0.00080 0.00000 0.00093
O21 0.00074 -0.00053 0.00078
O22 0.00076 0.00065 0.00083
O23 0.00057 0.00001 0.00014
O24 0.00000 0.00000 0.00131
S1 -0.00029 0.00000 0.00009
S2 -0.00144 0.00000 -0.00178
S3 0.00034 0.00000 -0.00110
S4 -0.00114 0.00001 -0.00176
Co1 -0.00077 -0.00040 -0.00085
Co2 -0.00076 0.00040 -0.00085
Sn1 -0.05892 -0.00003 0.07679
Sn2 -0.03144 0.02775 0.03586
Sn3 0.00717 0.00000 -0.00394
Sn4 -0.00196 -0.00162 -0.00192
Sn5 -0.00055 0.00000 0.00699
Sn6 -0.03144 -0.02778 0.03584
Sn7 -0.00006 0.00000 0.00159
Sn8 -0.00196 0.00162 -0.00192

O15 moved by 0.00051 0.00241 0.01480; energy -77346.610340
N1 0.00068 0.00002 0.00065
N2 -0.00056 0.00000 -0.00056
N3 0.00003 -0.00119 0.00021
N4 0.00004 0.00120 0.00021
O1 -0.00086 0.00076 -0.00049
O2 -0.00292 0.01573 0.01176
O3 -0.00808 0.01181 -0.01634
O4 0.00367 0.00120 -0.01170
O5 0.00140 -0.00154 0.00241
O6 0.00167 -0.01252 0.00644
O7 -0.00082 0.00003 0.00162
O8 0.00197 0.00136 0.00287
O9 0.00115 0.00021 0.00203
O10 0.00128 -0.00110 0.00224
O11 -0.00333 -0.01367 0.00678
O12 0.00031 0.00037 0.00494
O13 -0.00896 -0.00704 -0.01941
O14 0.00635 0.00665 -0.01832
O15 0.13539 -0.03782 -0.20967
O16 -0.02702 -0.00211 0.01841
O17 0.00007 0.00000 0.00258
O18 0.00332 0.01479 0.01097
O19 -0.00077 -0.00001 0.00161
O20 0.00192 0.00006 0.00431
O21 0.00114 -0.00021 0.00204
O22 0.00135 0.00107 0.00225
O23 0.00074 -0.00066 0.00230
O24 -0.00092 -0.00024 0.00262
S1 -0.00069 -0.00014 0.00118
S2 -0.00172 0.00001 -0.00525
S3 -0.00018 -0.00001 -0.00624
S4 -0.00110 0.00005 -0.00464
Co1 -0.00042 -0.00062 -0.00304
Co2 -0.00037 0.00060 -0.00273
Sn1 0.00222 -0.00445 0.02157
Sn2 -0.01549 -0.01176 0.06146
Sn3 -0.00805 -0.00181 0.00357
Sn4 -0.00441 -0.00010 -0.00783
Sn5 -0.04734 0.00566 0.07950
Sn6 -0.02779 0.03398 0.06998
Sn7 0.00034 0.00138 -0.01408
Sn8 -0.00323 0.00012 -0.00619

O15 moved by -0.00051 -0.00241 -0.01480; energy -77346.610344
N1 0.00015 0.00001 0.00007
N2 -0.00026 0.00000 -0.00060
N3 0.00001 -0.00102 0.00012
N4 0.00001 0.00103 0.00012
O1 0.00084 -0.00075 0.00042
O2 0.00296 -0.01525 -0.01124
O3 0.00801 -0.01173 0.01637
O4 -0.00367 -0.00119 0.01199
O5 -0.00127 0.00187 -0.00184
O6 -0.00135 0.01306 -0.00576
O7 0.00041 -0.00066 -0.00265
O8 -0.00188 -0.00168 -0.00231
O9 -0.00004 0.00107 -0.00169
O10 0.00018 -0.00051 -0.00148
O11 0.00341 0.01333 -0.00646
O12 -0.00028 -0.00036 -0.00470
O13 0.00897 0.00701 0.01951
O14 -0.00649 -0.00671 0.01885
O15 -0.13329 0.04020 0.20711
O16 0.02716 0.00221 -0.01799
O17 0.00173 0.00000 -0.00407
O18 -0.00310 -0.01547 -0.01057
O19 0.00038 0.00066 -0.00263
O20 -0.00109 -0.00006 -0.00517
O21 -0.00004 -0.00106 -0.00171
O22 0.00012 0.00053 -0.00149
O23 -0.00054 0.00066 -0.00236
O24 0.00223 0.00023 -0.00372
S1 0.00076 0.00015 -0.00170
S2 -0.00084 -0.00002 0.00486
S3 0.00053 0.00000 0.00914
S4 -0.00281 -0.00003 0.00405
Co1 -0.00068 0.00040 0.00366
Co2 -0.00073 -0.00037 0.00334
Sn1 -0.00208 0.00441 -0.02178
Sn2 0.01557 0.01160 -0.06246
Sn3 0.00831 0.00187 -0.00475
Sn4 0.00401 -0.00021 0.00791
Sn5 0.04268 -0.00586 -0.07606
Sn6 0.02946 -0.03610 -0.07189
Sn7 -0.00033 -0.00143 0.01332
Sn8 0.00285 0.00019 0.00629

O15 moved by 0.01500 0.00000 0.00000; energy -77346.610336
N1 0.00032 0.00001 0.00026
N2 -0.00035 0.00000 -0.00059
N3 0.00002 -0.00107 0.00015
N4 0.00002 0.00108 0.00015
O1 -0.00017 0.00000 0.00001
O2 -0.00049 -0.00607 -0.00286
O3 0.03290 -0.00268 0.00959
O4 0.00025 0.00000 0.00467
O5 -0.00021 0.00236 -0.00137
O6 -0.00058 0.00176 0.00318
O7 0.00010 -0.00048 -0.00132
O8 -0.00021 -0.00236 -0.00136
O9 0.00034 0.00081 -0.00050
O10 0.00057 -0.00060 -0.00014
O11 -0.00049 0.00608 -0.00286
O12 -0.00023 0.00000 -0.00180
O13 0.03291 0.00266 0.00958
O14 -0.00169 0.00000 0.00675
O15 -0.20772 -0.00005 0.14284
O16 0.03816 0.00001 -0.02862
O17 0.00123 0.00000 -0.00183
O18 -0.00058 -0.00176 0.00318
O19 0.00011 0.00049 -0.00132
O20 0.00008 0.00000 -0.00177
O21 0.00034 -0.00081 -0.00050
O22 0.00058 0.00060 -0.00013
O23 0.00155 0.00000 0.00052
O24 0.00112 0.00000 -0.00155
S1 0.00020 0.00000 -0.00043
S2 -0.00113 0.00000 0.00164
S3 -0.00006 0.00000 0.00405
S4 -0.00232 0.00001 0.00110
Co1 -0.00029 0.00001 0.00151
Co2 -0.00029 -0.00002 0.00151
Sn1 -0.00037 0.00000 -0.00767
Sn2 0.03589 0.03595 -0.04280
Sn3 -0.00022 0.00000 -0.00341
Sn4 0.00177 -0.00137 0.00213
Sn5 0.03836 0.00002 -0.05279
Sn6 0.03589 -0.03592 -0.04283
Sn7 -0.00706 0.00000 0.00354
Sn8 0.00177 0.00137 0.00213

O15 moved by -0.01500 0.00000 0.00000; energy -77346.610334
N1 0.00051 0.00001 0.00046
N2 -0.00046 0.00000 -0.00057
N3 0.00003 -0.00114 0.00018
N4 0.00003 0.00114 0.00018
O1 0.00013 0.00000 -0.00001
O2 0.00070 0.00618 0.00304
O3 -0.03287 0.00340 -0.00912
O4 -0.00021 0.00000 -0.00447
O5 0.00036 -0.00199 0.00191
O6 0.00096 -0.00146 -0.00234
O7 -0.00051 -0.00016 0.00029
O8 0.00035 0.00199 0.00192
O9 0.00077 0.00047 0.00084
O10 0.00089 -0.00101 0.00090
O11 0.00070 -0.00617 0.00304
O12 0.00024 0.00000 0.00203
O13 -0.03287 -0.00340 -0.00913
O14 0.00160 0.00000 -0.00628
O15 0.20874 0.00005 -0.14380
O16 -0.03808 -0.00001 0.02831
O17 0.00056 0.00000 0.00035
O18 0.00096 0.00147 -0.00234
O19 -0.00050 0.00017 0.00030
O20 0.00075 0.00000 0.00093
O21 0.00077 -0.00047 0.00084
O22 0.00090 0.00100 0.00090
O23 -0.00142 0.00001 -0.00059
O24 0.00018 0.00000 0.00045
S1 -0.00013 0.00000 -0.00008
S2 -0.00143 0.00000 -0.00204
S3 0.00039 0.00000 -0.00117
S4 -0.00159 0.00001 -0.00169
Co1 -0.00079 -0.00024 -0.00090
Co2 -0.00079 0.00024 -0.00090
Sn1 0.00027 0.00000 0.00718
Sn2 -0.03546 -0.03434 0.04040
Sn3 0.00031 0.00000 0.00228
Sn4 -0.00211 0.00108 -0.00203
Sn5 -0.04120 -0.00002 0.05665
Sn6 -0.03546 0.03431 0.04043
Sn7 0.00689 0.00000 -0.00431
Sn8 -0.00211 -0.00108 -0.00203

O16 moved by 0.00051 0.00241 0.01480; energy -77346.610270
N1 0.00070 0.00001 0.00056
N2 -0.00054 0.00000 -0.00055
N3 0.00003 -0.00119 0.00021
N4 0.00004 0.00120 0.00021
O1 -0.00222 0.00037 0.00471
O2 0.00241 0.00172 0.00346
O3 0.00435 0.01748 0.01355
O4 0.00640 0.00633 -0.01851
O5 -0.00467 -0.01631 0.00749
O6 -0.00795 -0.00544 -0.01820
O7 -0.00136 0.00021 0.00221
O8 -0.00441 0.01970 0.01335
O9 0.00117 0.00023 0.00195
O10 0.00138 -0.00112 0.00222
O11 0.00176 -0.00178 0.00287
O12 -0.00103 0.00004 0.00431
O13 0.00238 -0.01529 0.00827
O14 0.00397 0.00123 -0.01122
O15 -0.02723 -0.00222 0.01864
O16 0.12623 -0.03899 -0.21767
O17 -0.00019 0.00004 0.00238
O18 -0.00649 0.01035 -0.01502
O19 -0.00110 0.00002 0.00194
O20 0.00062 0.00030 0.00357
O21 0.00116 -0.00023 0.00195
O22 0.00142 0.00113 0.00225
O23 -0.00083 -0.00029 0.00298
O24 -0.00101 -0.00004 0.00231
S1 0.00000 -0.00034 -0.00067
S2 -0.00183 0.00000 -0.00500
S3 0.00137 -0.00029 -0.00643
S4 -0.00134 0.00000 -0.00399
Co1 -0.00305 0.00008 -0.00475
Co2 -0.00221 -0.00014 -0.00344
Sn1 -0.00783 -0.00188 0.00146
Sn2 -0.02732 0.03167 0.06823
Sn3 0.00479 -0.00459 0.02221
Sn4 -0.00004 0.00028 -0.00657
Sn5 -0.00048 0.00162 -0.01451
Sn6 -0.01476 -0.00924 0.05985
Sn7 -0.04236 0.00570 0.07959
Sn8 0.00009 -0.00030 -0.00618

O16 moved by -0.00051 -0.00241 -0.01480; energy -77346.610243
N1 0.00013 0.00001 0.00017
N2 -0.00028 0.00000 -0.00061
N3 0.00001 -0.00102 0.00012
N4 0.00001 0.00103 0.00012
O1 0.00217 -0.00035 -0.00472
O2 -0.00227 -0.00166 -0.00329
O3 -0.00407 -0.01705 -0.01287
O4 -0.00630 -0.00626 0.01873
O5 0.00484 0.01698 -0.00710
O6 0.00843 0.00576 0.01909
O7 0.00096 -0.00084 -0.00325
O8 0.00461 -0.02057 -0.01319
O9 -0.00006 0.00104 -0.00162
O10 0.00008 -0.00049 -0.00146
O11 -0.00164 0.00173 -0.00272
O12 0.00105 -0.00004 -0.00409
O13 -0.00220 0.01499 -0.00791
O14 -0.00403 -0.00123 0.01168
O15 0.02633 0.00210 -0.01773
O16 -0.12942 0.03679 0.22213
O17 0.00199 -0.00004 -0.00387
O18 0.00701 -0.01072 0.01598
O19 0.00071 0.00063 -0.00297
O20 0.00022 -0.00031 -0.00443
O21 -0.00006 -0.00104 -0.00162
O22 0.00005 0.00047 -0.00149
O23 0.00094 0.00029 -0.00303
O24 0.00231 0.00004 -0.00342
S1 0.00005 0.00034 0.00021
S2 -0.00073 -0.00001 0.00461
S3 -0.00104 0.00029 0.00934
S4 -0.00257 0.00001 0.00341
Co1 0.00198 -0.00032 0.00538
Co2 0.00112 0.00037 0.00406
Sn1 0.00782 0.00181 -0.00190
Sn2 0.02532 -0.02963 -0.06872
Sn3 -0.00471 0.00463 -0.02357
Sn4 -0.00031 -0.00058 0.00667
Sn5 0.00045 -0.00156 0.01390
Sn6 0.01425 0.00934 -0.06121
Sn7 0.04725 -0.00549 -0.08507
Sn8 -0.00044 0.00060 0.00629

O16 moved by 0.01500 0.00000 0.00000; energy -77346.610450
N1 0.00031 0.00001 0.00030
N2 -0.00036 0.00000 -0.00059
N3 0.00002 -0.00107 0.00015
N4 0.00002 0.00108 0.00015
O1 0.00038 0.00000 -0.00054
O2 -0.00043 -0.00186 -0.00186
O3 -0.00114 -0.00145 0.00346
O4 -0.00226 0.00000 0.00714
O5 -0.00005 0.00724 -0.00275
O6 0.02859 0.00144 0.00941
O7 0.00023 -0.00044 -0.00150
O8 -0.00005 -0.00724 -0.00275
O9 0.00034 0.00079 -0.00048
O10 0.00054 -0.00072 -0.00023
O11 -0.00043 0.00187 -0.00186
O12 0.00015 0.00000 -0.00140
O13 -0.00113 0.00145 0.00346
O14 0.00020 0.00000 0.00426
O15 0.03769 0.00001 -0.02794
O16 -0.19266 -0.00004 0.13715
O17 0.00131 0.00000 -0.00186
O18 0.02858 -0.00144 0.00940
O19 0.00023 0.00045 -0.00149
O20 0.00011 0.00000 -0.00189
O21 0.00034 -0.00078 -0.00048
O22 0.00054 0.00071 -0.00022
O23 0.00015 0.00001 -0.00073
O24 0.00123 0.00000 -0.00162
S1 0.00036 0.00000 0.00051
S2 -0.00109 0.00000 0.00153
S3 -0.00036 0.00000 0.00425
S4 -0.00225 0.00001 0.00106
Co1 0.00029 -0.00078 0.00175
Co2 0.00029 0.00078 0.00175
Sn1 -0.00009 0.00000 -0.00247
Sn2 0.03458 -0.02975 -0.03900
Sn3 -0.00146 0.00000 -0.00795
Sn4 0.00040 -0.00020 0.00227
Sn5 -0.00742 0.00000 0.00323
Sn6 0.03459 0.02978 -0.03898
Sn7 0.03933 0.00002 -0.05487
Sn8 0.00040 0.00020 0.00227

O16 moved by -0.01500 0.00000 0.00000; energy -77346.610461
N1 0.00051 0.00001 0.00042
N2 -0.00045 0.00000 -0.00056
N3 0.00003 -0.00114 0.00018
N4 0.00003 0.00114 0.00018
O1 -0.00040 0.00000 0.00047
O2 0.00053 0.00196 0.00203
O3 0.00121 0.00143 -0.00331
O4 0.00230 0.00000 -0.00686
O5 0.00006 -0.00691 0.00333
O6 -0.02817 -0.00049 -0.00886
O7 -0.00063 -0.00020 0.00046
O8 0.00006 0.00690 0.00334
O9 0.00077 0.00050 0.00081
O10 0.00092 -0.00089 0.00098
O11 0.00054 -0.00195 0.00203
O12 -0.00012 0.00000 0.00161
O13 0.00121 -0.00144 -0.00332
O14 -0.00029 0.00000 -0.00372
O15 -0.03854 -0.00001 0.02962
O16 0.19158 0.00005 -0.13516
O17 0.00049 0.00000 0.00036
O18 -0.02817 0.00050 -0.00886
O19 -0.00063 0.00021 0.00047
O20 0.00070 0.00000 0.00102
O21 0.00077 -0.00049 0.00081
O22 0.00092 0.00088 0.00098
O23 -0.00004 0.00000 0.00068
O24 0.00008 0.00000 0.00051
S1 -0.00030 0.00000 -0.00099
S2 -0.00147 0.00000 -0.00190
S3 0.00072 0.00000 -0.00134
S4 -0.00166 0.00001 -0.00163
Co1 -0.00140 0.00056 -0.00114
Co2 -0.00140 -0.00056 -0.00114
Sn1 0.00022 0.00000 0.00201
Sn2 -0.03548 0.03128 0.03899
Sn3 0.00182 0.00000 0.00684
Sn4 -0.00077 -0.00010 -0.00215
Sn5 0.00761 0.00000 -0.00385
Sn6 -0.03548 -0.03131 0.03897
Sn7 -0.03690 -0.00002 0.04988
Sn8 -0.00077 0.00010 -0.00215

O17 moved by 0.00051 0.00241 0.01480; energy -77346.607886
N1 0.00179 0.00033 0.00039
N2 -0.00195 0.00006 -0.00076
N3 -0.00005 -0.00226 0.00098
N4 -0.00006 0.00233 0.00085
O1 -0.00138 0.00000 0.00312
O2 0.00115 0.00017 0.00328
O3 0.00119 0.00007 0.00337
O4 -0.00125 -0.00004 0.00340
O5 -0.00053 -0.00269 0.00155
O6 0.00092 -0.00104 0.00340
O7 -0.01476 -0.00413 -0.00667
O8 -0.00008 0.00287 0.00233
O9 0.00108 0.00025 0.00166
O10 0.00133 -0.00105 0.00209
O11 0.00116 -0.00016 0.00328
O12 -0.00075 0.00000 0.00380
O13 0.00119 -0.00008 0.00336
O14 -0.00111 0.00000 0.00342
O15 -0.00120 0.00000 0.00366
O16 -0.00133 0.00004 0.00348
O17 0.43344 -0.01488 -0.55790
O18 0.00100 0.00104 0.00340
O19 0.00187 0.00517 -0.01873
O20 -0.01971 -0.00358 0.07641
O21 0.00110 -0.00020 0.00168
O22 0.00134 0.00104 0.00209
O23 -0.00099 0.00000 0.00293
O24 -0.00098 0.00000 0.00236
S1 0.00109 0.00020 -0.00177
S2 -0.00172 -0.00006 -0.00418
S3 -0.39445 0.01746 0.50502
S4 -0.00127 0.00001 -0.00394
Co1 -0.00443 -0.00570 0.00360
Co2 -0.00590 0.00487 0.00730
Sn1 0.00043 0.00000 -0.00656
Sn2 -0.00075 -0.00046 -0.00709
Sn3 0.00661 0.00012 -0.01621
Sn4 -0.00038 -0.00012 -0.00591
Sn5 0.00057 0.00000 -0.00670
Sn6 -0.00074 0.00047 -0.00713
Sn7 -0.00107 -0.00012 -0.00273
Sn8 -0.00039 0.00012 -0.00591

O17 moved by -0.00051 -0.00241 -0.01480; energy -77346.608027
N1 -0.00094 -0.00031 0.00034
N2 0.00112 -0.00007 -0.00041
N3 0.00009 0.00002 -0.00070
N4 0.00010 -0.00008 -0.00055
O1 0.00134 0.00000 -0.00314
O2 -0.00103 -0.00011 -0.00311
O3 -0.00103 -0.00001 -0.00307
O4 0.00131 0.00004 -0.00317
O5 0.00061 0.00293 -0.00106
O6 -0.00060 0.00135 -0.00264
O7 0.01429 0.00338 0.00523
O8 0.00015 -0.00311 -0.00181
O9 0.00003 0.00103 -0.00132
O10 0.00013 -0.00056 -0.00132
O11 -0.00103 0.00012 -0.00311
O12 0.00077 0.00000 -0.00356
O13 -0.00102 0.00000 -0.00307
O14 0.00100 0.00000 -0.00287
O15 0.00092 0.00000 -0.00301
O16 0.00084 -0.00004 -0.00277
O17 -0.39837 0.01647 0.53065
O18 -0.00069 -0.00136 -0.00265
O19 -0.00170 -0.00429 0.01705
O20 0.02002 0.00337 -0.07323
O21 0.00001 -0.00107 -0.00134
O22 0.00013 0.00056 -0.00132
O23 0.00109 0.00001 -0.00296
O24 0.00228 0.00000 -0.00345
S1 -0.00097 -0.00020 0.00118
S2 -0.00084 0.00005 0.00378
S3 0.36169 -0.01890 -0.47950
S4 -0.00263 0.00000 0.00334
Co1 0.00324 0.00549 -0.00273
Co2 0.00467 -0.00467 -0.00639
Sn1 -0.00040 0.00000 0.00604
Sn2 0.00055 -0.00015 0.00585
Sn3 -0.00621 -0.00012 0.01484
Sn4 0.00003 -0.00018 0.00599
Sn5 -0.00055 0.00000 0.00607
Sn6 0.00055 0.00014 0.00589
Sn7 0.00102 0.00011 0.00202
Sn8 0.00003 0.00018 0.00599

O17 moved by 0.01500 0.00000 0.00000; energy -77346.608038
N1 -0.00009 0.00001 -0.00012
N2 0.00051 0.00000 -0.00009
N3 0.00072 -0.00121 -0.00009
N4 0.00072 0.00121 -0.00008
O1 0.00037 0.00000 -0.00091
O2 -0.00026 0.00000 -0.00083
O3 -0.00025 0.00003 -0.00080
O4 0.00043 0.00000 -0.00104
O5 -0.00146 -0.00074 -0.00293
O6 -0.00025 -0.00023 -0.00022
O7 0.04156 -0.01724 -0.03778
O8 -0.00146 0.00075 -0.00292
O9 0.00038 0.00075 -0.00030
O10 0.00056 -0.00074 -0.00010
O11 -0.00026 0.00001 -0.00083
O12 0.00023 0.00000 -0.00095
O13 -0.00025 -0.00004 -0.00080
O14 0.00028 0.00000 -0.00064
O15 0.00019 0.00000 -0.00054
O16 0.00016 0.00000 -0.00076
O17 -0.51072 -0.00014 0.42021
O18 -0.00026 0.00023 -0.00022
O19 0.04157 0.01728 -0.03777
O20 -0.01293 -0.00001 0.02685
O21 0.00038 -0.00075 -0.00030
O22 0.00057 0.00073 -0.00010
O23 0.00035 0.00001 -0.00086
O24 0.00111 0.00000 -0.00136
S1 -0.00070 0.00000 -0.00007
S2 -0.00110 0.00000 0.00100
S3 0.46420 0.00013 -0.36177
S4 -0.00215 0.00001 0.00072
Co1 -0.01242 -0.00385 -0.00206
Co2 -0.01242 0.00385 -0.00206
Sn1 -0.00008 0.00000 0.00155
Sn2 -0.00022 -0.00034 0.00122
Sn3 0.00254 0.00000 -0.00044
Sn4 -0.00012 -0.00015 0.00174
Sn5 -0.00010 0.00000 0.00148
Sn6 -0.00022 0.00034 0.00122
Sn7 0.00096 0.00000 0.00204
Sn8 -0.00013 0.00015 0.00174

O17 moved by -0.01500 0.00000 0.00000; energy -77346.607869
N1 0.00093 0.00001 0.00084
N2 -0.00134 0.00000 -0.00107
N3 -0.00067 -0.00103 0.00039
N4 -0.00066 0.00104 0.00039
O1 -0.00041 0.00000 0.00088
O2 0.00038 0.00006 0.00099
O3 0.00041 0.00003 0.00110
O4 -0.00037 0.00000 0.00125
O5 0.00161 0.00109 0.00353
O6 0.00058 0.00060 0.00096
O7 -0.04275 0.01754 0.03803
O8 0.00160 -0.00109 0.00354
O9 0.00073 0.00053 0.00063
O10 0.00090 -0.00087 0.00086
O11 0.00038 -0.00006 0.00099
O12 -0.00021 0.00000 0.00117
O13 0.00042 -0.00003 0.00109
O14 -0.00040 0.00000 0.00118
O15 -0.00047 0.00000 0.00117
O16 -0.00065 0.00000 0.00147
O17 0.54090 0.00017 -0.45923
O18 0.00058 -0.00060 0.00095
O19 -0.04275 -0.01756 0.03802
O20 0.01381 0.00001 -0.02905
O21 0.00073 -0.00053 0.00063
O22 0.00090 0.00086 0.00086
O23 -0.00025 0.00000 0.00082
O24 0.00019 0.00000 0.00026
S1 0.00074 0.00000 -0.00041
S2 -0.00146 0.00000 -0.00139
S3 -0.49102 -0.00014 0.40119
S4 -0.00176 0.00001 -0.00130
Co1 0.01150 0.00365 0.00250
Co2 0.01150 -0.00365 0.00249
Sn1 0.00012 0.00000 -0.00205
Sn2 0.00004 -0.00027 -0.00243
Sn3 -0.00246 0.00000 -0.00055
Sn4 -0.00023 -0.00015 -0.00165
Sn5 0.00012 0.00000 -0.00209
Sn6 0.00004 0.00027 -0.00243
Sn7 -0.00098 0.00000 -0.00288
Sn8 -0.00023 0.00015 -0.00165

O20 moved by 0.00051 0.00241 0.01480; energy -77346.609836
N1 0.00189 0.00011 -0.00061
N2 -0.00148 -0.00006 -0.00043
N3 0.00012 -0.00205 0.00025
N4 0.00012 0.00207 0.00021
O1 -0.00186 0.00000 0.00420
O2 0.00152 0.00026 0.00440
O3 0.00156 0.00016 0.00446
O4 -0.00250 -0.00021 0.00488
O5 -0.00329 -0.01167 -0.00283
O6 0.00015 -0.00372 0.00392
O7 0.02499 -0.01454 -0.01168
O8 -0.00363 0.01293 -0.00005
O9 0.00129 0.00007 0.00230
O10 0.00153 -0.00111 0.00266
O11 0.00152 -0.00025 0.00439
O12 -0.00102 0.00000 0.00510
O13 0.00154 -0.00017 0.00443
O14 -0.00140 -0.00005 0.00432
O15 -0.00148 0.00006 0.00516
O16 -0.00168 0.00031 0.00439
O17 0.02799 -0.00333 0.07037
O18 0.00049 0.00390 0.00464
O19 0.03324 0.01464 -0.00321
O20 -0.05478 -0.02875 -0.26841
O21 0.00129 -0.00007 0.00230
O22 0.00153 0.00110 0.00267
O23 -0.00133 0.00000 0.00394
O24 -0.00153 0.00000 0.00333
S1 0.00583 0.00563 -0.01260
S2 -0.00188 -0.00001 -0.00574
S3 -0.01109 0.01614 0.16888
S4 -0.00103 0.00001 -0.00509
Co1 -0.00922 0.00150 0.03332
Co2 -0.01653 0.00638 0.03625
Sn1 0.00056 0.00000 -0.00868
Sn2 -0.00165 -0.00102 -0.00934
Sn3 0.01616 0.00215 -0.02348
Sn4 -0.00046 -0.00013 -0.00797
Sn5 0.00093 0.00001 -0.00906
Sn6 -0.00185 0.00104 -0.00984
Sn7 -0.00412 -0.00144 0.00625
Sn8 -0.00046 0.00014 -0.00797

O20 moved by -0.00051 -0.00241 -0.01480; energy -77346.609752
N1 -0.00106 -0.00008 0.00134
N2 0.00066 0.00005 -0.00073
N3 -0.00008 -0.00017 0.00008
N4 -0.00007 0.00016 0.00014
O1 0.00182 0.00000 -0.00424
O2 -0.00140 -0.00020 -0.00425
O3 -0.00140 -0.00010 -0.00417
O4 0.00257 0.00020 -0.00469
O5 0.00325 0.01178 0.00311
O6 0.00015 0.00390 -0.00310
O7 -0.02599 0.01441 0.01083
O8 0.00354 -0.01298 0.00042
O9 -0.00018 0.00121 -0.00196
O10 -0.00006 -0.00050 -0.00191
O11 -0.00140 0.00021 -0.00424
O12 0.00104 0.00000 -0.00488
O13 -0.00138 0.00010 -0.00415
O14 0.00129 0.00005 -0.00379
O15 0.00121 -0.00005 -0.00452
O16 0.00121 -0.00031 -0.00373
O17 -0.02619 0.00361 -0.07604
O18 -0.00019 -0.00408 -0.00380
O19 -0.03481 -0.01466 0.00204
O20 0.06672 0.02863 0.28665
O21 -0.00019 -0.00121 -0.00197
O22 -0.00006 0.00049 -0.00190
O23 0.00144 0.00001 -0.00398
O24 0.00283 0.00000 -0.00444
S1 -0.00583 -0.00560 0.01186
S2 -0.00068 0.00000 0.00535
S3 0.00191 -0.01621 -0.18184
S4 -0.00288 0.00001 0.00451
Co1 0.00833 -0.00180 -0.03239
Co2 0.01575 -0.00612 -0.03527
Sn1 -0.00053 0.00000 0.00820
Sn2 0.00142 0.00040 0.00814
Sn3 -0.01580 -0.00211 0.02281
Sn4 0.00011 -0.00017 0.00807
Sn5 -0.00090 -0.00001 0.00846
Sn6 0.00162 -0.00042 0.00863
Sn7 0.00410 0.00140 -0.00669
Sn8 0.00010 0.00016 0.00807

O20 moved by 0.01500 0.00000 0.00000; energy -77346.610423
N1 0.00088 0.00001 -0.00025
N2 -0.00046 0.00000 -0.00016
N3 0.00002 -0.00113 0.00025
N4 0.00002 0.00113 0.00025
O1 -0.00058 0.00000 0.00127
O2 0.00050 0.00009 0.00141
O3 0.00049 0.00001 0.00139
O4 0.00028 0.00000 0.00079
O5 0.01073 0.00400 -0.00050
O6 0.00088 -0.00141 0.00343
O7 0.03659 -0.02137 0.02837
O8 0.01072 -0.00400 -0.00049
O9 0.00078 0.00048 0.00083
O10 0.00097 -0.00089 0.00107
O11 0.00050 -0.00008 0.00141
O12 -0.00031 0.00000 0.00165
O13 0.00050 -0.00002 0.00139
O14 -0.00044 0.00000 0.00165
O15 -0.00048 0.00000 0.00186
O16 -0.00054 0.00000 0.00058
O17 -0.01234 0.00001 -0.02018
O18 0.00088 0.00141 0.00343
O19 0.03660 0.02135 0.02839
O20 -0.19656 0.00003 -0.05211
O21 0.00077 -0.00048 0.00083
O22 0.00097 0.00089 0.00108
O23 -0.00037 0.00000 0.00119
O24 -0.00002 0.00000 0.00064
S1 0.00068 0.00000 -0.00005
S2 -0.00144 0.00000 -0.00197
S3 0.09309 0.00000 -0.00334
S4 -0.00166 0.00001 -0.00175
Co1 0.00306 0.01969 0.00563
Co2 0.00306 -0.01970 0.00561
Sn1 0.00027 0.00000 -0.00288
Sn2 -0.00115 -0.00022 -0.00332
Sn3 0.01097 0.00000 0.00308
Sn4 -0.00027 -0.00016 -0.00242
Sn5 0.00033 0.00000 -0.00295
Sn6 -0.00115 0.00022 -0.00332
Sn7 0.00349 0.00000 0.00064
Sn8 -0.00027 0.00016 -0.00242

O20 moved by -0.01500 0.00000 0.00000; energy -77346.610402
N1 -0.00004 0.00002 0.00098
N2 -0.00037 0.00000 -0.00100
N3 0.00003 -0.00110 0.00008
N4 0.00003 0.00110 0.00009
O1 0.00054 0.00000 -0.00130
O2 -0.00038 -0.00003 -0.00125
O3 -0.00033 0.00005 -0.00109
O4 -0.00020 0.00000 -0.00056
O5 -0.01044 -0.00378 0.00128
O6 -0.00056 0.00180 -0.00269
O7 -0.03763 0.02176 -0.03061
O8 -0.01045 0.00378 0.00129
O9 0.00034 0.00080 -0.00049
O10 0.00049 -0.00072 -0.00031
O11 -0.00038 0.00004 -0.00125
O12 0.00033 0.00000 -0.00142
O13 -0.00033 -0.00005 -0.00110
O14 0.00033 0.00000 -0.00110
O15 0.00019 0.00000 -0.00122
O16 0.00004 0.00000 0.00015
O17 0.01438 -0.00001 0.01913
O18 -0.00057 -0.00179 -0.00269
O19 -0.03763 -0.02173 -0.03062
O20 0.19905 -0.00003 0.05730
O21 0.00033 -0.00080 -0.00049
O22 0.00050 0.00071 -0.00031
O23 0.00047 0.00001 -0.00122
O24 0.00132 0.00000 -0.00174
S1 -0.00066 0.00000 -0.00046
S2 -0.00112 0.00000 0.00158
S3 -0.09633 0.00000 0.00161
S4 -0.00225 0.00001 0.00115
Co1 -0.00266 -0.01810 -0.00523
Co2 -0.00265 0.01810 -0.00522
Sn1 -0.00024 0.00000 0.00237
Sn2 0.00098 -0.00039 0.00210
Sn3 -0.01105 0.00000 -0.00370
Sn4 -0.00009 -0.00015 0.00250
Sn5 -0.00031 0.00000 0.00233
Sn6 0.00098 0.00038 0.00210
Sn7 -0.00358 0.00000 -0.00143
Sn8 -0.00009 0.00014 0.00250

O23 moved by 0.00051 0.00241 0.01480; energy -77346.610318
N1 0.00062 0.00001 0.00064
N2 -0.00051 0.00000 -0.00057
N3 0.00003 -0.00107 0.00019
N4 0.00004 0.00108 0.00020
O1 0.00618 0.00659 -0.01746
O2 -0.00842 -0.00676 -0.01908
O3 -0.00447 -0.01398 0.00664
O4 -0.00019 0.00041 0.00451
O5 0.00063 0.00038 0.00312
O6 0.00113 0.00045 0.00325
O7 -0.00083 0.00007 0.00146
O8 0.00063 -0.00038 0.00309
O9 0.00064 0.00127 0.00128
O10 0.01130 0.00935 0.02213
O11 -0.00575 0.01175 -0.01574
O12 0.00138 0.00039 -0.00933
O13 -0.00418 0.01615 0.01182
O14 -0.00022 0.00080 -0.00019
O15 0.00042 -0.00065 0.00266
O16 -0.00093 -0.00029 0.00335
O17 0.00008 0.00000 0.00219
O18 0.00108 -0.00045 0.00323
O19 -0.00082 -0.00007 0.00146
O20 0.00159 0.00000 0.00345
O21 0.00074 -0.00125 0.00129
O22 0.00644 -0.01262 0.01465
O23 0.10794 -0.04150 -0.21004
O24 -0.02143 -0.00141 0.01239
S1 -0.00082 0.00000 0.00128
S2 -0.00198 -0.00010 -0.00051
S3 0.00025 0.00000 -0.00538
S4 -0.00708 0.00418 -0.00799
Co1 -0.00059 -0.00075 -0.00259
Co2 -0.00059 0.00075 -0.00259
Sn1 0.00271 -0.00445 0.02019
Sn2 -0.00337 -0.00028 -0.00688
Sn3 0.00083 0.00001 -0.00670
Sn4 -0.02540 0.03940 0.07042
Sn5 -0.04011 0.00617 0.06450
Sn6 -0.00455 0.00035 -0.00862
Sn7 0.00072 -0.00001 -0.00627
Sn8 -0.01313 -0.01350 0.06059

O23 moved by -0.00051 -0.00241 -0.01480; energy -77346.610314
N1 0.00021 0.00002 0.00008
N2 -0.00031 0.00000 -0.00059
N3 0.00001 -0.00114 0.00013
N4 0.00001 0.00115 0.00013
O1 -0.00617 -0.00654 0.01743
O2 0.00869 0.00674 0.01941
O3 0.00469 0.01435 -0.00652
O4 0.00025 -0.00043 -0.00431
O5 -0.00050 -0.00006 -0.00256
O6 -0.00081 -0.00009 -0.00252
O7 0.00042 -0.00071 -0.00249
O8 -0.00050 0.00006 -0.00252
O9 0.00047 0.00001 -0.00095
O10 -0.00945 -0.01070 -0.02063
O11 0.00607 -0.01176 0.01616
O12 -0.00133 -0.00042 0.00948
O13 0.00445 -0.01667 -0.01191
O14 0.00010 -0.00081 0.00077
O15 -0.00078 0.00066 -0.00201
O16 0.00045 0.00028 -0.00265
O17 0.00172 0.00000 -0.00368
O18 -0.00077 0.00009 -0.00251
O19 0.00043 0.00072 -0.00249
O20 -0.00076 0.00000 -0.00430
O21 0.00037 -0.00002 -0.00096
O22 -0.00483 0.01389 -0.01359
O23 -0.11019 0.03895 0.21148
O24 0.02211 0.00133 -0.01309
S1 0.00090 0.00000 -0.00180
S2 -0.00059 0.00009 0.00013
S3 0.00009 -0.00001 0.00828
S4 0.00316 -0.00402 0.00739
Co1 -0.00051 0.00052 0.00320
Co2 -0.00050 -0.00053 0.00321
Sn1 -0.00278 0.00449 -0.02097
Sn2 0.00320 -0.00033 0.00567
Sn3 -0.00064 -0.00001 0.00559
Sn4 0.02324 -0.03657 -0.06944
Sn5 0.04432 -0.00598 -0.06832
Sn6 0.00441 0.00026 0.00744
Sn7 -0.00075 0.00000 0.00550
Sn8 0.01241 0.01320 -0.06066

O23 moved by 0.01500 0.00000 0.00000; energy -77346.610507
N1 0.00035 0.00001 0.00026
N2 -0.00038 0.00000 -0.00058
N3 0.00002 -0.00119 0.00012
N4 0.00002 0.00119 0.00013
O1 -0.00090 0.00000 0.00612
O2 0.03388 -0.00143 0.01185
O3 -0.00005 0.00744 -0.00364
O4 0.00005 0.00000 -0.00199
O5 -0.00011 0.00003 -0.00076
O6 -0.00014 -0.00008 -0.00054
O7 0.00003 -0.00046 -0.00124
O8 -0.00012 -0.00003 -0.00075
O9 0.00059 0.00032 -0.00016
O10 0.00096 -0.00364 0.00929
O11 0.03388 0.00143 0.01185
O12 -0.00015 0.00000 0.00391
O13 -0.00004 -0.00744 -0.00365
O14 -0.00058 0.00000 0.00075
O15 0.00133 0.00000 0.00093
O16 -0.00015 0.00000 -0.00055
O17 0.00120 0.00000 -0.00181
O18 -0.00014 0.00008 -0.00055
O19 0.00004 0.00047 -0.00123
O20 -0.00001 0.00000 -0.00182
O21 0.00059 -0.00032 -0.00016
O22 0.00096 0.00363 0.00930
O23 -0.18571 -0.00004 0.11825
O24 0.03673 0.00001 -0.02419
S1 0.00035 0.00000 -0.00081
S2 -0.00136 0.00000 -0.00034
S3 0.00013 0.00000 0.00393
S4 -0.01702 0.00001 -0.00406
Co1 -0.00053 0.00012 0.00135
Co2 -0.00052 -0.00013 0.00135
Sn1 -0.00180 0.00000 -0.00945
Sn2 0.00246 0.00106 0.00149
Sn3 -0.00042 0.00000 0.00182
Sn4 0.02627 -0.02748 -0.03635
Sn5 0.04187 0.00002 -0.05478
Sn6 0.00246 -0.00106 0.00149
Sn7 -0.00031 0.00000 0.00154
Sn8 0.02627 0.02750 -0.03633

O23 moved by -0.01500 0.00000 0.00000; energy -77346.610518
N1 0.00048 0.00001 0.00046
N2 -0.00044 0.00000 -0.00058
N3 0.00003 -0.00103 0.00020
N4 0.00003 0.00103 0.00021
O1 0.00082 0.00001 -0.00607
O2 -0.03369 0.00218 -0.01186
O3 0.00008 -0.00731 0.00389
O4 0.00003 0.00000 0.00219
O5 0.00024 0.00029 0.00131
O6 0.00046 0.00044 0.00127
O7 -0.00043 -0.00017 0.00020
O8 0.00024 -0.00029 0.00132
O9 0.00051 0.00096 0.00049
O10 0.00033 0.00202 -0.00872
O11 -0.03369 -0.00216 -0.01186
O12 0.00022 0.00000 -0.00369
O13 0.00009 0.00730 0.00388
O14 0.00047 0.00000 -0.00026
O15 -0.00164 0.00000 -0.00026
O16 -0.00034 0.00000 0.00125
O17 0.00060 0.00000 0.00031
O18 0.00045 -0.00044 0.00126
O19 -0.00042 0.00018 0.00020
O20 0.00083 0.00000 0.00096
O21 0.00051 -0.00095 0.00049
O22 0.00034 -0.00202 -0.00872
O23 0.18330 0.00004 -0.11551
O24 -0.03603 -0.00001 0.02398
S1 -0.00027 0.00000 0.00028
S2 -0.00119 0.00000 -0.00005
S3 0.00021 0.00000 -0.00101
S4 0.01343 0.00001 0.00346
Co1 -0.00057 -0.00035 -0.00074
Co2 -0.00057 0.00034 -0.00073
Sn1 0.00197 0.00000 0.00896
Sn2 -0.00266 -0.00165 -0.00269
Sn3 0.00061 0.00000 -0.00292
Sn4 -0.02682 0.02873 0.03727
Sn5 -0.03833 -0.00002 0.04958
Sn6 -0.00266 0.00165 -0.00269
Sn7 0.00028 0.00000 -0.00231
Sn8 -0.02682 -0.02876 0.03725

O24 moved by 0.00051 0.00241 0.01480; energy -77346.610853
N1 0.00051 0.00001 0.00064
N2 -0.00041 0.00000 -0.00062
N3 0.00003 -0.00040 0.00040
N4 0.00003 0.00040 0.00041
O1 0.00244 0.00089 -0.00944
O2 0.00212 -0.01397 0.00994
O3 0.00166 -0.00118 0.00247
O4 -0.00115 0.00004 0.00320
O5 0.00067 0.00029 0.00290
O6 0.00122 0.00055 0.00345
O7 -0.00081 0.00008 0.00141
O8 0.00066 -0.00029 0.00290
O9 -0.00070 0.00299 0.00044
O10 -0.02838 0.02673 -0.03722
O11 0.00326 0.01610 0.01417
O12 -0.00066 0.00566 -0.01126
O13 0.00221 0.00109 0.00296
O14 -0.00185 0.00031 0.00489
O15 -0.00111 -0.00023 0.00346
O16 -0.00127 -0.00004 0.00318
O17 0.00011 0.00000 0.00212
O18 0.00120 -0.00055 0.00341
O19 -0.00081 -0.00007 0.00141
O20 0.00156 0.00000 0.00333
O21 -0.00009 -0.00241 0.00012
O22 -0.01956 -0.02580 -0.04413
O23 -0.02211 -0.00133 0.01251
O24 0.08323 -0.03070 -0.13833
S1 -0.00077 0.00000 0.00123
S2 -0.00075 -0.00069 0.00537
S3 0.00023 0.00000 -0.00522
S4 -0.03382 0.01327 0.13123
Co1 -0.00055 -0.00075 -0.00246
Co2 -0.00055 0.00075 -0.00246
Sn1 -0.00808 -0.00151 -0.00019
Sn2 0.00007 -0.00080 -0.00670
Sn3 0.00025 0.00001 -0.00624
Sn4 0.01394 0.00911 0.03608
Sn5 -0.00158 0.00133 -0.01393
Sn6 -0.00005 0.00079 -0.00704
Sn7 0.00043 -0.00001 -0.00591
Sn8 0.00922 0.00036 0.03754

O24 moved by -0.00051 -0.00241 -0.01480; energy -77346.610870
N1 0.00031 0.00002 0.00008
N2 -0.00041 -0.00001 -0.00054
N3 0.00001 -0.00182 -0.00007
N4 0.00001 0.00182 -0.00007
O1 -0.00257 -0.00089 0.00956
O2 -0.00204 0.01432 -0.00993
O3 -0.00152 0.00127 -0.00219
O4 0.00122 -0.00004 -0.00301
O5 -0.00054 0.00003 -0.00236
O6 -0.00091 -0.00019 -0.00274
O7 0.00041 -0.00072 -0.00246
O8 -0.00054 -0.00003 -0.00234
O9 0.00180 -0.00170 -0.00008
O10 0.02967 -0.02827 0.03771
O11 -0.00323 -0.01656 -0.01441
O12 0.00053 -0.00576 0.01172
O13 -0.00207 -0.00119 -0.00271
O14 0.00176 -0.00032 -0.00441
O15 0.00083 0.00024 -0.00284
O16 0.00079 0.00003 -0.00250
O17 0.00169 0.00000 -0.00363
O18 -0.00090 0.00019 -0.00271
O19 0.00042 0.00073 -0.00245
O20 -0.00074 0.00000 -0.00421
O21 0.00119 0.00115 0.00021
O22 0.02105 0.02739 0.04465
O23 0.02294 0.00142 -0.01303
O24 -0.07896 0.03201 0.13679
S1 0.00085 0.00000 -0.00176
S2 -0.00181 0.00067 -0.00573
S3 0.00011 0.00000 0.00817
S4 0.02531 -0.01335 -0.12852
Co1 -0.00054 0.00054 0.00309
Co2 -0.00054 -0.00054 0.00309
Sn1 0.00818 0.00155 -0.00039
Sn2 -0.00025 0.00020 0.00553
Sn3 -0.00006 -0.00001 0.00517
Sn4 -0.01401 -0.00921 -0.03662
Sn5 0.00161 -0.00137 0.01338
Sn6 -0.00013 -0.00019 0.00588
Sn7 -0.00047 0.00001 0.00517
Sn8 -0.00846 -0.00140 -0.03844

O24 moved by 0.01500 0.00000 0.00000; energy -77346.610436
N1 0.00037 0.00001 0.00020
N2 -0.00043 0.00000 -0.00055
N3 0.00001 -0.00151 0.00002
N4 0.00001 0.00151 0.00003
O1 0.00094 0.00000 0.00520
O2 -0.00224 0.00382 -0.00012
O3 -0.00089 0.00186 -0.00217
O4 0.00058 0.00000 -0.00179
O5 -0.00027 0.00008 -0.00125
O6 -0.00042 0.00000 -0.00135
O7 0.00016 -0.00055 -0.00164
O8 -0.00028 -0.00008 -0.00125
O9 0.00065 -0.00032 0.00025
O10 0.07343 -0.03972 0.00799
O11 -0.00223 -0.00382 -0.00013
O12 0.00142 0.00000 0.00626
O13 -0.00088 -0.00186 -0.00218
O14 0.00059 0.00000 -0.00137
O15 0.00032 0.00000 -0.00129
O16 0.00034 0.00000 -0.00136
O17 0.00136 0.00000 -0.00241
O18 -0.00043 0.00000 -0.00135
O19 0.00016 0.00056 -0.00164
O20 -0.00025 0.00000 -0.00261
O21 0.00065 0.00032 0.00025
O22 0.07344 0.03970 0.00802
O23 0.03681 0.00001 -0.02388
O24 -0.19386 -0.00003 0.08552
S1 0.00051 0.00000 -0.00112
S2 -0.00014 0.00000 -0.00328
S3 0.00014 0.00000 0.00534
S4 0.02692 0.00002 -0.03376
Co1 -0.00054 0.00026 0.00192
Co2 -0.00054 -0.00027 0.00192
Sn1 0.00217 0.00000 -0.00160
Sn2 0.00042 -0.00019 0.00303
Sn3 -0.00008 0.00000 0.00274
Sn4 -0.00650 -0.00048 -0.02604
Sn5 -0.00500 0.00000 0.00565
Sn6 0.00042 0.00019 0.00303
Sn7 -0.00033 0.00000 0.00284
Sn8 -0.00650 0.00050 -0.02604

O24 moved by -0.01500 0.00000 0.00000; energy -77346.610371
N1 0.00046 0.00001 0.00052
N2 -0.00039 0.00000 -0.00061
N3 0.00003 -0.00071 0.00030
N4 0.00003 0.00072 0.00031
O1 -0.00101 0.00001 -0.00518
O2 0.00241 -0.00386 0.00047
O3 0.00106 -0.00174 0.00243
O4 -0.00052 0.00000 0.00200
O5 0.00041 0.00024 0.00181
O6 0.00074 0.00036 0.00208
O7 -0.00056 -0.00008 0.00061
O8 0.00040 -0.00024 0.00182
O9 0.00046 0.00157 0.00009
O10 -0.07334 0.03923 -0.00615
O11 0.00242 0.00387 0.00047
O12 -0.00160 0.00000 -0.00598
O13 0.00107 0.00173 0.00243
O14 -0.00071 0.00000 0.00193
O15 -0.00061 0.00000 0.00193
O16 -0.00082 0.00000 0.00205
O17 0.00044 0.00000 0.00093
O18 0.00074 -0.00036 0.00208
O19 -0.00055 0.00009 0.00061
O20 0.00108 0.00000 0.00176
O21 0.00046 -0.00157 0.00008
O22 -0.07334 -0.03922 -0.00618
O23 -0.03594 0.00000 0.02277
O24 0.20435 0.00003 -0.09275
S1 -0.00043 0.00000 0.00060
S2 -0.00245 0.00000 0.00286
S3 0.00021 0.00000 -0.00244
S4 -0.03959 -0.00001 0.03921
Co1 -0.00056 -0.00049 -0.00131
Co2 -0.00055 0.00048 -0.00130
Sn1 -0.00223 0.00000 0.00109
Sn2 -0.00059 -0.00042 -0.00423
Sn3 0.00027 0.00000 -0.00385
Sn4 0.00712 0.00136 0.02542
Sn5 0.00480 0.00000 -0.00622
Sn6 -0.00059 0.00043 -0.00423
Sn7 0.00030 0.00000 -0.00361
Sn8 0.00712 -0.00139 0.02542

S1 moved by 0.00051 0.00241 0.01480; energy -77346.610932
N1 -0.00228 -0.00005 0.00634
N2 0.00056 0.00000 0.00119
N3 0.00002 -0.00101 0.00018
N4 0.00002 0.00101 0.00019
O1 -0.00073 0.00000 0.00164
O2 0.00060 0.00002 0.00180
O3 0.00054 -0.00013 0.00165
O4 0.00004 0.00044 0.00036
O5 -0.00479 0.01133 -0.00437
O6 -0.00048 0.00697 0.00794
O7 0.00180 0.00867 0.00034
O8 -0.00311 -0.00737 -0.00676
O9 0.00086 0.00047 0.00109
O10 0.00102 -0.00090 0.00126
O11 0.00060 -0.00001 0.00182
O12 -0.00040 0.00000 0.00211
O13 0.00058 0.00012 0.00166
O14 -0.00039 0.00019 0.00289
O15 -0.00031 -0.00015 0.00174
O16 0.00054 -0.00034 -0.00014
O17 0.00103 0.00020 -0.00220
O18 -0.00095 -0.00613 0.00527
O19 0.00130 -0.00450 -0.00180
O20 0.00063 0.00562 -0.01249
O21 0.00086 -0.00047 0.00108
O22 0.00103 0.00090 0.00126
O23 -0.00048 0.00001 0.00152
O24 -0.00018 0.00000 0.00095
S1 0.03071 -0.03822 -0.12563
S2 -0.00158 0.00000 -0.00268
S3 0.00315 -0.00079 0.00905
S4 -0.00158 0.00001 -0.00209
Co1 -0.00663 0.00715 0.01217
Co2 0.01501 0.01692 0.01397
Sn1 0.00068 0.00001 -0.00393
Sn2 -0.00299 0.00104 -0.00477
Sn3 0.00141 -0.00197 0.00996
Sn4 -0.00030 -0.00018 -0.00313
Sn5 0.00035 -0.00001 -0.00353
Sn6 -0.00241 -0.00096 -0.00390
Sn7 -0.03343 0.00198 0.09117
Sn8 -0.00030 0.00018 -0.00313

S1 moved by -0.00051 -0.00241 -0.01480; energy -77346.610961
N1 0.00323 0.00009 -0.00581
N2 -0.00142 -0.00001 -0.00247
N3 0.00002 -0.00120 0.00015
N4 0.00002 0.00121 0.00015
O1 0.00069 0.00001 -0.00165
O2 -0.00047 0.00004 -0.00162
O3 -0.00038 0.00018 -0.00134
O4 0.00004 -0.00043 -0.00015
O5 0.00473 -0.01080 0.00486
O6 0.00081 -0.00637 -0.00696
O7 -0.00232 -0.00941 -0.00138
O8 0.00310 0.00695 0.00725
O9 0.00025 0.00081 -0.00074
O10 0.00044 -0.00071 -0.00049
O11 -0.00047 -0.00003 -0.00165
O12 0.00042 0.00000 -0.00187
O13 -0.00040 -0.00019 -0.00137
O14 0.00027 -0.00018 -0.00232
O15 0.00003 0.00015 -0.00110
O16 -0.00097 0.00033 0.00079
O17 0.00074 -0.00020 0.00069
O18 0.00126 0.00559 -0.00440
O19 -0.00173 0.00515 0.00082
O20 0.00017 -0.00562 0.01158
O21 0.00025 -0.00081 -0.00074
O22 0.00045 0.00070 -0.00049
O23 0.00058 0.00000 -0.00154
O24 0.00148 0.00000 -0.00204
S1 -0.02655 0.03844 0.12057
S2 -0.00098 0.00000 0.00226
S3 -0.00269 0.00074 -0.00610
S4 -0.00233 0.00001 0.00149
Co1 0.00511 -0.00684 -0.01141
Co2 -0.01652 -0.01727 -0.01359
Sn1 -0.00064 -0.00001 0.00339
Sn2 0.00275 -0.00162 0.00353
Sn3 -0.00116 0.00197 -0.01092
Sn4 -0.00006 -0.00013 0.00319
Sn5 -0.00032 0.00001 0.00290
Sn6 0.00219 0.00154 0.00267
Sn7 0.03044 -0.00218 -0.08730
Sn8 -0.00005 0.00012 0.00320

S1 moved by 0.01500 0.00000 0.00000; energy -77346.610616
N1 0.00081 0.00002 -0.00192
N2 -0.00059 0.00000 -0.00079
N3 0.00002 -0.00117 0.00014
N4 0.00002 0.00118 0.00015
O1 0.00039 0.00000 -0.00096
O2 -0.00026 0.00003 -0.00089
O3 -0.00025 0.00016 -0.00082
O4 -0.00017 0.00000 -0.00123
O5 0.01881 -0.00900 0.00038
O6 -0.00024 -0.00192 -0.00079
O7 0.00591 0.00524 0.00428
O8 0.01881 0.00900 0.00040
O9 0.00038 0.00074 -0.00036
O10 0.00057 -0.00075 -0.00012
O11 -0.00026 -0.00002 -0.00089
O12 0.00025 0.00000 -0.00102
O13 -0.00024 -0.00017 -0.00083
O14 0.00027 0.00000 -0.00101
O15 0.00003 0.00000 -0.00043
O16 0.00009 0.00000 0.00031
O17 0.00018 0.00000 0.00034
O18 -0.00025 0.00192 -0.00080
O19 0.00591 -0.00524 0.00428
O20 0.00118 0.00000 0.00548
O21 0.00037 -0.00074 -0.00036
O22 0.00057 0.00075 -0.00011
O23 0.00037 0.00001 -0.00090
O24 0.00112 0.00000 -0.00140
S1 -0.17117 -0.00001 0.03417
S2 -0.00110 0.00000 0.00122
S3 0.00033 0.00000 -0.00633
S4 -0.00217 0.00001 0.00071
Co1 0.05271 -0.06458 -0.00242
Co2 0.05272 0.06458 -0.00237
Sn1 -0.00022 0.00000 0.00182
Sn2 0.00040 -0.00118 0.00155
Sn3 0.00375 0.00000 -0.00179
Sn4 -0.00012 -0.00013 0.00184
Sn5 -0.00010 0.00000 0.00153
Sn6 0.00040 0.00117 0.00155
Sn7 0.01089 0.00001 -0.03342
Sn8 -0.00012 0.00013 0.00184

S1 moved by -0.01500 0.00000 0.00000; energy -77346.610626
N1 0.00005 0.00001 0.00261
N2 -0.00026 0.00000 -0.00036
N3 0.00002 -0.00104 0.00018
N4 0.00002 0.00105 0.00019
O1 -0.00042 0.00000 0.00092
O2 0.00038 0.00003 0.00104
O3 0.00041 -0.00010 0.00112
O4 0.00022 0.00000 0.00149
O5 -0.01889 0.00978 0.00038
O6 0.00058 0.00225 0.00149
O7 -0.00631 -0.00609 -0.00548
O8 -0.01889 -0.00978 0.00038
O9 0.00073 0.00054 0.00069
O10 0.00089 -0.00086 0.00087
O11 0.00038 -0.00002 0.00104
O12 -0.00023 0.00000 0.00123
O13 0.00041 0.00009 0.00111
O14 -0.00038 0.00000 0.00153
O15 -0.00030 0.00000 0.00105
O16 -0.00057 0.00000 0.00039
O17 0.00162 0.00000 -0.00180
O18 0.00058 -0.00225 0.00148
O19 -0.00630 0.00610 -0.00547
O20 -0.00016 0.00000 -0.00629
O21 0.00073 -0.00054 0.00069
O22 0.00090 0.00085 0.00087
O23 -0.00026 0.00000 0.00086
O24 0.00018 0.00000 0.00029
S1 0.16896 0.00001 -0.03548
S2 -0.00146 0.00000 -0.00160
S3 -0.00007 0.00000 0.00901
S4 -0.00174 0.00001 -0.00129
Co1 -0.05241 0.06155 0.00298
Co2 -0.05241 -0.06155 0.00293
Sn1 0.00025 0.00000 -0.00230
Sn2 -0.00056 0.00057 -0.00274
Sn3 -0.00365 0.00000 0.00066
Sn4 -0.00023 -0.00017 -0.00173
Sn5 0.00011 0.00000 -0.00212
Sn6 -0.00056 -0.00056 -0.00274
Sn7 -0.01112 -0.00002 0.03367
Sn8 -0.00023 0.00017 -0.00173

S2 moved by 0.00051 0.00241 0.01480; energy -77346.611012
N1 -0.00044 -0.00030 0.00001
N2 0.00179 0.00046 0.00267
N3 0.00014 0.00023 -0.00010
N4 -0.00025 0.00002 0.00087
O1 0.00655 -0.00012 -0.00894
O2 -0.00203 -0.00293 -0.00552
O3 -0.00173 -0.00059 -0.00476
O4 0.00161 0.00000 -0.00460
O5 -0.00086 -0.00011 -0.00387
O6 -0.00148 -0.00030 -0.00442
O7 0.00061 -0.00075 -0.00326
O8 -0.00087 0.00011 -0.00385
O9 0.02181 0.01384 0.01837
O10 0.00620 -0.00557 0.00757
O11 -0.00221 0.00306 -0.00578
O12 0.00141 0.00293 -0.00132
O13 -0.00176 0.00057 -0.00480
O14 0.00150 -0.00001 -0.00464
O15 0.00167 0.00002 -0.00478
O16 0.00144 0.00000 -0.00450
O17 0.00207 -0.00005 -0.00475
O18 -0.00149 0.00031 -0.00442
O19 0.00058 0.00069 -0.00329
O20 -0.00133 0.00000 -0.00589
O21 0.14680 0.19695 0.05095
O22 0.00425 0.00278 0.00664
O23 -0.00008 -0.00009 -0.00038
O24 -0.00230 -0.00067 0.00503
S1 0.00142 0.00000 -0.00278
S2 -0.16477 -0.21593 -0.07689
S3 0.00019 0.00010 0.01076
S4 -0.00421 0.00559 -0.01521
Co1 -0.00046 0.00065 0.00466
Co2 -0.00048 -0.00065 0.00469
Sn1 -0.00094 0.00003 0.01158
Sn2 0.00057 -0.00030 0.00913
Sn3 -0.00014 0.00000 0.00817
Sn4 -0.00656 0.01805 0.00796
Sn5 0.00076 -0.00006 0.00754
Sn6 0.00058 0.00029 0.00915
Sn7 -0.00100 -0.00001 0.00859
Sn8 -0.00656 -0.01818 0.00444

S2 moved by -0.00051 -0.00241 -0.01480; energy -77346.610974
N1 0.00133 0.00032 0.00074
N2 -0.00261 -0.00045 -0.00369
N3 -0.00010 -0.00247 0.00043
N4 0.00029 0.00224 -0.00053
O1 -0.00668 0.00012 0.00906
O2 0.00218 0.00305 0.00576
O3 0.00191 0.00066 0.00512
O4 -0.00156 0.00000 0.00487
O5 0.00101 0.00043 0.00448
O6 0.00182 0.00067 0.00521
O7 -0.00103 0.00013 0.00226
O8 0.00100 -0.00043 0.00448
O9 -0.02583 -0.00616 -0.02119
O10 -0.00485 0.00404 -0.00705
O11 0.00236 -0.00318 0.00603
O12 -0.00114 -0.00299 0.00105
O13 0.00195 -0.00066 0.00514
O14 -0.00163 0.00001 0.00523
O15 -0.00197 -0.00001 0.00548
O16 -0.00195 -0.00001 0.00527
O17 -0.00029 0.00006 0.00332
O18 0.00182 -0.00068 0.00521
O19 -0.00099 -0.00004 0.00231
O20 0.00218 0.00000 0.00512
O21 -0.14589 -0.19699 -0.05724
O22 -0.00285 -0.00130 -0.00605
O23 0.00021 0.00010 0.00031
O24 0.00368 0.00069 -0.00632
S1 -0.00137 0.00000 0.00228
S2 0.16683 0.20843 0.08678
S3 0.00015 -0.00010 -0.00800
S4 0.00046 -0.00564 0.01510
Co1 -0.00063 -0.00088 -0.00411
Co2 -0.00062 0.00088 -0.00413
Sn1 0.00099 -0.00004 -0.01226
Sn2 -0.00077 -0.00031 -0.01046
Sn3 0.00034 0.00000 -0.00941
Sn4 0.00642 -0.01888 -0.00798
Sn5 -0.00077 0.00006 -0.00824
Sn6 -0.00077 0.00032 -0.01048
Sn7 0.00098 0.00000 -0.00948
Sn8 0.00641 0.01902 -0.00439

S2 moved by 0.01500 0.00000 0.00000; energy -77346.607106
N1 0.00011 0.00001 0.00101
N2 0.00041 0.00000 -0.00014
N3 0.00027 -0.00137 0.00045
N4 0.00027 0.00137 0.00045
O1 0.00107 0.00000 -0.00212
O2 0.00020 0.00006 0.00019
O3 -0.00009 -0.00013 -0.00048
O4 0.00021 0.00000 -0.00045
O5 -0.00004 0.00012 -0.00021
O6 -0.00004 0.00011 -0.00020
O7 -0.00007 -0.00038 -0.00079
O8 -0.00004 -0.00011 -0.00020
O9 0.31383 -0.32488 0.07982
O10 0.00206 -0.00343 0.00232
O11 0.00020 -0.00005 0.00019
O12 0.00851 0.00000 -0.00080
O13 -0.00008 0.00013 -0.00049
O14 0.00011 0.00000 -0.00025
O15 0.00002 0.00000 -0.00016
O16 -0.00005 0.00000 -0.00024
O17 0.00109 0.00000 -0.00122
O18 -0.00004 -0.00011 -0.00021
O19 -0.00007 0.00039 -0.00079
O20 0.00024 0.00000 -0.00106
O21 0.31385 0.32480 0.08008
O22 0.00206 0.00343 0.00232
O23 -0.00005 0.00001 -0.00067
O24 0.00172 0.00000 0.00003
S1 0.00022 0.00000 -0.00058
S2 -0.63886 0.00008 -0.15038
S3 -0.00005 0.00000 0.00251
S4 -0.01096 0.00001 -0.00634
Co1 -0.00051 -0.00005 0.00083
Co2 -0.00051 0.00005 0.00083
Sn1 -0.00066 0.00000 0.00073
Sn2 0.00005 -0.00030 0.00052
Sn3 0.00006 0.00000 0.00047
Sn4 0.00302 -0.00104 -0.00331
Sn5 -0.00037 0.00000 0.00046
Sn6 0.00005 0.00030 0.00052
Sn7 -0.00016 0.00000 0.00070
Sn8 0.00302 0.00104 -0.00331

S2 moved by -0.01500 0.00000 0.00000; energy -77346.607194
N1 0.00079 0.00001 -0.00026
N2 -0.00128 0.00000 -0.00099
N3 -0.00024 -0.00086 -0.00012
N4 -0.00024 0.00086 -0.00012
O1 -0.00092 0.00000 0.00195
O2 -0.00011 -0.00008 -0.00009
O3 0.00022 0.00018 0.00073
O4 -0.00014 0.00000 0.00063
O5 0.00016 0.00020 0.00073
O6 0.00034 0.00025 0.00089
O7 -0.00032 -0.00027 -0.00027
O8 0.00016 -0.00020 0.00074
O9 -0.30796 0.30831 -0.07529
O10 -0.00064 0.00184 -0.00147
O11 -0.00011 0.00008 -0.00009
O12 -0.00806 0.00000 0.00038
O13 0.00023 -0.00019 0.00073
O14 -0.00021 0.00000 0.00075
O15 -0.00028 0.00000 0.00075
O16 -0.00042 0.00000 0.00090
O17 0.00072 0.00000 -0.00031
O18 0.00034 -0.00025 0.00089
O19 -0.00031 0.00027 -0.00027
O20 0.00057 0.00000 0.00016
O21 -0.30798 -0.30823 -0.07553
O22 -0.00063 -0.00185 -0.00147
O23 0.00012 0.00000 0.00073
O24 -0.00058 0.00000 -0.00097
S1 -0.00014 0.00000 0.00004
S2 0.62644 -0.00008 0.14248
S3 0.00039 0.00000 0.00048
S4 0.00740 0.00001 0.00571
Co1 -0.00058 -0.00016 -0.00018
Co2 -0.00058 0.00016 -0.00018
Sn1 0.00070 0.00000 -0.00114
Sn2 -0.00023 -0.00031 -0.00164
Sn3 0.00013 0.00000 -0.00151
Sn4 -0.00351 0.00095 0.00318
Sn5 0.00042 0.00000 -0.00105
Sn6 -0.00023 0.00031 -0.00164
Sn7 0.00012 0.00000 -0.00140
Sn8 -0.00352 -0.00096 0.00318

S3 moved by 0.00051 0.00241 0.01480; energy -77346.605212
N1 -0.00254 -0.00025 0.00142
N2 0.00262 0.00034 0.00004
N3 -0.00009 0.00118 0.00082
N4 0.00004 -0.00131 0.00124
O1 0.00316 0.00000 -0.00733
O2 -0.00250 -0.00029 -0.00739
O3 -0.00254 -0.00007 -0.00744
O4 0.00297 0.00027 -0.00765
O5 0.00010 0.00970 -0.00156
O6 -0.00163 0.00320 -0.00641
O7 -0.06591 0.08122 0.11804
O8 -0.00085 -0.01061 -0.00606
O9 -0.00068 0.00164 -0.00342
O10 -0.00067 -0.00025 -0.00360
O11 -0.00249 0.00030 -0.00738
O12 0.00178 0.00000 -0.00849
O13 -0.00251 0.00007 -0.00741
O14 0.00244 0.00001 -0.00705
O15 0.00241 0.00000 -0.00744
O16 0.00249 -0.00030 -0.00756
O17 -0.34180 0.01893 0.47911
O18 -0.00210 -0.00329 -0.00658
O19 0.00749 0.06214 0.12464
O20 0.00620 0.01613 0.18317
O21 -0.00072 -0.00171 -0.00348
O22 -0.00067 0.00025 -0.00360
O23 0.00248 0.00001 -0.00690
O24 0.00447 0.00000 -0.00734
S1 -0.00758 -0.00076 0.00766
S2 -0.00029 0.00010 0.00911
S3 0.34999 -0.18132 -0.88651
S4 -0.00356 0.00000 0.00815
Co1 0.02269 0.02783 -0.02216
Co2 0.03438 -0.02296 -0.03655
Sn1 -0.00091 0.00000 0.01447
Sn2 0.00102 0.00005 0.01453
Sn3 -0.01183 -0.00140 0.04599
Sn4 0.00030 -0.00022 0.01393
Sn5 -0.00124 -0.00001 0.01460
Sn6 0.00103 -0.00006 0.01485
Sn7 0.00476 0.00125 0.00361
Sn8 0.00030 0.00021 0.01393

S3 moved by -0.00051 -0.00241 -0.01480; energy -77346.605138
N1 0.00344 0.00029 -0.00067
N2 -0.00350 -0.00035 -0.00122
N3 0.00013 -0.00349 -0.00049
N4 0.00000 0.00363 -0.00093
O1 -0.00322 0.00000 0.00736
O2 0.00264 0.00035 0.00761
O3 0.00271 0.00013 0.00779
O4 -0.00291 -0.00026 0.00791
O5 0.00012 -0.00941 0.00216
O6 0.00199 -0.00289 0.00726
O7 0.06780 -0.08446 -0.12102
O8 0.00105 0.01031 0.00662
O9 0.00180 -0.00038 0.00379
O10 0.00215 -0.00137 0.00440
O11 0.00264 -0.00035 0.00760
O12 -0.00178 0.00000 0.00879
O13 0.00270 -0.00014 0.00775
O14 -0.00257 -0.00001 0.00765
O15 -0.00272 0.00000 0.00815
O16 -0.00299 0.00028 0.00831
O17 0.37846 -0.01742 -0.50418
O18 0.00244 0.00297 0.00739
O19 -0.00561 -0.05931 -0.12522
O20 0.00443 -0.01622 -0.16704
O21 0.00184 0.00046 0.00384
O22 0.00215 0.00136 0.00440
O23 -0.00239 0.00000 0.00692
O24 -0.00320 0.00000 0.00630
S1 0.00755 0.00078 -0.00822
S2 -0.00228 -0.00011 -0.00958
S3 -0.39905 0.18033 0.89761
S4 -0.00034 0.00002 -0.00880
Co1 -0.02383 -0.02805 0.02242
Co2 -0.03544 0.02319 0.03689
Sn1 0.00096 0.00000 -0.01510
Sn2 -0.00124 -0.00066 -0.01587
Sn3 0.01208 0.00133 -0.04671
Sn4 -0.00066 -0.00009 -0.01395
Sn5 0.00127 0.00002 -0.01534
Sn6 -0.00123 0.00067 -0.01617
Sn7 -0.00474 -0.00121 -0.00444
Sn8 -0.00066 0.00009 -0.01395

S3 moved by 0.01500 0.00000 0.00000; energy -77346.602508
N1 0.00179 0.00001 0.00261
N2 -0.00260 0.00000 -0.00272
N3 0.00051 -0.00150 0.00007
N4 0.00051 0.00151 0.00007
O1 -0.00006 0.00000 0.00009
O2 0.00012 0.00000 0.00015
O3 0.00017 0.00000 0.00034
O4 0.00009 0.00000 0.00073
O5 0.00631 0.00538 0.01046
O6 0.00109 0.00398 -0.00082
O7 0.26407 -0.23016 -0.01180
O8 0.00630 -0.00539 0.01047
O9 0.00064 0.00058 0.00026
O10 0.00075 -0.00082 0.00044
O11 0.00012 0.00000 0.00015
O12 -0.00001 0.00000 0.00023
O13 0.00018 -0.00001 0.00034
O14 -0.00022 0.00000 0.00040
O15 -0.00037 0.00000 -0.00003
O16 -0.00078 0.00000 0.00158
O17 0.49244 0.00015 -0.41932
O18 0.00109 -0.00398 -0.00083
O19 0.26410 0.23016 -0.01161
O20 0.09689 0.00000 -0.00805
O21 0.00064 -0.00058 0.00026
O22 0.00075 0.00082 0.00044
O23 0.00001 0.00001 0.00007
O24 0.00061 0.00000 -0.00048
S1 0.00022 0.00000 0.00260
S2 -0.00150 0.00000 -0.00017
S3 -1.25393 -0.00013 0.43990
S4 -0.00195 0.00001 -0.00040
Co1 0.07284 0.00814 -0.01287
Co2 0.07284 -0.00814 -0.01287
Sn1 -0.00005 0.00000 -0.00041
Sn2 0.00132 -0.00010 -0.00046
Sn3 -0.02328 -0.00001 0.02169
Sn4 -0.00017 -0.00015 -0.00012
Sn5 -0.00019 0.00000 -0.00034
Sn6 0.00132 0.00010 -0.00046
Sn7 -0.00242 0.00000 -0.00942
Sn8 -0.00017 0.00015 -0.00012

S3 moved by -0.01500 0.00000 0.00000; energy -77346.602560
N1 -0.00093 0.00001 -0.00188
N2 0.00176 0.00000 0.00154
N3 -0.00047 -0.00076 0.00026
N4 -0.00047 0.00076 0.00027
O1 0.00002 0.00000 -0.00010
O2 0.00000 0.00006 0.00002
O3 -0.00001 0.00006 -0.00004
O4 -0.00001 0.00000 -0.00053
O5 -0.00626 -0.00513 -0.01002
O6 -0.00077 -0.00374 0.00162
O7 -0.27455 0.24995 0.01090
O8 -0.00626 0.00514 -0.01001
O9 0.00047 0.00070 0.00008
O10 0.00072 -0.00079 0.00033
O11 0.00001 -0.00005 0.00002
O12 0.00003 0.00000 0.00000
O13 -0.00001 -0.00007 -0.00005
O14 0.00011 0.00000 0.00014
O15 0.00008 0.00000 0.00068
O16 0.00030 0.00000 -0.00089
O17 -0.46281 -0.00013 0.38011
O18 -0.00077 0.00374 0.00161
O19 -0.27456 -0.24993 0.01070
O20 -0.09255 0.00000 0.01185
O21 0.00047 -0.00070 0.00008
O22 0.00072 0.00078 0.00033
O23 0.00009 0.00001 -0.00009
O24 0.00068 0.00000 -0.00061
S1 -0.00019 0.00000 -0.00331
S2 -0.00106 0.00000 -0.00023
S3 1.24278 0.00012 -0.40550
S4 -0.00196 0.00001 -0.00020
Co1 -0.07378 -0.00769 0.01420
Co2 -0.07377 0.00768 0.01420
Sn1 0.00008 0.00000 -0.00010
Sn2 -0.00153 -0.00051 -0.00076
Sn3 0.02366 0.00001 -0.02271
Sn4 -0.00019 -0.00015 0.00019
Sn5 0.00022 0.00000 -0.00029
Sn6 -0.00153 0.00052 -0.00076
Sn7 0.00241 -0.00001 0.00878
Sn8 -0.00019 0.00015 0.00019

S4 moved by 0.00051 0.00241 0.01480; energy -77346.607925
N1 0.00047 0.00003 0.00001
N2 -0.00057 -0.00003 -0.00048
N3 -0.00028 -0.00261 0.00135
N4 -0.00028 0.00253 0.00120
O1 -0.00207 -0.00203 0.00502
O2 -0.00103 0.00378 -0.00615
O3 -0.00114 0.00109 -0.00365
O4 0.00127 0.00001 -0.00364
O5 -0.00068 0.00004 -0.00300
O6 -0.00113 -0.00014 -0.00342
O7 0.00058 -0.00084 -0.00297
O8 -0.00069 -0.00004 -0.00299
O9 0.00430 -0.00636 0.00332
O10 0.09335 -0.07148 0.15188
O11 -0.00036 -0.00362 -0.00660
O12 0.00263 -0.00462 0.00719
O13 -0.00123 -0.00103 -0.00347
O14 0.00137 -0.00004 -0.00408
O15 0.00123 0.00004 -0.00406
O16 0.00109 -0.00001 -0.00341
O17 0.00190 0.00001 -0.00444
O18 -0.00113 0.00014 -0.00341
O19 0.00060 0.00086 -0.00297
O20 -0.00102 0.00000 -0.00520
O21 0.00108 0.00272 0.00405
O22 0.14020 0.17057 0.18720
O23 -0.00390 0.00406 -0.00783
O24 -0.03167 0.01336 0.12705
S1 0.00103 0.00000 -0.00210
S2 -0.00767 0.00570 -0.01543
S3 0.00007 -0.00001 0.00996
S4 -0.17853 -0.11638 -0.51032
Co1 -0.00054 0.00072 0.00375
Co2 -0.00054 -0.00073 0.00375
Sn1 0.00315 0.00029 0.00612
Sn2 0.00022 -0.00035 0.00739
Sn3 -0.00011 0.00000 0.00645
Sn4 -0.01567 -0.03776 0.01255
Sn5 -0.00107 -0.00035 0.01685
Sn6 0.00018 0.00035 0.00741
Sn7 -0.00065 0.00000 0.00658
Sn8 -0.00276 0.04214 0.03054

S4 moved by -0.00051 -0.00241 -0.01480; energy -77346.607909
N1 0.00036 0.00000 0.00070
N2 -0.00025 0.00002 -0.00067
N3 0.00031 0.00034 -0.00098
N4 0.00031 -0.00026 -0.00082
O1 0.00210 0.00209 -0.00523
O2 0.00112 -0.00378 0.00632
O3 0.00126 -0.00103 0.00386
O4 -0.00118 -0.00001 0.00378
O5 0.00080 0.00028 0.00348
O6 0.00143 0.00049 0.00408
O7 -0.00097 0.00020 0.00189
O8 0.00080 -0.00028 0.00349
O9 -0.00308 0.00739 -0.00290
O10 -0.09143 0.06947 -0.14900
O11 0.00047 0.00366 0.00683
O12 -0.00300 0.00471 -0.00668
O13 0.00137 0.00095 0.00368
O14 -0.00146 0.00004 0.00456
O15 -0.00149 -0.00004 0.00465
O16 -0.00155 0.00000 0.00404
O17 -0.00008 0.00000 0.00287
O18 0.00142 -0.00050 0.00407
O19 -0.00097 -0.00019 0.00189
O20 0.00182 0.00000 0.00424
O21 0.00008 -0.00386 -0.00362
O22 -0.14386 -0.17722 -0.18644
O23 0.00454 -0.00413 0.00762
O24 0.03795 -0.01325 -0.13300
S1 -0.00093 0.00000 0.00153
S2 0.00484 -0.00553 0.01460
S3 0.00027 0.00001 -0.00688
S4 0.17450 0.12491 0.51370
Co1 -0.00055 -0.00093 -0.00307
Co2 -0.00055 0.00093 -0.00307
Sn1 -0.00321 -0.00032 -0.00657
Sn2 -0.00039 -0.00025 -0.00848
Sn3 0.00029 0.00000 -0.00743
Sn4 0.01534 0.03825 -0.01271
Sn5 0.00107 0.00037 -0.01768
Sn6 -0.00034 0.00025 -0.00849
Sn7 0.00060 0.00000 -0.00723
Sn8 0.00225 -0.04276 -0.03092

S4 moved by 0.01500 0.00000 0.00000; energy -77346.608373
N1 0.00044 0.00001 0.00042
N2 -0.00038 0.00000 -0.00061
N3 -0.00001 -0.00158 -0.00036
N4 -0.00001 0.00159 -0.00035
O1 -0.00085 0.00001 -0.00824
O2 0.00323 -0.00664 0.00719
O3 0.00133 -0.00021 0.00031
O4 -0.00039 0.00000 0.00086
O5 0.00022 0.00020 0.00093
O6 0.00044 0.00031 0.00117
O7 -0.00035 -0.00023 -0.00005
O8 0.00022 -0.00020 0.00094
O9 0.00314 -0.00026 0.00114
O10 0.15629 -0.13999 0.08758
O11 0.00323 0.00664 0.00719
O12 -0.00244 0.00000 -0.00263
O13 0.00133 0.00020 0.00031
O14 -0.00087 0.00000 0.00209
O15 -0.00050 0.00000 0.00119
O16 -0.00054 0.00000 0.00097
O17 0.00071 0.00000 -0.00005
O18 0.00044 -0.00031 0.00116
O19 -0.00034 0.00024 -0.00004
O20 0.00070 0.00000 0.00050
O21 0.00314 0.00026 0.00115
O22 0.15630 0.13990 0.08769
O23 -0.01508 0.00001 -0.00485
O24 0.03831 0.00001 -0.03489
S1 -0.00017 0.00000 0.00013
S2 -0.01058 0.00000 -0.00231
S3 0.00018 0.00000 -0.00016
S4 -0.46826 0.00008 -0.15493
Co1 -0.00055 -0.00026 -0.00039
Co2 -0.00055 0.00026 -0.00039
Sn1 -0.00592 0.00000 0.00233
Sn2 0.00033 -0.00058 -0.00198
Sn3 0.00010 0.00000 -0.00198
Sn4 0.07155 0.02642 0.00859
Sn5 -0.00582 0.00000 -0.00445
Sn6 0.00033 0.00058 -0.00198
Sn7 0.00006 0.00000 -0.00174
Sn8 0.07155 -0.02644 0.00857

S4 moved by -0.01500 0.00000 0.00000; energy -77346.608449
N1 0.00039 0.00001 0.00030
N2 -0.00043 0.00000 -0.00054
N3 0.00005 -0.00062 0.00068
N4 0.00006 0.00063 0.00069
O1 0.00074 0.00000 0.00815
O2 -0.00309 0.00668 -0.00700
O3 -0.00117 0.00028 -0.00005
O4 0.00045 0.00000 -0.00066
O5 -0.00009 0.00012 -0.00038
O6 -0.00013 0.00005 -0.00045
O7 -0.00005 -0.00041 -0.00099
O8 -0.00010 -0.00012 -0.00037
O9 -0.00192 0.00151 -0.00080
O10 -0.15797 0.14849 -0.09127
O11 -0.00309 -0.00667 -0.00700
O12 0.00232 0.00000 0.00303
O13 -0.00116 -0.00029 -0.00005
O14 0.00076 0.00000 -0.00156
O15 0.00022 0.00000 -0.00056
O16 0.00006 0.00000 -0.00029
O17 0.00109 0.00000 -0.00144
O18 -0.00013 -0.00005 -0.00045
O19 -0.00005 0.00042 -0.00099
O20 0.00012 0.00000 -0.00136
O21 -0.00193 -0.00150 -0.00081
O22 -0.15797 -0.14842 -0.09139
O23 0.01537 0.00000 0.00448
O24 -0.02820 -0.00001 0.02742
S1 0.00025 0.00000 -0.00065
S2 0.00779 0.00000 0.00180
S3 0.00016 0.00000 0.00309
S4 0.46094 -0.00007 0.17120
Co1 -0.00055 0.00004 0.00101
Co2 -0.00055 -0.00005 0.00101
Sn1 0.00589 0.00000 -0.00279
Sn2 -0.00051 -0.00003 0.00081
Sn3 0.00009 0.00000 0.00088
Sn4 -0.07141 -0.02628 -0.00918
Sn5 0.00575 0.00000 0.00390
Sn6 -0.00050 0.00003 0.00081
Sn7 -0.00009 0.00000 0.00098
Sn8 -0.07141 0.02629 -0.00916

Co1 moved by 0.01500 0.00000 0.00000; energy -77346.610340
N1 0.00052 -0.00014 0.00007
N2 -0.00031 0.00004 -0.00016
N3 -0.00002 -0.00114 0.00005
N4 0.00004 0.00109 0.00025
O1 0.00001 -0.00002 -0.00006
O2 0.00000 0.00002 0.00005
O3 -0.00014 0.00003 -0.00028
O4 0.00072 0.00250 -0.00186
O5 -0.00102 0.00287 0.00357
O6 0.00099 0.00116 0.00423
O7 0.04104 0.00663 -0.05285
O8 0.03878 0.00046 0.06511
O9 0.00055 0.00062 0.00015
O10 0.00073 -0.00081 0.00037
O11 0.00004 -0.00001 0.00010
O12 0.00003 -0.00001 0.00008
O13 0.00005 -0.00003 0.00003
O14 0.00016 0.00016 0.00056
O15 0.00011 -0.00015 0.00046
O16 0.00060 -0.00266 -0.00179
O17 -0.01106 0.00445 -0.00494
O18 -0.00345 -0.00178 0.00102
O19 -0.00608 0.00909 -0.00579
O20 0.00249 0.02206 -0.01311
O21 0.00053 -0.00065 0.00012
O22 0.00073 0.00080 0.00037
O23 0.00007 0.00002 -0.00006
O24 0.00066 0.00000 -0.00056
S1 0.05187 -0.06576 0.00303
S2 -0.00124 0.00004 -0.00012
S3 0.07349 -0.03655 0.02798
S4 -0.00196 0.00000 -0.00029
Co1 -0.20718 0.05418 -0.02227
Co2 -0.01173 0.00287 0.00052
Sn1 0.00025 0.00008 -0.00021
Sn2 -0.00224 -0.00023 -0.00188
Sn3 0.01671 -0.01243 -0.00100
Sn4 -0.00019 -0.00015 0.00010
Sn5 0.00020 -0.00008 -0.00025
Sn6 -0.00207 0.00028 0.00106
Sn7 0.01752 0.01301 -0.00186
Sn8 -0.00021 0.00014 0.00008

Co1 moved by -0.01500 0.00000 0.00000; energy -77346.610366
N1 0.00032 0.00017 0.00065
N2 -0.00051 -0.00005 -0.00099
N3 0.00006 -0.00108 0.00027
N4 0.00001 0.00114 0.00009
O1 -0.00004 0.00002 0.00004
O2 0.00012 0.00004 0.00011
O3 0.00030 0.00003 0.00058
O4 -0.00066 -0.00252 0.00209
O5 0.00110 -0.00253 -0.00303
O6 -0.00067 -0.00079 -0.00352
O7 -0.03784 -0.00822 0.04809
O8 -0.03741 -0.00070 -0.06118
O9 0.00056 0.00066 0.00019
O10 0.00073 -0.00080 0.00039
O11 0.00009 -0.00003 0.00006
O12 0.00000 0.00000 0.00015
O13 0.00012 -0.00005 0.00026
O14 -0.00028 -0.00016 -0.00002
O15 -0.00039 0.00016 0.00017
O16 -0.00110 0.00266 0.00251
O17 0.01286 -0.00455 0.00347
O18 0.00384 0.00141 -0.00027
O19 0.00567 -0.00839 0.00471
O20 -0.00324 -0.02370 0.01231
O21 0.00058 -0.00063 0.00021
O22 0.00074 0.00080 0.00040
O23 0.00003 -0.00001 0.00003
O24 0.00064 0.00000 -0.00054
S1 -0.05325 0.06861 -0.00333
S2 -0.00132 -0.00004 -0.00028
S3 -0.07310 0.03580 -0.02590
S4 -0.00195 0.00001 -0.00030
Co1 0.20427 -0.05403 0.02331
Co2 0.01073 -0.00255 0.00011
Sn1 -0.00021 -0.00008 -0.00030
Sn2 0.00206 -0.00038 0.00067
Sn3 -0.01661 0.01232 0.00020
Sn4 -0.00016 -0.00016 -0.00001
Sn5 -0.00018 0.00008 -0.00037
Sn6 0.00189 0.00033 -0.00228
Sn7 -0.01761 -0.01290 0.00125
Sn8 -0.00015 0.00016 0.00001

Co1 moved by 0.00000 0.01500 0.00001; energy -77346.610776
N1 -0.00032 -0.00040 0.00078
N2 0.00024 0.00020 -0.00074
N3 0.00000 -0.00077 0.00019
N4 0.00000 0.00078 0.00021
O1 0.00028 0.00000 -0.00070
O2 -0.00018 0.00003 -0.00063
O3 -0.00016 0.00011 -0.00053
O4 0.00051 0.00058 -0.00070
O5 0.00351 -0.00998 0.00388
O6 0.00027 -0.00304 -0.00059
O7 -0.00902 0.00291 0.00713
O8 0.00048 0.01724 0.00030
O9 0.00045 0.00075 -0.00014
O10 0.00059 -0.00074 -0.00001
O11 -0.00017 -0.00003 -0.00063
O12 0.00017 0.00000 -0.00069
O13 -0.00013 -0.00011 -0.00051
O14 0.00023 0.00001 -0.00069
O15 -0.00002 -0.00008 -0.00019
O16 -0.00092 -0.00017 0.00061
O17 -0.00279 -0.00262 -0.00586
O18 -0.00059 0.00167 -0.00112
O19 -0.00538 -0.00884 -0.00130
O20 0.01837 0.02379 -0.00333
O21 0.00044 -0.00076 -0.00014
O22 0.00059 0.00074 0.00000
O23 0.00029 0.00001 -0.00067
O24 0.00103 0.00000 -0.00122
S1 -0.06481 0.07642 -0.00304
S2 -0.00123 0.00000 0.00058
S3 0.00802 0.01532 0.02697
S4 -0.00211 0.00001 0.00055
Co1 0.05685 -0.14960 -0.01524
Co2 -0.00324 0.03549 -0.00707
Sn1 -0.00017 0.00000 0.00120
Sn2 0.00018 -0.00064 0.00038
Sn3 0.00281 -0.00092 -0.01724
Sn4 -0.00012 -0.00017 0.00137
Sn5 -0.00007 -0.00001 0.00100
Sn6 0.00027 0.00046 0.00096
Sn7 -0.00401 0.00221 0.01551
Sn8 -0.00013 0.00016 0.00136

Co1 moved by 0.00000 -0.01500 -0.00001; energy -77346.610787
N1 0.00114 0.00042 -0.00004
N2 -0.00104 -0.00021 -0.00042
N3 0.00005 -0.00144 0.00013
N4 0.00005 0.00144 0.00013
O1 -0.00031 0.00000 0.00067
O2 0.00030 0.00003 0.00079
O3 0.00032 -0.00005 0.00084
O4 -0.00044 -0.00062 0.00092
O5 -0.00352 0.01030 -0.00343
O6 0.00003 0.00338 0.00126
O7 0.00833 -0.00350 -0.00764
O8 -0.00097 -0.01746 -0.00084
O9 0.00066 0.00053 0.00047
O10 0.00087 -0.00086 0.00077
O11 0.00030 -0.00002 0.00078
O12 -0.00015 0.00000 0.00091
O13 0.00030 0.00003 0.00079
O14 -0.00034 -0.00002 0.00122
O15 -0.00027 0.00010 0.00083
O16 0.00043 0.00021 0.00011
O17 0.00470 0.00245 0.00439
O18 0.00098 -0.00199 0.00192
O19 0.00487 0.00928 0.00029
O20 -0.01943 -0.02545 0.00262
O21 0.00066 -0.00052 0.00047
O22 0.00088 0.00086 0.00077
O23 -0.00018 0.00000 0.00064
O24 0.00028 0.00000 0.00012
S1 0.06134 -0.07325 0.00279
S2 -0.00133 -0.00001 -0.00097
S3 -0.00779 -0.01471 -0.02422
S4 -0.00180 0.00001 -0.00114
Co1 -0.05132 0.14769 0.01602
Co2 0.00218 -0.03551 0.00773
Sn1 0.00020 -0.00001 -0.00170
Sn2 -0.00035 0.00003 -0.00156
Sn3 -0.00264 0.00115 0.01611
Sn4 -0.00023 -0.00014 -0.00127
Sn5 0.00009 0.00001 -0.00162
Sn6 -0.00046 0.00016 -0.00221
Sn7 0.00387 -0.00242 -0.01615
Sn8 -0.00023 0.00014 -0.00127

Co1 moved by 0.00051 0.00241 0.01480; energy -77346.610519
N1 -0.00028 0.00102 0.00127
N2 0.00011 -0.00070 -0.00047
N3 0.00001 -0.00088 0.00030
N4 0.00001 0.00097 -0.00002
O1 0.00140 -0.00002 -0.00327
O2 -0.00110 -0.00012 -0.00327
O3 -0.00124 0.00001 -0.00346
O4 0.00121 0.00404 -0.00417
O5 -0.00084 0.00401 0.00907
O6 0.00205 0.00117 0.00460
O7 -0.04011 -0.00038 0.05290
O8 0.06366 0.00252 0.10774
O9 -0.00004 0.00106 -0.00155
O10 0.00014 -0.00059 -0.00135
O11 -0.00106 0.00013 -0.00314
O12 0.00082 -0.00001 -0.00374
O13 -0.00098 0.00000 -0.00319
O14 0.00113 0.00096 -0.00286
O15 0.00107 -0.00099 -0.00299
O16 0.00110 -0.00417 -0.00414
O17 -0.00221 -0.01151 0.00326
O18 -0.00346 -0.00257 -0.00806
O19 -0.00252 -0.01593 0.00876
O20 0.00888 -0.00405 0.03269
O21 -0.00001 -0.00100 -0.00152
O22 0.00014 0.00059 -0.00135
O23 0.00112 0.00003 -0.00305
O24 0.00230 0.00001 -0.00348
S1 -0.01079 0.00334 0.01221
S2 -0.00077 -0.00008 0.00431
S3 -0.00944 0.04532 -0.02221
S4 -0.00267 0.00001 0.00327
Co1 -0.02631 -0.03703 -0.18042
Co2 -0.00118 0.01328 -0.01677
Sn1 -0.00029 0.00007 0.00629
Sn2 -0.00212 -0.00013 0.00272
Sn3 0.01104 -0.02426 -0.00280
Sn4 0.00003 -0.00014 0.00619
Sn5 -0.00042 -0.00008 0.00627
Sn6 0.00086 0.00022 0.01054
Sn7 0.01079 0.02577 -0.00128
Sn8 0.00000 0.00013 0.00615

Co1 moved by -0.00051 -0.00241 -0.01480; energy -77346.610538
N1 0.00113 -0.00101 -0.00055
N2 -0.00095 0.00071 -0.00070
N3 0.00004 -0.00134 0.00002
N4 0.00004 0.00125 0.00036
O1 -0.00144 0.00002 0.00325
O2 0.00123 0.00018 0.00344
O3 0.00140 0.00005 0.00376
O4 -0.00116 -0.00402 0.00439
O5 0.00091 -0.00365 -0.00843
O6 -0.00170 -0.00081 -0.00381
O7 0.04286 -0.00088 -0.05580
O8 -0.05769 -0.00290 -0.10014
O9 0.00115 0.00022 0.00190
O10 0.00132 -0.00102 0.00211
O11 0.00119 -0.00017 0.00331
O12 -0.00080 0.00000 0.00397
O13 0.00116 -0.00007 0.00348
O14 -0.00125 -0.00095 0.00340
O15 -0.00136 0.00099 0.00364
O16 -0.00159 0.00413 0.00484
O17 0.00431 0.01155 -0.00496
O18 0.00390 0.00220 0.00881
O19 0.00211 0.01661 -0.00997
O20 -0.00807 0.00428 -0.03372
O21 0.00112 -0.00027 0.00186
O22 0.00133 0.00101 0.00211
O23 -0.00102 -0.00002 0.00303
O24 -0.00100 -0.00001 0.00239
S1 0.01123 -0.00404 -0.01281
S2 -0.00179 0.00007 -0.00471
S3 0.00972 -0.04533 0.02578
S4 -0.00124 0.00000 -0.00387
Co1 0.01530 0.03774 0.17569
Co2 0.00005 -0.01298 0.01745
Sn1 0.00033 -0.00007 -0.00680
Sn2 0.00190 -0.00047 -0.00397
Sn3 -0.01066 0.02404 0.00162
Sn4 -0.00039 -0.00017 -0.00611
Sn5 0.00045 0.00008 -0.00690
Sn6 -0.00104 0.00038 -0.01170
Sn7 -0.01066 -0.02550 0.00046
Sn8 -0.00035 0.00017 -0.00607

Sn1 moved by 0.00051 0.00241 0.01480; energy -77346.608742
N1 -0.00010 0.00002 -0.00025
N2 -0.00011 0.00000 -0.00064
N3 0.00000 -0.00090 0.00008
N4 0.00000 0.00091 0.00008
O1 -0.07999 0.00495 0.10799
O2 0.03434 -0.01729 0.06373
O3 0.04313 0.03579 0.06978
O4 0.00242 0.00180 -0.01433
O5 -0.00122 -0.00158 -0.00588
O6 -0.00188 -0.00540 -0.00712
O7 0.00114 -0.00116 -0.00478
O8 -0.00124 0.00154 -0.00604
O9 -0.00077 0.00189 -0.00371
O10 -0.00130 0.00357 -0.00337
O11 0.04454 0.04035 0.07210
O12 0.00249 0.00170 -0.01636
O13 0.03384 -0.01491 0.06288
O14 -0.06858 0.00570 0.09515
O15 -0.00747 -0.00440 0.02224
O16 -0.00243 -0.00184 0.00177
O17 0.00268 0.00000 -0.00709
O18 -0.00225 0.00549 -0.00733
O19 0.00114 0.00116 -0.00477
O20 -0.00216 0.00000 -0.00876
O21 -0.00080 -0.00189 -0.00366
O22 -0.00094 -0.00373 -0.00335
O23 -0.00912 -0.00449 0.02105
O24 -0.00065 -0.00154 -0.00062
S1 0.00207 0.00001 -0.00397
S2 -0.00039 0.00003 0.01166
S3 0.00001 0.00000 0.01621
S4 0.00041 0.00032 0.00607
Co1 -0.00048 0.00131 0.00662
Co2 -0.00051 -0.00132 0.00660
Sn1 0.05817 -0.07566 -0.41588
Sn2 0.00037 0.03435 0.01420
Sn3 -0.00227 -0.00008 0.01983
Sn4 -0.00626 -0.03324 0.00683
Sn5 -0.03116 0.02966 -0.11668
Sn6 -0.00506 -0.03417 0.00274
Sn7 0.00099 0.00000 0.00898
Sn8 -0.00058 0.03309 0.01803

Sn1 moved by -0.00051 -0.00241 -0.01480; energy -77346.608754
N1 0.00094 0.00001 0.00099
N2 -0.00072 0.00000 -0.00053
N3 0.00004 -0.00132 0.00025
N4 0.00004 0.00132 0.00026
O1 0.07386 -0.00519 -0.10275
O2 -0.03386 0.01682 -0.06370
O3 -0.04481 -0.03851 -0.07031
O4 -0.00210 -0.00185 0.01461
O5 0.00135 0.00192 0.00644
O6 0.00218 0.00581 0.00785
O7 -0.00155 0.00052 0.00374
O8 0.00136 -0.00188 0.00661
O9 0.00189 -0.00063 0.00405
O10 0.00277 -0.00514 0.00415
O11 -0.04246 -0.03730 -0.07076
O12 -0.00267 -0.00166 0.01660
O13 -0.03391 0.01514 -0.06230
O14 0.07415 -0.00549 -0.09950
O15 0.00721 0.00446 -0.02177
O16 0.00200 0.00185 -0.00121
O17 -0.00088 0.00000 0.00559
O18 0.00255 -0.00590 0.00803
O19 -0.00153 -0.00051 0.00374
O20 0.00299 0.00000 0.00791
O21 0.00191 0.00063 0.00399
O22 0.00242 0.00528 0.00412
O23 0.00919 0.00445 -0.02092
O24 0.00187 0.00152 -0.00035
S1 -0.00199 -0.00001 0.00344
S2 -0.00219 -0.00004 -0.01205
S3 0.00033 0.00000 -0.01331
S4 -0.00425 -0.00029 -0.00667
Co1 -0.00061 -0.00153 -0.00601
Co2 -0.00058 0.00154 -0.00598
Sn1 -0.05796 0.07557 0.41453
Sn2 -0.00057 -0.03535 -0.01532
Sn3 0.00251 0.00009 -0.02110
Sn4 0.00588 0.03262 -0.00697
Sn5 0.03117 -0.02963 0.11601
Sn6 0.00487 0.03509 -0.00368
Sn7 -0.00106 -0.00001 -0.00972
Sn8 0.00022 -0.03240 -0.01799

Sn1 moved by 0.01500 0.00000 0.00000; energy -77346.609505
N1 0.00045 0.00001 0.00042
N2 -0.00043 0.00000 -0.00058
N3 0.00002 -0.00114 0.00016
N4 0.00002 0.00114 0.00017
O1 0.06117 0.00003 -0.07145
O2 0.03196 -0.03496 0.02159
O3 0.03309 0.03636 0.02083
O4 -0.00798 0.00000 -0.00106
O5 0.00069 0.00058 0.00009
O6 0.00197 0.00380 0.00486
O7 -0.00026 -0.00026 -0.00028
O8 0.00069 -0.00058 0.00010
O9 0.00088 0.00043 0.00029
O10 0.00295 -0.00398 0.00257
O11 0.03197 0.03494 0.02162
O12 -0.01060 0.00000 0.00239
O13 0.03309 -0.03639 0.02079
O14 0.05901 0.00002 -0.06857
O15 -0.00050 0.00000 0.00253
O16 -0.00039 0.00000 -0.00759
O17 0.00080 0.00000 -0.00032
O18 0.00197 -0.00380 0.00485
O19 -0.00025 0.00027 -0.00027
O20 0.00067 0.00000 0.00012
O21 0.00088 -0.00043 0.00029
O22 0.00296 0.00397 0.00258
O23 -0.00180 0.00000 0.00282
O24 0.00284 0.00000 -0.00884
S1 -0.00020 0.00000 0.00042
S2 -0.00197 0.00000 -0.00115
S3 0.00011 0.00000 0.00050
S4 -0.00784 0.00001 0.00313
Co1 -0.00032 -0.00029 0.00001
Co2 -0.00032 0.00029 0.00001
Sn1 -0.31883 -0.00002 0.06941
Sn2 0.03665 -0.01748 0.00264
Sn3 -0.00374 0.00000 -0.00316
Sn4 0.03517 0.01574 0.00305
Sn5 -0.05233 0.00002 -0.03191
Sn6 0.03665 0.01747 0.00265
Sn7 -0.00406 0.00000 0.00126
Sn8 0.03517 -0.01574 0.00304

Sn1 moved by -0.01500 0.00000 0.00000; energy -77346.609502
N1 0.00038 0.00001 0.00030
N2 -0.00039 0.00000 -0.00058
N3 0.00002 -0.00108 0.00016
N4 0.00002 0.00108 0.00017
O1 -0.06493 -0.00003 0.07685
O2 -0.03148 0.03346 -0.02050
O3 -0.03345 -0.03810 -0.02152
O4 0.00811 0.00000 0.00124
O5 -0.00056 -0.00025 0.00046
O6 -0.00164 -0.00343 -0.00410
O7 -0.00015 -0.00038 -0.00075
O8 -0.00056 0.00025 0.00047
O9 0.00023 0.00085 0.00004
O10 -0.00150 0.00239 -0.00183
O11 -0.03148 -0.03344 -0.02053
O12 0.01057 0.00000 -0.00212
O13 -0.03344 0.03811 -0.02150
O14 -0.05542 -0.00002 0.06394
O15 0.00014 0.00000 -0.00187
O16 -0.00009 -0.00001 0.00825
O17 0.00100 0.00000 -0.00117
O18 -0.00165 0.00343 -0.00410
O19 -0.00014 0.00039 -0.00075
O20 0.00016 0.00000 -0.00097
O21 0.00023 -0.00085 0.00004
O22 -0.00150 -0.00239 -0.00183
O23 0.00198 0.00001 -0.00288
O24 -0.00156 0.00000 0.00779
S1 0.00027 0.00000 -0.00094
S2 -0.00060 0.00000 0.00076
S3 0.00024 0.00000 0.00239
S4 0.00397 0.00001 -0.00372
Co1 -0.00078 0.00007 0.00060
Co2 -0.00078 -0.00007 0.00060
Sn1 0.31923 0.00002 -0.07009
Sn2 -0.03668 0.01656 -0.00427
Sn3 0.00392 0.00000 0.00202
Sn4 -0.03569 -0.01633 -0.00253
Sn5 0.05237 -0.00001 0.03130
Sn6 -0.03668 -0.01656 -0.00428
Sn7 0.00401 0.00000 -0.00204
Sn8 -0.03569 0.01633 -0.00251

Sn2 moved by 0.01500 0.00000 0.00000; energy -77346.609610
N1 0.00039 0.00003 0.00025
N2 -0.00038 0.00000 -0.00058
N3 0.00002 -0.00110 0.00016
N4 0.00002 0.00111 0.00016
O1 0.00187 -0.00373 -0.00441
O2 -0.00777 -0.00040 -0.00024
O3 0.05353 0.00009 0.06350
O4 0.04070 0.04740 -0.02439
O5 -0.00763 -0.00092 0.00264
O6 0.03995 -0.00039 0.04919
O7 -0.00074 -0.00019 -0.00035
O8 -0.00062 0.00028 0.00881
O9 0.00044 0.00070 -0.00007
O10 0.00056 -0.00082 0.00002
O11 -0.00037 0.00006 0.00771
O12 0.00096 -0.00048 -0.00039
O13 -0.00047 0.00036 -0.00321
O14 0.03131 -0.03284 -0.01895
O15 0.03525 0.03963 -0.02271
O16 0.03512 -0.03759 -0.02210
O17 0.00077 -0.00002 -0.00140
O18 0.00067 0.00188 -0.00121
O19 -0.00032 0.00025 -0.00046
O20 -0.00065 0.00062 -0.00205
O21 0.00045 -0.00069 -0.00009
O22 0.00014 0.00059 -0.00037
O23 0.00262 0.00373 -0.00406
O24 0.00116 0.00037 -0.00047
S1 0.00052 -0.00176 -0.00290
S2 -0.00114 -0.00002 0.00049
S3 0.00160 -0.00001 0.00255
S4 -0.00154 0.00014 -0.00002
Co1 -0.00269 0.00015 -0.00170
Co2 -0.00253 -0.00026 0.00128
Sn1 0.03676 0.01703 -0.00357
Sn2 -0.30496 -0.01796 -0.03575
Sn3 0.03982 -0.01468 -0.00865
Sn4 -0.00294 -0.00010 0.00264
Sn5 0.03563 -0.01712 -0.00277
Sn6 -0.05507 0.00144 0.03042
Sn7 0.03355 0.01506 -0.00550
Sn8 -0.00401 0.00020 -0.00144

Sn2 moved by -0.01500 0.00000 0.00000; energy -77346.609618
N1 0.00043 0.00000 0.00047
N2 -0.00044 0.00000 -0.00057
N3 0.00002 -0.00111 0.00017
N4 0.00002 0.00112 0.00018
O1 -0.00189 0.00372 0.00435
O2 0.00795 0.00047 0.00044
O3 -0.04983 -0.00003 -0.05836
O4 -0.03997 -0.04511 0.02351
O5 0.00769 0.00124 -0.00209
O6 -0.04226 0.00085 -0.05249
O7 0.00034 -0.00045 -0.00069
O8 0.00074 -0.00060 -0.00827
O9 0.00067 0.00058 0.00041
O10 0.00090 -0.00079 0.00073
O11 0.00049 -0.00011 -0.00752
O12 -0.00093 0.00047 0.00061
O13 0.00056 -0.00042 0.00346
O14 -0.03194 0.03458 0.02045
O15 -0.03609 -0.04161 0.02446
O16 -0.03494 0.03568 0.02170
O17 0.00102 0.00002 -0.00009
O18 -0.00028 -0.00225 0.00196
O19 -0.00007 0.00040 -0.00056
O20 0.00148 -0.00062 0.00119
O21 0.00065 -0.00059 0.00042
O22 0.00133 0.00101 0.00113
O23 -0.00250 -0.00370 0.00399
O24 0.00015 -0.00037 -0.00063
S1 -0.00044 0.00176 0.00238
S2 -0.00142 0.00002 -0.00087
S3 -0.00125 0.00001 0.00035
S4 -0.00237 -0.00012 -0.00056
Co1 0.00160 -0.00038 0.00231
Co2 0.00143 0.00048 -0.00067
Sn1 -0.03657 -0.01671 0.00350
Sn2 0.30358 0.01697 0.03383
Sn3 -0.03978 0.01503 0.00708
Sn4 0.00257 -0.00020 -0.00253
Sn5 -0.03545 0.01682 0.00258
Sn6 0.05487 -0.00079 -0.03162
Sn7 -0.03370 -0.01532 0.00435
Sn8 0.00364 0.00010 0.00154

Sn2 moved by 0.00000 0.01500 0.00001; energy -77346.608233
N1 0.00039 0.00001 0.00040
N2 -0.00039 0.00000 -0.00058
N3 0.00002 -0.00110 0.00016
N4 0.00002 0.00111 0.00017
O1 -0.00141 0.00033 0.00034
O2 0.00019 0.00965 0.00005
O3 0.00026 0.03493 0.00010
O4 0.04592 0.08505 -0.02849
O5 -0.00060 0.01064 0.00133
O6 0.00041 0.03499 0.00073
O7 -0.00020 -0.00024 -0.00062
O8 -0.00023 -0.01255 0.00107
O9 0.00055 0.00063 0.00016
O10 0.00081 -0.00087 0.00049
O11 0.00016 -0.01138 -0.00009
O12 0.00014 -0.00005 0.00037
O13 0.00043 -0.02768 0.00011
O14 -0.03102 0.06764 0.02223
O15 0.03299 0.06981 -0.02279
O16 -0.02890 0.06378 0.02003
O17 0.00086 0.00000 -0.00090
O18 0.00086 -0.02587 0.00172
O19 -0.00021 0.00027 -0.00059
O20 0.00050 0.00003 -0.00116
O21 0.00055 -0.00062 0.00015
O22 0.00080 0.00086 0.00049
O23 0.00141 0.00018 -0.00008
O24 0.00077 -0.00005 -0.00106
S1 -0.00083 0.00023 0.00107
S2 -0.00128 -0.00001 -0.00019
S3 0.00038 0.00001 0.00181
S4 -0.00223 0.00001 -0.00033
Co1 -0.00048 -0.00045 0.00052
Co2 -0.00052 0.00026 0.00042
Sn1 -0.01701 0.00060 0.03568
Sn2 -0.01792 -0.48832 0.01144
Sn3 0.01743 0.00216 -0.04124
Sn4 -0.00020 -0.00077 0.00024
Sn5 0.01651 0.00108 -0.03584
Sn6 -0.00122 0.18560 -0.00106
Sn7 -0.01756 -0.00044 0.03349
Sn8 -0.00017 0.00057 0.00027

Sn2 moved by 0.00000 -0.01500 -0.00001; energy -77346.608245
N1 0.00044 0.00002 0.00032
N2 -0.00042 0.00000 -0.00058
N3 0.00002 -0.00111 0.00016
N4 0.00002 0.00112 0.00017
O1 0.00137 -0.00028 -0.00037
O2 -0.00001 -0.00958 0.00014
O3 -0.00088 -0.03486 -0.00076
O4 -0.04117 -0.07853 0.02517
O5 0.00066 -0.01032 -0.00079
O6 0.00059 -0.03467 0.00087
O7 -0.00021 -0.00039 -0.00041
O8 0.00036 0.01221 -0.00051
O9 0.00055 0.00065 0.00018
O10 0.00065 -0.00074 0.00026
O11 -0.00005 0.01133 0.00025
O12 -0.00012 0.00005 -0.00015
O13 -0.00046 0.02761 0.00001
O14 0.02722 -0.06219 -0.01842
O15 -0.03737 -0.07553 0.02702
O16 0.03224 -0.06908 -0.02269
O17 0.00093 0.00000 -0.00058
O18 -0.00036 0.02552 -0.00084
O19 -0.00018 0.00038 -0.00043
O20 0.00033 -0.00002 0.00031
O21 0.00055 -0.00065 0.00018
O22 0.00067 0.00074 0.00027
O23 -0.00130 -0.00021 0.00004
O24 0.00053 0.00005 -0.00004
S1 0.00091 -0.00024 -0.00160
S2 -0.00128 0.00000 -0.00020
S3 -0.00004 -0.00001 0.00109
S4 -0.00168 0.00001 -0.00025
Co1 -0.00062 0.00022 0.00007
Co2 -0.00057 -0.00004 0.00022
Sn1 0.01704 -0.00079 -0.03593
Sn2 0.01712 0.48704 -0.01257
Sn3 -0.01722 -0.00236 0.03990
Sn4 -0.00016 0.00047 -0.00016
Sn5 -0.01649 -0.00089 0.03545
Sn6 0.00102 -0.18521 -0.00014
Sn7 0.01755 0.00062 -0.03447
Sn8 -0.00019 -0.00028 -0.00013

Sn2 moved by 0.00051 0.00241 0.01480; energy -77346.608946
N1 -0.00010 0.00002 -0.00023
N2 -0.00013 0.00000 -0.00064
N3 0.00000 -0.00095 0.00007
N4 0.00000 0.00096 0.00008
O1 0.00279 -0.00536 -0.00789
O2 -0.00355 0.00115 -0.01443
O3 0.07144 0.00529 0.09829
O4 -0.03115 -0.01275 0.05780
O5 -0.00305 0.00132 -0.01450
O6 0.05739 0.00403 0.08880
O7 0.00048 -0.00063 -0.00444
O8 0.00233 -0.00148 0.00300
O9 -0.00067 0.00143 -0.00345
O10 -0.00039 -0.00029 -0.00341
O11 0.00218 -0.00178 0.00190
O12 0.00193 -0.00139 -0.00822
O13 0.00742 -0.00346 0.02231
O14 -0.04097 0.03186 0.06789
O15 -0.03442 -0.01443 0.06318
O16 -0.04157 0.03252 0.06850
O17 0.00269 0.00012 -0.00735
O18 0.00676 -0.00149 0.02233
O19 0.00167 0.00151 -0.00540
O20 -0.00228 0.00153 -0.00950
O21 -0.00064 -0.00142 -0.00351
O22 -0.00093 0.00020 -0.00376
O23 0.00241 0.00558 -0.00739
O24 0.00427 0.00107 -0.00704
S1 0.00203 -0.00266 -0.00394
S2 -0.00022 -0.00005 0.00959
S3 0.00040 -0.00096 0.01690
S4 -0.00336 -0.00003 0.00771
Co1 -0.00186 0.00080 0.00353
Co2 0.00102 -0.00145 0.01113
Sn1 0.00197 0.03616 0.01425
Sn2 -0.04768 -0.06713 -0.38561
Sn3 0.00675 -0.03760 -0.00210
Sn4 0.00174 0.00002 0.01977
Sn5 0.00839 -0.03536 0.00322
Sn6 0.02849 0.03079 -0.11150
Sn7 0.00099 0.03411 0.01432
Sn8 -0.00254 0.00022 0.00977

Sn2 moved by -0.00051 -0.00241 -0.01480; energy -77346.608964
N1 0.00095 0.00001 0.00096
N2 -0.00071 -0.00001 -0.00054
N3 0.00005 -0.00127 0.00026
N4 0.00005 0.00127 0.00026
O1 -0.00285 0.00530 0.00786
O2 0.00387 -0.00104 0.01458
O3 -0.06522 -0.00543 -0.09246
O4 0.03117 0.01251 -0.05703
O5 0.00293 -0.00107 0.01511
O6 -0.06272 -0.00334 -0.09385
O7 -0.00088 0.00000 0.00340
O8 -0.00226 0.00118 -0.00258
O9 0.00178 -0.00016 0.00379
O10 0.00185 -0.00132 0.00416
O11 -0.00200 0.00172 -0.00161
O12 -0.00191 0.00138 0.00846
O13 -0.00722 0.00333 -0.02185
O14 0.03926 -0.02957 -0.06667
O15 0.03395 0.01430 -0.06291
O16 0.04283 -0.03491 -0.06855
O17 -0.00089 -0.00012 0.00585
O18 -0.00647 0.00117 -0.02181
O19 -0.00207 -0.00087 0.00438
O20 0.00310 -0.00155 0.00863
O21 0.00176 0.00015 0.00384
O22 0.00240 0.00140 0.00452
O23 -0.00232 -0.00552 0.00735
O24 -0.00297 -0.00106 0.00594
S1 -0.00195 0.00269 0.00339
S2 -0.00235 0.00005 -0.00999
S3 -0.00005 0.00098 -0.01400
S4 -0.00054 0.00004 -0.00828
Co1 0.00078 -0.00103 -0.00288
Co2 -0.00215 0.00167 -0.01059
Sn1 -0.00186 -0.03577 -0.01481
Sn2 0.04717 0.06679 0.38446
Sn3 -0.00657 0.03793 0.00124
Sn4 -0.00207 -0.00034 -0.01956
Sn5 -0.00828 0.03505 -0.00405
Sn6 -0.02866 -0.03015 0.11031
Sn7 -0.00105 -0.03449 -0.01504
Sn8 0.00214 0.00009 -0.00970

Sn3 moved by 0.00051 0.00241 0.01480; energy -77346.609328
N1 -0.00048 0.00001 0.00066
N2 0.00001 0.00000 -0.00064
N3 -0.00002 -0.00079 0.00008
N4 -0.00001 0.00079 0.00010
O1 0.00256 0.00001 -0.00634
O2 -0.00214 0.00123 -0.00641
O3 -0.00216 0.00623 -0.00725
O4 -0.08503 0.00543 0.12233
O5 0.05830 0.06355 0.07807
O6 0.03557 -0.00917 0.05896
O7 -0.00489 0.00498 -0.00458
O8 0.03946 -0.03164 0.06455
O9 -0.00055 0.00138 -0.00312
O10 -0.00043 -0.00040 -0.00300
O11 -0.00213 -0.00123 -0.00626
O12 0.00160 -0.00001 -0.00730
O13 -0.00172 -0.00612 -0.00709
O14 0.00293 0.00164 -0.01442
O15 -0.00299 -0.00185 0.00436
O16 -0.00760 -0.00464 0.02374
O17 0.00104 0.00012 -0.01603
O18 0.05068 0.03508 0.06614
O19 -0.00364 -0.00380 -0.00571
O20 0.00413 0.00210 -0.02343
O21 -0.00056 -0.00137 -0.00312
O22 -0.00043 0.00040 -0.00299
O23 0.00237 0.00001 -0.00622
O24 0.00389 0.00001 -0.00635
S1 -0.00100 -0.00195 0.01015
S2 -0.00031 0.00000 0.00854
S3 0.02123 -0.00134 0.04634
S4 -0.00336 0.00000 0.00669
Co1 -0.00256 -0.01651 -0.00260
Co2 0.00140 0.01614 0.00506
Sn1 -0.00269 -0.00009 0.02028
Sn2 -0.00889 -0.03951 -0.00166
Sn3 -0.05794 -0.08826 -0.33097
Sn4 0.00014 -0.00006 0.01212
Sn5 0.00226 0.00004 0.00801
Sn6 -0.00411 0.04027 0.01074
Sn7 -0.03204 0.02930 -0.09351
Sn8 0.00010 0.00005 0.01210

Sn3 moved by -0.00051 -0.00241 -0.01480; energy -77346.609367
N1 0.00133 0.00002 0.00006
N2 -0.00084 -0.00001 -0.00052
N3 0.00006 -0.00143 0.00024
N4 0.00006 0.00144 0.00024
O1 -0.00261 0.00000 0.00632
O2 0.00228 -0.00116 0.00659
O3 0.00234 -0.00612 0.00757
O4 0.07826 -0.00570 -0.11572
O5 -0.06079 -0.06702 -0.07843
O6 -0.03531 0.00955 -0.05874
O7 0.00454 -0.00567 0.00358
O8 -0.03969 0.03190 -0.06353
O9 0.00167 -0.00011 0.00347
O10 0.00190 -0.00121 0.00376
O11 0.00226 0.00118 0.00643
O12 -0.00159 0.00001 0.00755
O13 0.00191 0.00600 0.00738
O14 -0.00330 -0.00160 0.01495
O15 0.00265 0.00183 -0.00359
O16 0.00711 0.00458 -0.02288
O17 0.00075 -0.00012 0.01459
O18 -0.04874 -0.03319 -0.06514
O19 0.00329 0.00448 0.00473
O20 -0.00331 -0.00216 0.02202
O21 0.00167 0.00011 0.00346
O22 0.00190 0.00120 0.00377
O23 -0.00227 0.00000 0.00619
O24 -0.00260 -0.00001 0.00527
S1 0.00118 0.00199 -0.01089
S2 -0.00226 0.00000 -0.00896
S3 -0.02094 0.00138 -0.04407
S4 -0.00054 0.00001 -0.00728
Co1 0.00147 0.01654 0.00342
Co2 -0.00255 -0.01623 -0.00435
Sn1 0.00269 0.00008 -0.02067
Sn2 0.00869 0.03863 0.00019
Sn3 0.06662 0.08956 0.32480
Sn4 -0.00049 -0.00025 -0.01205
Sn5 -0.00221 -0.00003 -0.00867
Sn6 0.00391 -0.03931 -0.01205
Sn7 0.03197 -0.02939 0.09300
Sn8 -0.00046 0.00026 -0.01202

Sn3 moved by 0.01500 0.00000 0.00000; energy -77346.609538
N1 0.00061 0.00001 0.00030
N2 -0.00063 0.00000 -0.00058
N3 0.00003 -0.00119 0.00017
N4 0.00003 0.00120 0.00017
O1 -0.00018 0.00000 0.00039
O2 0.00074 -0.00027 -0.00012
O3 0.00221 -0.00377 0.00461
O4 0.06158 0.00003 -0.07825
O5 0.05470 0.05813 0.03935
O6 0.04633 -0.04709 0.02633
O7 0.00528 -0.00373 -0.00224
O8 0.05469 -0.05816 0.03931
O9 0.00059 0.00061 0.00027
O10 0.00080 -0.00080 0.00052
O11 0.00074 0.00027 -0.00012
O12 -0.00012 0.00000 0.00031
O13 0.00221 0.00376 0.00460
O14 -0.00725 0.00000 -0.00129
O15 -0.00040 0.00000 -0.00794
O16 -0.00184 -0.00001 0.00522
O17 0.00340 0.00000 0.00566
O18 0.04633 0.04706 0.02637
O19 0.00529 0.00374 -0.00223
O20 0.01160 -0.00001 0.01537
O21 0.00059 -0.00061 0.00026
O22 0.00081 0.00080 0.00052
O23 -0.00046 0.00000 0.00074
O24 0.00048 0.00000 -0.00038
S1 0.00373 0.00000 0.00090
S2 -0.00132 0.00000 -0.00044
S3 -0.02333 0.00000 -0.00985
S4 -0.00195 0.00001 -0.00050
Co1 0.01614 0.00268 0.01021
Co2 0.01614 -0.00269 0.01021
Sn1 -0.00381 0.00000 -0.00253
Sn2 0.03965 0.01683 0.00218
Sn3 -0.31404 0.00003 -0.05563
Sn4 0.00017 -0.00026 -0.00027
Sn5 -0.00430 0.00000 0.00164
Sn6 0.03965 -0.01684 0.00216
Sn7 -0.05506 0.00001 -0.03511
Sn8 0.00017 0.00026 -0.00027

Sn3 moved by -0.01500 0.00000 0.00000; energy -77346.609521
N1 0.00022 0.00001 0.00042
N2 -0.00019 0.00000 -0.00057
N3 0.00001 -0.00102 0.00016
N4 0.00001 0.00103 0.00016
O1 0.00014 0.00000 -0.00042
O2 -0.00062 0.00033 0.00028
O3 -0.00205 0.00384 -0.00433
O4 -0.06488 -0.00003 0.08400
O5 -0.05542 -0.06083 -0.04049
O6 -0.04494 0.04469 -0.02431
O7 -0.00567 0.00309 0.00121
O8 -0.05542 0.06087 -0.04043
O9 0.00052 0.00067 0.00007
O10 0.00066 -0.00081 0.00024
O11 -0.00062 -0.00032 0.00028
O12 0.00014 0.00000 -0.00008
O13 -0.00205 -0.00384 -0.00434
O14 0.00706 0.00000 0.00185
O15 0.00012 0.00000 0.00862
O16 0.00145 0.00000 -0.00454
O17 -0.00160 0.00001 -0.00715
O18 -0.04494 -0.04467 -0.02435
O19 -0.00566 -0.00308 0.00121
O20 -0.01043 0.00001 -0.01627
O21 0.00052 -0.00067 0.00007
O22 0.00066 0.00080 0.00024
O23 0.00056 0.00001 -0.00078
O24 0.00082 0.00000 -0.00071
S1 -0.00367 0.00000 -0.00145
S2 -0.00125 0.00000 0.00004
S3 0.02359 -0.00001 0.01274
S4 -0.00196 0.00001 -0.00009
Co1 -0.01718 -0.00276 -0.00975
Co2 -0.01717 0.00277 -0.00975
Sn1 0.00385 0.00000 0.00204
Sn2 -0.03994 -0.01779 -0.00295
Sn3 0.31698 -0.00003 0.04915
Sn4 -0.00052 -0.00005 0.00036
Sn5 0.00434 0.00000 -0.00226
Sn6 -0.03994 0.01779 -0.00293
Sn7 0.05499 -0.00002 0.03442
Sn8 -0.00052 0.00004 0.00036

Sn4 moved by 0.01500 0.00000 0.00000; energy -77346.609982
N1 0.00044 0.00002 0.00034
N2 -0.00045 0.00000 -0.00055
N3 0.00002 -0.00115 0.00024
N4 0.00001 0.00113 0.00020
O1 0.03752 0.03840 -0.02573
O2 0.04871 0.00159 0.05473
O3 -0.00800 0.00068 -0.00019
O4 0.00067 0.00050 0.00029
O5 -0.00001 0.00015 0.00020
O6 0.00006 0.00016 0.00005
O7 -0.00016 -0.00035 -0.00066
O8 -0.00006 -0.00015 0.00011
O9 0.00053 -0.00010 0.00118
O10 0.01951 0.01728 0.02371
O11 0.00059 -0.00027 -0.00113
O12 0.04556 -0.05724 -0.03908
O13 -0.00020 -0.00075 0.00792
O14 0.00173 0.00372 -0.00341
O15 0.00180 -0.00362 -0.00342
O16 0.00035 -0.00043 0.00053
O17 0.00095 0.00000 -0.00096
O18 -0.00018 -0.00019 -0.00037
O19 -0.00016 0.00036 -0.00065
O20 0.00032 -0.00001 -0.00071
O21 -0.00029 0.00052 0.00153
O22 -0.00149 0.00978 -0.00030
O23 0.02666 -0.03647 -0.02009
O24 -0.00662 0.01540 0.01167
S1 0.00009 0.00002 -0.00039
S2 0.00202 0.00000 -0.00690
S3 0.00018 0.00000 0.00194
S4 0.06981 -0.04074 -0.01155
Co1 -0.00056 -0.00006 0.00051
Co2 -0.00057 0.00006 0.00048
Sn1 0.03536 -0.01744 -0.00497
Sn2 -0.00284 -0.00033 0.00143
Sn3 0.00044 0.00012 -0.00026
Sn4 -0.25495 0.05331 -0.00408
Sn5 0.03379 0.01649 -0.00394
Sn6 -0.00390 0.00029 -0.00284
Sn7 0.00026 -0.00012 -0.00007
Sn8 -0.04693 -0.00057 0.02523

Sn4 moved by -0.01500 0.00000 0.00000; energy -77346.609985
N1 0.00039 0.00001 0.00038
N2 -0.00037 0.00000 -0.00060
N3 0.00003 -0.00107 0.00009
N4 0.00003 0.00110 0.00014
O1 -0.03684 -0.03640 0.02450
O2 -0.05232 -0.00171 -0.05932
O3 0.00809 -0.00061 0.00043
O4 -0.00060 -0.00051 -0.00008
O5 0.00014 0.00017 0.00036
O6 0.00026 0.00020 0.00068
O7 -0.00024 -0.00029 -0.00038
O8 0.00019 -0.00017 0.00046
O9 0.00057 0.00136 -0.00084
O10 -0.01522 -0.01971 -0.02006
O11 -0.00039 0.00024 0.00132
O12 -0.04522 0.05887 0.04022
O13 0.00037 0.00067 -0.00769
O14 -0.00185 -0.00374 0.00398
O15 -0.00209 0.00364 0.00407
O16 -0.00083 0.00042 0.00017
O17 0.00084 0.00000 -0.00053
O18 0.00050 -0.00018 0.00110
O19 -0.00023 0.00030 -0.00038
O20 0.00051 0.00001 -0.00014
O21 0.00139 -0.00180 -0.00117
O22 0.00282 -0.00810 0.00105
O23 -0.02642 0.03515 0.01933
O24 0.00701 -0.01643 -0.01196
S1 -0.00002 -0.00002 -0.00013
S2 -0.00452 0.00003 0.00647
S3 0.00016 0.00000 0.00096
S4 -0.07315 0.03998 0.01166
Co1 -0.00053 -0.00016 0.00010
Co2 -0.00052 0.00016 0.00014
Sn1 -0.03550 0.01775 0.00404
Sn2 0.00267 -0.00028 -0.00264
Sn3 -0.00025 -0.00012 -0.00085
Sn4 0.25505 -0.05311 0.00651
Sn5 -0.03398 -0.01680 0.00295
Sn6 0.00375 0.00031 0.00164
Sn7 -0.00030 0.00011 -0.00071
Sn8 0.04664 0.00072 -0.02523

Sn4 moved by 0.00000 0.01500 0.00001; energy -77346.608163
N1 0.00030 0.00001 0.00035
N2 -0.00028 0.00000 -0.00062
N3 0.00003 -0.00064 0.00017
N4 0.00003 0.00065 0.00019
O1 0.03394 0.06929 -0.02500
O2 0.00354 0.03658 0.00260
O3 0.00042 0.01031 -0.00005
O4 0.00006 -0.00002 -0.00043
O5 0.00006 0.00008 0.00025
O6 0.00015 0.00018 0.00033
O7 -0.00021 -0.00030 -0.00050
O8 0.00006 -0.00009 0.00025
O9 -0.00131 0.00515 -0.00135
O10 -0.01206 0.01782 -0.00670
O11 0.00029 -0.02777 0.00084
O12 -0.05711 0.12577 0.06228
O13 0.00066 -0.01221 0.00032
O14 0.00142 0.00044 -0.00022
O15 -0.00136 0.00002 0.00040
O16 -0.00029 -0.00008 0.00079
O17 0.00090 0.00000 -0.00072
O18 0.00013 -0.00017 0.00031
O19 -0.00020 0.00031 -0.00050
O20 0.00041 0.00000 -0.00041
O21 -0.00126 -0.00482 -0.00195
O22 -0.01278 -0.02529 -0.00256
O23 -0.02621 0.07345 0.02504
O24 -0.00130 0.02979 0.00452
S1 0.00006 0.00000 -0.00029
S2 -0.00230 -0.00043 0.01861
S3 0.00017 0.00000 0.00139
S4 0.02437 0.01406 -0.04188
Co1 -0.00054 -0.00013 0.00033
Co2 -0.00054 0.00012 0.00033
Sn1 0.01607 -0.00064 -0.03422
Sn2 -0.00004 -0.00093 -0.00030
Sn3 -0.00001 0.00000 -0.00044
Sn4 0.05256 -0.49859 -0.04279
Sn5 -0.01821 0.00219 0.03513
Sn6 -0.00015 0.00073 -0.00061
Sn7 0.00007 -0.00001 -0.00038
Sn8 0.00046 0.18515 0.00751

Sn4 moved by 0.00000 -0.01500 -0.00001; energy -77346.608196
N1 0.00053 0.00002 0.00037
N2 -0.00054 0.00000 -0.00054
N3 0.00001 -0.00158 0.00016
N4 0.00001 0.00158 0.00014
O1 -0.03023 -0.06412 0.02159
O2 -0.00274 -0.03641 -0.00162
O3 -0.00034 -0.01025 0.00031
O4 0.00001 0.00003 0.00064
O5 0.00007 0.00024 0.00030
O6 0.00017 0.00019 0.00040
O7 -0.00019 -0.00034 -0.00053
O8 0.00007 -0.00023 0.00032
O9 0.00243 -0.00390 0.00167
O10 0.01356 -0.01943 0.00744
O11 0.00002 0.02770 -0.00049
O12 0.05203 -0.11726 -0.05588
O13 -0.00049 0.01213 -0.00005
O14 -0.00152 -0.00040 0.00075
O15 0.00108 -0.00006 0.00023
O16 -0.00019 0.00007 -0.00010
O17 0.00090 0.00000 -0.00078
O18 0.00018 -0.00020 0.00041
O19 -0.00018 0.00035 -0.00053
O20 0.00042 0.00000 -0.00045
O21 0.00240 0.00361 0.00231
O22 0.01407 0.02670 0.00328
O23 0.03012 -0.07972 -0.02909
O24 0.00054 -0.03275 -0.00393
S1 0.00002 0.00000 -0.00024
S2 -0.00030 0.00042 -0.01903
S3 0.00017 0.00000 0.00152
S4 -0.02837 -0.01362 0.04149
Co1 -0.00055 -0.00010 0.00029
Co2 -0.00055 0.00009 0.00029
Sn1 -0.01602 0.00043 0.03347
Sn2 -0.00014 0.00032 -0.00088
Sn3 0.00020 0.00000 -0.00066
Sn4 -0.05391 0.49268 0.04192
Sn5 0.01824 -0.00199 -0.03599
Sn6 -0.00004 -0.00012 -0.00062
Sn7 -0.00011 0.00001 -0.00039
Sn8 -0.00082 -0.18404 -0.00750

Sn4 moved by 0.00051 0.00241 0.01480; energy -77346.609159
N1 -0.00009 0.00004 -0.00021
N2 -0.00013 -0.00006 -0.00066
N3 0.00000 -0.00087 0.00017
N4 0.00001 0.00083 0.00003
O1 -0.03759 -0.01227 0.06410
O2 0.06256 0.00739 0.08620
O3 -0.00311 0.00164 -0.01356
O4 0.00218 0.00141 -0.00642
O5 -0.00120 -0.00013 -0.00529
O6 -0.00192 -0.00046 -0.00605
O7 0.00108 -0.00111 -0.00457
O8 -0.00125 0.00011 -0.00545
O9 0.00436 -0.00374 -0.00519
O10 0.02754 0.01518 0.04022
O11 0.00789 -0.00584 0.02207
O12 -0.05247 0.08536 0.09367
O13 0.00258 -0.00186 0.00199
O14 0.00219 0.00527 -0.00737
O15 0.00179 -0.00509 -0.00693
O16 0.00196 -0.00120 -0.00609
O17 0.00258 0.00001 -0.00677
O18 -0.00223 0.00045 -0.00643
O19 0.00108 0.00112 -0.00455
O20 -0.00202 0.00000 -0.00839
O21 -0.00146 -0.00428 -0.00193
O22 0.01303 0.02008 0.01987
O23 -0.03904 0.03809 0.06974
O24 -0.02532 0.00056 0.03864
S1 0.00181 0.00002 -0.00351
S2 -0.00458 0.01091 0.00890
S3 0.00001 -0.00001 0.01543
S4 0.01367 -0.05463 0.01386
Co1 -0.00049 0.00119 0.00627
Co2 -0.00051 -0.00119 0.00623
Sn1 0.00651 -0.03446 0.00659
Sn2 0.00235 -0.00021 0.01902
Sn3 -0.00022 0.00007 0.01157
Sn4 -0.00358 -0.12002 -0.34997
Sn5 0.00160 0.03512 0.01446
Sn6 -0.00168 0.00017 0.00911
Sn7 -0.00114 -0.00009 0.01174
Sn8 0.02325 0.02254 -0.11050

Sn4 moved by -0.00051 -0.00241 -0.01480; energy -77346.609148
N1 0.00092 -0.00001 0.00095
N2 -0.00070 0.00005 -0.00051
N3 0.00004 -0.00135 0.00016
N4 0.00003 0.00140 0.00031
O1 0.03780 0.01259 -0.06379
O2 -0.06819 -0.00737 -0.09111
O3 0.00305 -0.00162 0.01386
O4 -0.00210 -0.00142 0.00661
O5 0.00133 0.00044 0.00582
O6 0.00223 0.00082 0.00676
O7 -0.00147 0.00047 0.00352
O8 0.00136 -0.00043 0.00600
O9 -0.00311 0.00486 0.00543
O10 -0.02307 -0.01778 -0.03721
O11 -0.00778 0.00586 -0.02205
O12 0.04986 -0.08064 -0.09192
O13 -0.00247 0.00181 -0.00186
O14 -0.00229 -0.00533 0.00789
O15 -0.00205 0.00515 0.00755
O16 -0.00243 0.00121 0.00676
O17 -0.00077 0.00000 0.00525
O18 0.00254 -0.00081 0.00713
O19 -0.00146 -0.00047 0.00351
O20 0.00284 0.00000 0.00750
O21 0.00253 0.00291 0.00230
O22 -0.01151 -0.01839 -0.01893
O23 0.04085 -0.04097 -0.07070
O24 0.02622 -0.00051 -0.03962
S1 -0.00173 -0.00002 0.00296
S2 0.00192 -0.01061 -0.00932
S3 0.00032 0.00001 -0.01248
S4 -0.01717 0.05430 -0.01462
Co1 -0.00060 -0.00141 -0.00563
Co2 -0.00058 0.00141 -0.00559
Sn1 -0.00655 0.03477 -0.00689
Sn2 -0.00257 -0.00039 -0.02031
Sn3 0.00041 -0.00007 -0.01265
Sn4 0.00692 0.11881 0.35225
Sn5 -0.00164 -0.03549 -0.01501
Sn6 0.00154 0.00043 -0.01025
Sn7 0.00110 0.00009 -0.01248
Sn8 -0.02360 -0.02231 0.11040

Sn5 moved by 0.00051 0.00241 0.01480; energy -77346.609057
N1 -0.00008 0.00002 -0.00024
N2 -0.00014 0.00000 -0.00063
N3 0.00000 -0.00102 0.00007
N4 0.00000 0.00103 0.00007
O1 -0.00571 -0.00434 0.02274
O2 0.04713 0.04218 0.07378
O3 0.03709 -0.01844 0.06577
O4 -0.00223 -0.00213 0.00139
O5 -0.00137 0.00116 -0.00582
O6 -0.00210 0.00442 -0.00673
O7 0.00112 -0.00112 -0.00481
O8 -0.00135 -0.00115 -0.00564
O9 -0.00027 0.00088 -0.00322
O10 0.00009 -0.00284 -0.00511
O11 0.03562 -0.01729 0.06467
O12 -0.00156 -0.00207 -0.00072
O13 0.04754 0.04175 0.07448
O14 -0.00723 -0.00438 0.02280
O15 -0.05045 0.00583 0.07623
O16 0.00310 0.00157 -0.01396
O17 0.00266 0.00001 -0.00718
O18 -0.00174 -0.00432 -0.00653
O19 0.00114 0.00114 -0.00481
O20 -0.00217 0.00001 -0.00907
O21 -0.00025 -0.00086 -0.00329
O22 -0.00047 0.00305 -0.00525
O23 -0.05214 0.00603 0.06834
O24 0.00626 0.00137 -0.01448
S1 0.00184 -0.00001 -0.00353
S2 -0.00055 -0.00006 0.00768
S3 0.00014 -0.00002 0.01638
S4 -0.00630 -0.00036 0.01718
Co1 -0.00049 0.00117 0.00666
Co2 -0.00047 -0.00118 0.00668
Sn1 -0.03290 0.02964 -0.11654
Sn2 -0.00425 -0.03459 0.00345
Sn3 0.00186 0.00003 0.00782
Sn4 0.00024 0.03483 0.01485
Sn5 -0.00427 -0.08057 -0.36997
Sn6 0.00120 0.03486 0.01475
Sn7 -0.00335 -0.00004 0.01826
Sn8 -0.00513 -0.03412 0.00350

Sn5 moved by -0.00051 -0.00241 -0.01480; energy -77346.609062
N1 0.00092 0.00001 0.00097
N2 -0.00069 0.00000 -0.00054
N3 0.00005 -0.00120 0.00026
N4 0.00005 0.00121 0.00026
O1 0.00562 0.00429 -0.02257
O2 -0.04500 -0.03905 -0.07262
O3 -0.03726 0.01900 -0.06519
O4 0.00235 0.00215 -0.00131
O5 0.00149 -0.00086 0.00637
O6 0.00240 -0.00410 0.00744
O7 -0.00153 0.00049 0.00377
O8 0.00147 0.00084 0.00620
O9 0.00139 0.00039 0.00356
O10 0.00142 0.00120 0.00587
O11 -0.03518 0.01681 -0.06476
O12 0.00155 0.00204 0.00108
O13 -0.04946 -0.04505 -0.07523
O14 0.00715 0.00444 -0.02245
O15 0.05484 -0.00569 -0.07986
O16 -0.00338 -0.00162 0.01471
O17 -0.00086 0.00000 0.00567
O18 0.00204 0.00401 0.00724
O19 -0.00153 -0.00049 0.00378
O20 0.00300 -0.00001 0.00821
O21 0.00136 -0.00040 0.00363
O22 0.00200 -0.00140 0.00604
O23 0.04809 -0.00613 -0.06502
O24 -0.00513 -0.00133 0.01333
S1 -0.00176 0.00001 0.00300
S2 -0.00201 0.00006 -0.00810
S3 0.00020 0.00001 -0.01347
S4 0.00233 0.00036 -0.01757
Co1 -0.00060 -0.00139 -0.00604
Co2 -0.00062 0.00140 -0.00606
Sn1 0.03294 -0.02965 0.11604
Sn2 0.00406 0.03429 -0.00444
Sn3 -0.00169 -0.00004 -0.00889
Sn4 -0.00061 -0.03475 -0.01487
Sn5 0.00391 0.08066 0.37034
Sn6 -0.00142 -0.03463 -0.01591
Sn7 0.00336 0.00004 -0.01914
Sn8 0.00474 0.03411 -0.00369

Sn5 moved by 0.01500 0.00000 0.00000; energy -77346.609757
N1 0.00045 0.00001 0.00041
N2 -0.00042 0.00000 -0.00058
N3 0.00002 -0.00109 0.00017
N4 0.00003 0.00109 0.00017
O1 0.00134 0.00000 0.00268
O2 0.03280 0.04000 0.02260
O3 0.03448 -0.03972 0.02392
O4 -0.00052 0.00000 -0.00814
O5 0.00078 -0.00020 0.00015
O6 0.00180 -0.00329 0.00426
O7 -0.00026 -0.00028 -0.00020
O8 0.00077 0.00020 0.00016
O9 0.00058 0.00094 0.00017
O10 0.00417 0.00042 0.00548
O11 0.03280 -0.04001 0.02257
O12 -0.00269 0.00000 -0.00618
O13 0.03449 0.03969 0.02395
O14 0.00040 0.00000 0.00248
O15 0.04119 0.00002 -0.04872
O16 -0.00773 0.00000 0.00011
O17 0.00079 0.00000 -0.00017
O18 0.00180 0.00329 0.00426
O19 -0.00025 0.00029 -0.00020
O20 0.00073 0.00000 0.00049
O21 0.00058 -0.00094 0.00017
O22 0.00417 -0.00043 0.00548
O23 0.03823 0.00002 -0.04205
O24 -0.00428 0.00000 -0.00198
S1 -0.00007 0.00000 0.00008
S2 -0.00167 0.00000 0.00059
S3 -0.00003 0.00000 0.00019
S4 -0.00771 0.00001 -0.00116
Co1 -0.00035 -0.00019 -0.00013
Co2 -0.00035 0.00019 -0.00013
Sn1 -0.05233 0.00001 -0.03007
Sn2 0.03553 0.01634 0.00373
Sn3 -0.00424 0.00000 0.00186
Sn4 0.03360 -0.01820 0.00370
Sn5 -0.28508 0.00001 0.00529
Sn6 0.03553 -0.01635 0.00372
Sn7 -0.00268 0.00000 -0.00283
Sn8 0.03360 0.01819 0.00371

Sn5 moved by -0.01500 0.00000 0.00000; energy -77346.609753
N1 0.00038 0.00001 0.00031
N2 -0.00040 0.00000 -0.00058
N3 0.00002 -0.00113 0.00016
N4 0.00002 0.00113 0.00017
O1 -0.00131 0.00000 -0.00272
O2 -0.03222 -0.03809 -0.02142
O3 -0.03477 0.04162 -0.02468
O4 0.00059 0.00000 0.00830
O5 -0.00064 0.00052 0.00040
O6 -0.00147 0.00364 -0.00350
O7 -0.00015 -0.00036 -0.00083
O8 -0.00065 -0.00052 0.00041
O9 0.00053 0.00034 0.00016
O10 -0.00272 -0.00202 -0.00478
O11 -0.03222 0.03812 -0.02139
O12 0.00273 0.00000 0.00644
O13 -0.03477 -0.04161 -0.02472
O14 -0.00057 0.00000 -0.00193
O15 -0.03836 -0.00001 0.04524
O16 0.00730 0.00000 0.00055
O17 0.00101 0.00000 -0.00131
O18 -0.00148 -0.00364 -0.00351
O19 -0.00014 0.00037 -0.00082
O20 0.00010 0.00000 -0.00134
O21 0.00053 -0.00034 0.00016
O22 -0.00272 0.00202 -0.00477
O23 -0.04196 -0.00001 0.04629
O24 0.00552 0.00000 0.00093
S1 0.00014 0.00000 -0.00061
S2 -0.00088 0.00000 -0.00099
S3 0.00037 0.00000 0.00271
S4 0.00385 0.00001 0.00060
Co1 -0.00074 -0.00003 0.00074
Co2 -0.00074 0.00003 0.00074
Sn1 0.05237 -0.00001 0.02957
Sn2 -0.03555 -0.01664 -0.00535
Sn3 0.00440 0.00000 -0.00297
Sn4 -0.03416 0.01824 -0.00319
Sn5 0.28583 -0.00001 -0.00593
Sn6 -0.03554 0.01664 -0.00534
Sn7 0.00263 0.00000 0.00203
Sn8 -0.03416 -0.01824 -0.00321

Sn7 moved by 0.00051 0.00241 0.01480; energy -77346.609375
N1 0.00034 -0.00001 -0.00011
N2 -0.00066 0.00000 -0.00069
N3 0.00001 -0.00106 0.00008
N4 0.00001 0.00106 0.00008
O1 0.00294 0.00001 -0.00664
O2 -0.00215 -0.00140 -0.00631
O3 -0.00191 -0.00504 -0.00717
O4 -0.00657 -0.00413 0.01979
O5 0.02513 -0.00740 0.05234
O6 0.03734 0.02400 0.06160
O7 0.00363 -0.00394 -0.00331
O8 0.03595 0.02539 0.05602
O9 -0.00057 0.00136 -0.00318
O10 -0.00044 -0.00036 -0.00301
O11 -0.00217 0.00139 -0.00645
O12 0.00160 0.00001 -0.00745
O13 -0.00228 0.00512 -0.00737
O14 -0.00204 -0.00174 0.00189
O15 0.00340 0.00143 -0.01351
O16 -0.05309 0.00552 0.08532
O17 0.00335 -0.00011 -0.00326
O18 0.03105 -0.00955 0.05821
O19 0.00247 0.00307 -0.00224
O20 0.00153 -0.00141 0.00573
O21 -0.00057 -0.00135 -0.00318
O22 -0.00043 0.00036 -0.00301
O23 0.00194 0.00000 -0.00594
O24 0.00382 -0.00001 -0.00618
S1 -0.03125 0.00216 0.08658
S2 -0.00026 -0.00001 0.00876
S3 -0.00879 0.00121 0.00601
S4 -0.00329 0.00001 0.00664
Co1 0.00056 0.01560 0.00137
Co2 -0.00358 -0.01489 -0.00669
Sn1 0.00152 0.00001 0.00907
Sn2 -0.00138 0.03271 0.01441
Sn3 -0.03598 0.02939 -0.09368
Sn4 0.00013 -0.00015 0.01208
Sn5 -0.00249 -0.00004 0.01842
Sn6 -0.00628 -0.03286 0.00324
Sn7 0.00931 -0.06446 -0.33033
Sn8 0.00016 0.00013 0.01211

Sn7 moved by -0.00051 -0.00241 -0.01480; energy -77346.609389
N1 0.00051 0.00004 0.00084
N2 -0.00018 0.00000 -0.00049
N3 0.00003 -0.00116 0.00025
N4 0.00004 0.00117 0.00026
O1 -0.00298 -0.00001 0.00662
O2 0.00228 0.00145 0.00648
O3 0.00208 0.00505 0.00746
O4 0.00665 0.00408 -0.01945
O5 -0.02501 0.00728 -0.05160
O6 -0.03552 -0.02163 -0.06012
O7 -0.00408 0.00339 0.00229
O8 -0.03707 -0.02721 -0.05580
O9 0.00169 -0.00009 0.00353
O10 0.00190 -0.00124 0.00377
O11 0.00230 -0.00143 0.00662
O12 -0.00159 -0.00001 0.00770
O13 0.00247 -0.00514 0.00765
O14 0.00188 0.00172 -0.00124
O15 -0.00387 -0.00139 0.01412
O16 0.04771 -0.00567 -0.07971
O17 -0.00157 0.00012 0.00173
O18 -0.03048 0.00896 -0.05768
O19 -0.00289 -0.00247 0.00121
O20 -0.00074 0.00143 -0.00684
O21 0.00169 0.00008 0.00352
O22 0.00190 0.00124 0.00378
O23 -0.00184 0.00001 0.00591
O24 -0.00252 0.00001 0.00509
S1 0.03427 -0.00201 -0.09194
S2 -0.00231 0.00000 -0.00917
S3 0.00933 -0.00125 -0.00300
S4 -0.00061 0.00001 -0.00722
Co1 -0.00173 -0.01610 -0.00073
Co2 0.00248 0.01532 0.00745
Sn1 -0.00145 0.00000 -0.00960
Sn2 0.00118 -0.03295 -0.01559
Sn3 0.03628 -0.02931 0.09254
Sn4 -0.00049 -0.00016 -0.01200
Sn5 0.00249 0.00004 -0.01892
Sn6 0.00606 0.03315 -0.00458
Sn7 -0.00776 0.06456 0.32892
Sn8 -0.00052 0.00017 -0.01203

Sn7 moved by 0.01500 0.00000 0.00000; energy -77346.610229
N1 0.00017 0.00001 0.00096
N2 -0.00041 0.00000 -0.00049
N3 0.00002 -0.00102 0.00018
N4 0.00002 0.00102 0.00019
O1 -0.00060 0.00000 0.00119
O2 0.00081 0.00053 0.00039
O3 0.00213 0.00373 0.00464
O4 -0.00134 0.00000 0.00343
O5 0.03807 -0.03651 0.01584
O6 0.02792 0.02437 0.01808
O7 0.00139 0.00059 -0.00285
O8 0.03807 0.03650 0.01588
O9 0.00068 0.00058 0.00053
O10 0.00087 -0.00087 0.00074
O11 0.00081 -0.00052 0.00039
O12 -0.00026 0.00000 0.00091
O13 0.00213 -0.00374 0.00463
O14 -0.00006 0.00000 -0.00753
O15 -0.00715 0.00000 0.00091
O16 0.03652 0.00001 -0.04439
O17 0.00187 0.00000 -0.00184
O18 0.02792 -0.02438 0.01806
O19 0.00140 -0.00058 -0.00284
O20 0.00394 0.00000 -0.00473
O21 0.00068 -0.00058 0.00053
O22 0.00088 0.00086 0.00074
O23 -0.00024 0.00000 0.00073
O24 0.00033 0.00000 -0.00009
S1 0.01118 0.00001 -0.03345
S2 -0.00142 0.00000 -0.00119
S3 -0.00223 0.00000 0.00635
S4 -0.00188 0.00001 -0.00092
Co1 0.01704 -0.00414 0.01113
Co2 0.01705 0.00412 0.01113
Sn1 -0.00401 0.00000 0.00093
Sn2 0.03348 -0.01773 0.00232
Sn3 -0.05493 0.00001 -0.03116
Sn4 0.00010 -0.00006 -0.00111
Sn5 -0.00264 0.00000 -0.00360
Sn6 0.03348 0.01772 0.00234
Sn7 -0.22187 0.00000 0.01416
Sn8 0.00010 0.00006 -0.00111

Sn7 moved by -0.01500 0.00000 0.00000; energy -77346.610216
N1 0.00067 0.00001 -0.00025
N2 -0.00041 0.00000 -0.00067
N3 0.00002 -0.00119 0.00014
N4 0.00003 0.00120 0.00015
O1 0.00057 0.00000 -0.00122
O2 -0.00069 -0.00047 -0.00023
O3 -0.00197 -0.00367 -0.00436
O4 0.00150 0.00000 -0.00323
O5 -0.03864 0.03889 -0.01616
O6 -0.02696 -0.02253 -0.01646
O7 -0.00179 -0.00120 0.00182
O8 -0.03865 -0.03887 -0.01619
O9 0.00043 0.00070 -0.00020
O10 0.00059 -0.00074 0.00002
O11 -0.00069 0.00048 -0.00023
O12 0.00028 0.00000 -0.00070
O13 -0.00197 0.00367 -0.00437
O14 -0.00006 0.00000 0.00808
O15 0.00680 0.00000 -0.00024
O16 -0.03970 -0.00002 0.04902
O17 -0.00008 0.00000 0.00035
O18 -0.02696 0.02255 -0.01645
O19 -0.00178 0.00120 0.00182
O20 -0.00314 0.00000 0.00385
O21 0.00043 -0.00070 -0.00020
O22 0.00059 0.00074 0.00002
O23 0.00035 0.00001 -0.00077
O24 0.00097 0.00000 -0.00102
S1 -0.01082 -0.00001 0.03196
S2 -0.00114 0.00000 0.00080
S3 0.00261 0.00000 -0.00345
S4 -0.00203 0.00001 0.00034
Co1 -0.01809 0.00374 -0.01069
Co2 -0.01809 -0.00374 -0.01069
Sn1 0.00406 0.00000 -0.00142
Sn2 -0.03377 0.01737 -0.00315
Sn3 0.05512 -0.00001 0.02999
Sn4 -0.00046 -0.00024 0.00121
Sn5 0.00267 0.00000 0.00301
Sn6 -0.03377 -0.01737 -0.00317
Sn7 0.22443 0.00000 -0.01827
Sn8 -0.00046 0.00024 0.00121
```

The force constants are Φ(iα, jβ) = −ΔF(jβ)/Δu(iα), with the forces at rest taken off. In the first cell the force on N1 changes by -0.77021 eV/Å along its shift, so its spring that way is 0.77021/0.015 = 51.347 eV/Å² from this one sense. The two senses are averaged, and symmetry supplies the other atoms.

An exact Φ is symmetric, and each row sums to zero over the atoms, since moving the whole crystal costs nothing. The raw one is asymmetric by 0.0029 eV/Å² in root mean square and 0.089 at most, and its sums miss zero by up to 0.0067. Both faults were taken out. That repair, weighted by the masses and applied to a mode's eigenvector, measures the mode's noise, which is taken as no less than the root-mean-square asymmetry divided by the mode's mean mass, weighted by the squared displacements. For the lowest mode its size is 0.000391 eV/Å²/amu, which is worth 521.47 × √0.000391 = 10.3 cm⁻¹. A mode whose frequency is under its own noise can't be told from zero.

Each site's own block of Φ gives the springs that hold it when all other atoms stand still, and the frequencies at which it would rattle alone:

| Site | Atoms | Principal springs (eV/Å²) | Lone frequencies (cm⁻¹) |
| --- | --- | --- | --- |
| N1 | 1 | 0.24 0.54 149.42 | 68 102 1703 |
| N2 | 1 | 0.24 0.54 149.61 | 69 102 1704 |
| N3 | 2 | 0.24 0.36 149.43 | 69 83 1703 |
| O1 | 1 | 3.80 14.88 28.43 | 254 503 695 |
| O2 | 2 | 4.46 16.00 24.75 | 275 522 649 |
| O3 | 2 | 4.57 16.46 25.57 | 279 529 659 |
| O4 | 1 | 4.81 17.45 28.72 | 286 545 699 |
| O5 | 2 | 5.10 14.86 25.02 | 294 503 652 |
| O6 | 2 | 4.32 13.52 23.76 | 271 479 635 |
| O7 | 2 | 7.39 12.54 51.29 | 354 462 934 |
| O9 | 2 | 1.49 5.28 60.14 | 159 299 1011 |
| O10 | 2 | 4.97 10.46 38.19 | 291 422 806 |
| O12 | 1 | 3.48 18.19 20.15 | 243 556 585 |
| O14 | 1 | 4.51 15.09 25.83 | 277 506 663 |
| O15 | 1 | 4.59 16.18 23.71 | 279 524 635 |
| O16 | 1 | 4.84 15.72 23.15 | 287 517 627 |
| O17 | 1 | 6.57 7.08 65.78 | 334 347 1057 |
| O20 | 1 | 11.36 11.92 20.46 | 439 450 590 |
| O23 | 1 | 5.53 16.68 21.28 | 307 532 601 |
| O24 | 1 | 5.15 13.00 17.62 | 296 470 547 |
| S1 | 1 | 7.12 12.62 15.88 | 246 327 367 |
| S2 | 1 | 2.77 44.59 87.83 | 153 615 863 |
| S3 | 1 | 41.99 74.98 102.50 | 597 797 932 |
| S4 | 1 | 21.62 43.58 50.02 | 428 608 651 |
| Co1 | 2 | 7.13 12.27 16.04 | 181 238 272 |
| Sn1 | 1 | 18.93 30.56 31.36 | 208 265 268 |
| Sn2 | 2 | 19.33 26.86 32.68 | 210 248 274 |
| Sn3 | 1 | 18.01 25.06 36.85 | 203 240 291 |
| Sn4 | 2 | 16.12 22.74 34.44 | 192 228 281 |
| Sn5 | 1 | 19.01 25.05 33.43 | 209 240 277 |
| Sn7 | 1 | 14.72 22.47 26.75 | 184 227 248 |

### The modes

Dividing Φ by the square roots of the two masses gives the dynamical matrix, whose eigenvalues are the squared frequencies. Three are the crystal's rigid translations, which leaves 123 optical modes. The matrix was first split by the point group's representations, so that each mode has a label however close two frequencies lie. By symmetry the optical modes are 71A′ + 52A″, allowed in both Raman and infrared spectra.

For the highest mode the eigenvalue is 21.3340 eV/Å²/amu, and 521.47 × √21.3340 = 2408.6 cm⁻¹. These are transverse frequencies, without the field of a long polar wave. The number of atoms that take part is the inverse of the sum of the squares of their shares of the kinetic energy.

| Mode | cm⁻¹ | THz | Symmetry | Allowed in | Atoms taking part | Kinetic energy and motion |
| --- | --- | --- | --- | --- | --- | --- |
| 1 | 33.2 | 1.00 | A″ | Raman and infrared | 3.7 | N 91%; shifts N₂ groups |
| 2 | 36.4 | 1.09 | A′ | Raman and infrared | 3.2 | N 88%; shifts N₂ groups |
| 3 | 43.3 | 1.30 | A″ | Raman and infrared | 14.1 | O 35%, N 25%, S 17% |
| 4 | 46.6 | 1.40 | A′ | Raman and infrared | 15.4 | O 31%, N 24%, S 21% |
| 5 | 51.1 | 1.53 | A″ | Raman and infrared | 10.0 | N 43%, O 24%, Sn 15% |
| 6 | 51.3 | 1.54 | A′ | Raman and infrared | 15.8 | N 30%, O 28%, S 19% |
| 7 | 59.6 | 1.79 | A″ | Raman and infrared | 5.4 | N 76% |
| 8 | 60.1 | 1.80 | A′ | Raman and infrared | 6.8 | N 48%, O 25%, S 19% |
| 9 | 69.1 | 2.07 | A″ | Raman and infrared | 6.9 | O 49%, N 33% |
| 10 | 69.8 | 2.09 | A′ | Raman and infrared | 6.9 | N 35%, O 28%, S 28% |
| 11 | 71.6 | 2.15 | A″ | Raman and infrared | 6.3 | N 62%, O 18%; turns N₂ groups |
| 12 | 75.3 | 2.26 | A′ | Raman and infrared | 19.5 | O 33%, Sn 25%, S 17% |
| 13 | 78.1 | 2.34 | A″ | Raman and infrared | 10.5 | N 47%, Sn 18%, Co 16% |
| 14 | 82.6 | 2.48 | A′ | Raman and infrared | 4.8 | N 74%; shifts N₂ groups |
| 15 | 84.3 | 2.53 | A″ | Raman and infrared | 11.3 | O 28%, N 27%, Sn 22% |
| 16 | 90.5 | 2.71 | A″ | Raman and infrared | 10.5 | O 36%, Co 28%, N 21% |
| 17 | 95.0 | 2.85 | A′ | Raman and infrared | 4.9 | N 50%, Sn 24% |
| 18 | 100.8 | 3.02 | A′ | Raman and infrared | 15.4 | O 43%, Sn 31% |
| 19 | 102.3 | 3.07 | A″ | Raman and infrared | 6.6 | N 56%, O 17%, Sn 15% |
| 20 | 107.9 | 3.24 | A′ | Raman and infrared | 5.5 | Sn 42%, N 39% |
| 21 | 113.9 | 3.42 | A″ | Raman and infrared | 5.2 | Sn 71%, O 17% |
| 22 | 114.6 | 3.43 | A″ | Raman and infrared | 13.8 | Sn 68%, O 23% |
| 23 | 120.9 | 3.62 | A′ | Raman and infrared | 4.2 | N 56%, Sn 22% |
| 24 | 123.5 | 3.70 | A′ | Raman and infrared | 6.3 | Sn 51%, N 24% |
| 25 | 127.3 | 3.82 | A″ | Raman and infrared | 4.3 | Sn 85% |
| 26 | 127.8 | 3.83 | A′ | Raman and infrared | 13.4 | O 88% |
| 27 | 130.1 | 3.90 | A′ | Raman and infrared | 4.0 | Sn 87% |
| 28 | 134.9 | 4.05 | A″ | Raman and infrared | 7.6 | Sn 73%, O 17% |
| 29 | 135.6 | 4.06 | A′ | Raman and infrared | 4.1 | Sn 78% |
| 30 | 142.3 | 4.27 | A″ | Raman and infrared | 8.4 | Sn 87% |
| 31 | 146.8 | 4.40 | A′ | Raman and infrared | 15.1 | O 47%, Sn 44% |
| 32 | 156.9 | 4.70 | A″ | Raman and infrared | 7.3 | O 60%, Sn 32% |
| 33 | 158.7 | 4.76 | A″ | Raman and infrared | 7.1 | Co 40%, O 36% |
| 34 | 163.5 | 4.90 | A′ | Raman and infrared | 6.6 | Co 39%, S 26%, Sn 24% |
| 35 | 164.7 | 4.94 | A″ | Raman and infrared | 10.8 | Sn 39%, O 27%, Co 25% |
| 36 | 169.0 | 5.07 | A″ | Raman and infrared | 11.2 | O 47%, Co 23%, Sn 20% |
| 37 | 170.8 | 5.12 | A′ | Raman and infrared | 6.2 | Sn 65%, O 17% |
| 38 | 176.4 | 5.29 | A′ | Raman and infrared | 11.4 | Sn 54%, O 31% |
| 39 | 179.0 | 5.37 | A″ | Raman and infrared | 6.1 | Sn 58%, Co 27% |
| 40 | 187.7 | 5.63 | A′ | Raman and infrared | 7.6 | O 59%, S 26%; turns SO₂ groups |
| 41 | 198.8 | 5.96 | A′ | Raman and infrared | 15.9 | O 46%, Sn 41% |
| 42 | 217.0 | 6.50 | A′ | Raman and infrared | 13.2 | O 70%, Sn 20% |
| 43 | 219.9 | 6.59 | A′ | Raman and infrared | 17.1 | Sn 46%, O 38% |
| 44 | 233.1 | 6.99 | A″ | Raman and infrared | 4.9 | O 82%; turns SO₄ groups |
| 45 | 238.9 | 7.16 | A′ | Raman and infrared | 9.0 | O 62%, Sn 26% |
| 46 | 242.7 | 7.27 | A′ | Raman and infrared | 12.7 | O 56%, Sn 39% |
| 47 | 247.8 | 7.43 | A′ | Raman and infrared | 12.3 | O 54%, Sn 40% |
| 48 | 249.4 | 7.48 | A″ | Raman and infrared | 6.6 | O 94% |
| 49 | 249.6 | 7.48 | A′ | Raman and infrared | 9.7 | O 55%, Co 33% |
| 50 | 251.3 | 7.53 | A′ | Raman and infrared | 11.0 | Sn 47%, O 46% |
| 51 | 253.9 | 7.61 | A″ | Raman and infrared | 9.3 | O 88% |
| 52 | 257.7 | 7.72 | A″ | Raman and infrared | 12.2 | O 72%, Sn 21% |
| 53 | 260.7 | 7.81 | A′ | Raman and infrared | 5.1 | O 93% |
| 54 | 262.6 | 7.87 | A″ | Raman and infrared | 5.6 | O 94% |
| 55 | 266.3 | 7.98 | A″ | Raman and infrared | 6.2 | O 90% |
| 56 | 266.4 | 7.99 | A′ | Raman and infrared | 12.7 | Sn 47%, O 44% |
| 57 | 268.1 | 8.04 | A′ | Raman and infrared | 10.6 | O 70%, Sn 19% |
| 58 | 272.5 | 8.17 | A′ | Raman and infrared | 14.2 | O 75% |
| 59 | 272.9 | 8.18 | A″ | Raman and infrared | 10.2 | O 71% |
| 60 | 275.4 | 8.26 | A′ | Raman and infrared | 11.8 | O 38%, S 32%, Sn 18% |
| 61 | 300.8 | 9.02 | A′ | Raman and infrared | 9.6 | O 57%, Sn 26%, S 16% |
| 62 | 303.0 | 9.08 | A′ | Raman and infrared | 6.8 | S 39%, O 26%, Co 19% |
| 63 | 313.7 | 9.40 | A″ | Raman and infrared | 3.8 | Sn 83%, O 15% |
| 64 | 317.6 | 9.52 | A′ | Raman and infrared | 14.6 | Sn 52%, O 33% |
| 65 | 318.7 | 9.56 | A′ | Raman and infrared | 10.8 | Sn 47%, O 41% |
| 66 | 330.4 | 9.91 | A′ | Raman and infrared | 10.5 | Sn 71%, O 22% |
| 67 | 333.1 | 9.99 | A″ | Raman and infrared | 7.2 | Sn 63%, O 29% |
| 68 | 341.3 | 10.23 | A′ | Raman and infrared | 18.9 | O 76%, Sn 19% |
| 69 | 355.9 | 10.67 | A′ | Raman and infrared | 9.6 | O 88% |
| 70 | 357.0 | 10.70 | A″ | Raman and infrared | 3.3 | O 88%; turns SO₃ groups |
| 71 | 367.4 | 11.01 | A′ | Raman and infrared | 12.7 | O 86% |
| 72 | 380.3 | 11.40 | A′ | Raman and infrared | 3.9 | S 48%, Co 27%, O 22% |
| 73 | 401.9 | 12.05 | A″ | Raman and infrared | 2.5 | S 62%, Co 22% |
| 74 | 421.1 | 12.62 | A″ | Raman and infrared | 3.8 | O 92%; stretches Sn–O |
| 75 | 451.4 | 13.53 | A″ | Raman and infrared | 9.5 | O 91%; stretches Sn–O |
| 76 | 459.7 | 13.78 | A″ | Raman and infrared | 8.7 | O 97%; stretches Sn–O |
| 77 | 464.6 | 13.93 | A′ | Raman and infrared | 4.7 | O 78%, S 21%; bends SO₃ groups |
| 78 | 465.1 | 13.94 | A″ | Raman and infrared | 9.8 | O 85%; stretches Sn–O |
| 79 | 480.8 | 14.41 | A″ | Raman and infrared | 3.8 | O 93%; bends SO₄ groups |
| 80 | 488.8 | 14.65 | A″ | Raman and infrared | 15.7 | O 93%; stretches Sn–O |
| 81 | 498.6 | 14.95 | A′ | Raman and infrared | 15.1 | O 88%; stretches Sn–O |
| 82 | 501.2 | 15.03 | A′ | Raman and infrared | 3.4 | O 98%; bends SO₄ groups |
| 83 | 506.7 | 15.19 | A″ | Raman and infrared | 5.3 | O 95%; stretches Sn–O |
| 84 | 516.6 | 15.49 | A″ | Raman and infrared | 15.6 | O 94%; stretches Sn–O |
| 85 | 520.0 | 15.59 | A′ | Raman and infrared | 3.6 | O 75%, S 25%; bends SO₂ groups |
| 86 | 522.3 | 15.66 | A′ | Raman and infrared | 7.0 | O 89%; stretches Sn–O |
| 87 | 529.4 | 15.87 | A″ | Raman and infrared | 11.9 | O 92%; stretches Sn–O |
| 88 | 530.7 | 15.91 | A′ | Raman and infrared | 7.3 | O 90%; stretches Sn–O |
| 89 | 548.4 | 16.44 | A″ | Raman and infrared | 7.3 | O 93%; stretches Sn–O |
| 90 | 555.9 | 16.67 | A′ | Raman and infrared | 5.8 | O 96%; stretches Sn–O |
| 91 | 559.3 | 16.77 | A″ | Raman and infrared | 11.4 | O 94%; stretches Sn–O |
| 92 | 560.8 | 16.81 | A′ | Raman and infrared | 5.8 | O 76%, S 22%; bends SO₃ groups |
| 93 | 564.6 | 16.93 | A″ | Raman and infrared | 6.5 | O 95%; stretches Sn–O |
| 94 | 580.9 | 17.41 | A′ | Raman and infrared | 9.8 | O 86%; stretches Sn–O |
| 95 | 582.8 | 17.47 | A′ | Raman and infrared | 4.1 | O 96%; bends SO₄ groups |
| 96 | 588.3 | 17.64 | A′ | Raman and infrared | 7.5 | O 77%, S 22%; bends SO₄ groups |
| 97 | 592.0 | 17.75 | A″ | Raman and infrared | 4.9 | O 93%; stretches Sn–O |
| 98 | 593.7 | 17.80 | A′ | Raman and infrared | 19.0 | O 86%; stretches Sn–O |
| 99 | 611.0 | 18.32 | A′ | Raman and infrared | 9.4 | O 96%; stretches Sn–O |
| 100 | 611.7 | 18.34 | A′ | Raman and infrared | 9.9 | O 89%; stretches Sn–O |
| 101 | 615.7 | 18.46 | A″ | Raman and infrared | 5.3 | O 77%, S 20%; bends SO₄ groups |
| 102 | 619.2 | 18.56 | A″ | Raman and infrared | 4.3 | O 95%; stretches Sn–O |
| 103 | 620.8 | 18.61 | A′ | Raman and infrared | 8.7 | O 97%; stretches Sn–O |
| 104 | 639.8 | 19.18 | A′ | Raman and infrared | 8.6 | O 96%; stretches Sn–O |
| 105 | 641.4 | 19.23 | A″ | Raman and infrared | 11.1 | O 99%; stretches Sn–O |
| 106 | 675.4 | 20.25 | A′ | Raman and infrared | 13.8 | O 89%; stretches Sn–O |
| 107 | 693.8 | 20.80 | A′ | Raman and infrared | 8.4 | O 91%; stretches Sn–O |
| 108 | 704.1 | 21.11 | A′ | Raman and infrared | 5.8 | O 68%, S 29% |
| 109 | 704.8 | 21.13 | A″ | Raman and infrared | 4.6 | O 95%; stretches Sn–O |
| 110 | 709.6 | 21.27 | A′ | Raman and infrared | 6.8 | O 97%; stretches Sn–O |
| 111 | 714.1 | 21.41 | A″ | Raman and infrared | 4.8 | O 97%; stretches Sn–O |
| 112 | 744.9 | 22.33 | A′ | Raman and infrared | 13.7 | O 87%; stretches Sn–O |
| 113 | 768.0 | 23.02 | A′ | Raman and infrared | 5.7 | O 96%; stretches Sn–O |
| 114 | 776.3 | 23.27 | A′ | Raman and infrared | 4.9 | O 98%; stretches Sn–O |
| 115 | 968.3 | 29.03 | A″ | Raman and infrared | 3.0 | O 59%, S 41%; stretches S–O out of phase |
| 116 | 985.6 | 29.55 | A′ | Raman and infrared | 3.2 | O 74%, S 26%; stretches S–O |
| 117 | 1036.2 | 31.06 | A′ | Raman and infrared | 3.3 | O 90%; stretches S–O |
| 118 | 1138.5 | 34.13 | A″ | Raman and infrared | 2.9 | O 57%, S 42%; stretches S–O out of phase |
| 119 | 1150.6 | 34.49 | A′ | Raman and infrared | 2.9 | O 77%, S 23%; stretches S–O symmetrically |
| 120 | 1317.9 | 39.51 | A″ | Raman and infrared | 2.9 | O 57%, S 43%; stretches S–O out of phase |
| 121 | 1325.2 | 39.73 | A′ | Raman and infrared | 2.2 | O 56%, S 44%; stretches S–O out of phase |
| 122 | 2408.3 | 72.20 | A′ | Raman and infrared | 3.4 | N 100%; stretches N–N |
| 123 | 2408.6 | 72.21 | A′ | Raman and infrared | 3.4 | N 100%; stretches N–N |

The eigenvectors of the lowest and highest modes follow, weighted by mass and of unit length, with one partner of any degenerate set:

| Atom | 33 cm⁻¹ (A″) | 36 cm⁻¹ (A′) | 43 cm⁻¹ (A″) | 2408 cm⁻¹ (A′) | 2409 cm⁻¹ (A′) |
| --- | --- | --- | --- | --- | --- |
| N1 | 0.000 -0.339 0.000 | 0.569 0.000 0.116 | 0.000 0.360 0.000 | 0.309 0.000 0.212 | -0.494 0.000 -0.339 |
| N2 | 0.000 -0.307 0.000 | 0.659 0.000 -0.015 | 0.000 -0.310 0.000 | -0.309 0.000 -0.213 | 0.494 0.000 0.340 |
| N3 | 0.031 -0.586 0.072 | 0.231 0.000 0.040 | 0.097 -0.027 -0.030 | 0.000 -0.599 0.000 | 0.000 -0.375 0.000 |
| N4 | -0.031 -0.586 -0.072 | 0.231 0.000 0.040 | -0.097 -0.027 0.030 | 0.000 0.599 0.000 | 0.000 0.375 0.000 |
| O1 | 0.000 0.030 0.000 | -0.030 0.000 -0.007 | 0.000 -0.062 0.000 | 0.000 0.000 0.000 | 0.000 0.000 0.000 |
| O2 | 0.000 0.031 0.002 | -0.030 0.000 0.000 | 0.002 -0.038 0.003 | 0.000 0.000 0.000 | 0.000 0.000 0.000 |
| O3 | 0.001 0.030 -0.001 | -0.027 0.000 -0.004 | 0.001 -0.019 -0.003 | 0.000 0.000 0.000 | 0.000 0.000 0.000 |
| O4 | 0.000 0.026 0.000 | -0.027 0.000 -0.005 | 0.000 0.022 0.000 | 0.000 0.000 0.000 | 0.000 0.000 0.000 |
| O5 | 0.000 0.013 0.008 | -0.019 -0.001 -0.005 | -0.001 0.064 -0.006 | 0.000 0.000 0.000 | 0.000 0.000 0.000 |
| O6 | 0.003 0.021 -0.003 | -0.025 -0.001 -0.002 | -0.005 0.044 0.005 | 0.000 0.000 0.000 | 0.000 0.000 0.000 |
| O7 | 0.014 -0.025 -0.022 | 0.006 -0.001 0.000 | -0.007 0.133 0.011 | 0.000 0.000 0.000 | 0.000 0.000 0.000 |
| O8 | 0.000 0.013 -0.008 | -0.019 0.001 -0.005 | 0.001 0.064 0.006 | 0.000 0.000 0.000 | 0.000 0.000 0.000 |
| O9 | -0.042 -0.061 -0.052 | 0.123 -0.001 0.012 | -0.114 -0.291 -0.123 | 0.000 0.000 0.000 | 0.000 0.000 0.000 |
| O10 | 0.002 0.025 0.003 | -0.016 0.001 -0.009 | 0.000 -0.099 0.019 | 0.000 0.000 0.000 | 0.000 0.000 0.000 |
| O11 | 0.000 0.031 -0.002 | -0.030 0.000 0.000 | -0.002 -0.038 -0.003 | 0.000 0.000 0.000 | 0.000 0.000 0.000 |
| O12 | 0.000 0.033 0.000 | -0.020 0.000 0.004 | 0.000 -0.067 0.000 | 0.000 0.000 0.000 | 0.000 0.000 0.000 |
| O13 | -0.001 0.030 0.001 | -0.027 0.000 -0.004 | -0.001 -0.019 0.003 | 0.000 0.000 0.000 | 0.000 0.000 0.000 |
| O14 | 0.000 0.027 0.000 | -0.026 0.000 -0.003 | 0.000 0.005 0.000 | 0.000 0.000 0.000 | 0.000 0.000 0.000 |
| O15 | 0.000 0.029 0.000 | -0.026 0.000 -0.001 | 0.000 0.005 0.000 | 0.000 0.000 0.000 | 0.000 0.000 0.000 |
| O16 | 0.000 0.022 0.000 | -0.026 0.000 -0.005 | 0.000 0.026 0.000 | 0.000 0.000 0.000 | 0.000 0.000 0.000 |
| O17 | 0.000 -0.078 0.000 | 0.018 0.000 0.019 | 0.000 0.159 0.000 | 0.000 0.000 -0.001 | 0.000 0.000 0.000 |
| O18 | -0.003 0.021 0.003 | -0.025 0.001 -0.002 | 0.005 0.044 -0.005 | 0.000 0.000 0.000 | 0.000 0.000 0.000 |
| O19 | -0.014 -0.025 0.022 | 0.006 0.001 0.000 | 0.007 0.133 -0.011 | 0.000 0.000 0.000 | 0.000 0.000 0.000 |
| O20 | 0.000 -0.004 0.000 | -0.005 0.000 0.012 | 0.000 0.115 0.000 | 0.000 0.000 0.000 | 0.000 0.000 0.000 |
| O21 | 0.042 -0.061 0.052 | 0.123 0.001 0.012 | 0.114 -0.291 0.122 | 0.000 0.000 0.000 | 0.000 0.000 0.000 |
| O22 | -0.002 0.025 -0.003 | -0.016 -0.001 -0.009 | 0.000 -0.099 -0.019 | 0.000 0.000 0.000 | 0.000 0.000 0.000 |
| O23 | 0.000 0.033 0.000 | -0.029 0.000 -0.004 | 0.000 -0.054 0.000 | 0.000 0.000 0.000 | 0.000 0.000 0.000 |
| O24 | 0.000 0.028 0.000 | -0.017 0.000 0.001 | 0.000 -0.080 0.000 | 0.000 0.000 0.000 | 0.000 0.000 0.000 |
| S1 | 0.000 -0.011 0.000 | -0.018 0.000 -0.006 | 0.000 0.158 0.000 | 0.000 0.000 0.000 | 0.000 0.000 0.000 |
| S2 | 0.000 -0.039 0.000 | 0.161 0.000 0.074 | 0.000 -0.285 0.000 | 0.000 0.000 0.000 | 0.000 0.000 0.000 |
| S3 | 0.000 -0.050 0.000 | 0.008 0.000 0.012 | 0.000 0.194 0.000 | -0.001 0.000 0.001 | 0.001 0.000 0.000 |
| S4 | 0.000 0.033 0.000 | -0.031 0.000 -0.009 | 0.000 -0.148 0.000 | 0.000 0.000 0.000 | 0.000 0.000 0.000 |
| Co1 | 0.027 0.000 -0.037 | -0.013 0.006 -0.021 | -0.012 0.213 0.030 | 0.000 0.000 0.000 | 0.000 0.000 0.000 |
| Co2 | -0.027 0.000 0.037 | -0.013 -0.006 -0.021 | 0.012 0.214 -0.029 | 0.000 0.000 0.000 | 0.000 0.000 0.000 |
| Sn1 | 0.000 0.084 0.000 | -0.076 0.000 -0.011 | 0.000 -0.085 0.000 | 0.000 0.000 0.000 | 0.000 0.000 0.000 |
| Sn2 | 0.002 0.072 -0.005 | -0.072 -0.001 -0.009 | -0.002 0.043 0.000 | 0.000 0.000 0.000 | 0.000 0.000 0.000 |
| Sn3 | 0.000 0.051 0.000 | -0.062 0.000 -0.005 | 0.000 0.152 0.000 | 0.000 0.000 0.000 | 0.000 0.000 0.000 |
| Sn4 | 0.000 0.086 0.009 | -0.072 0.002 -0.008 | 0.005 -0.187 0.028 | 0.000 0.000 0.000 | 0.000 0.000 0.000 |
| Sn5 | 0.000 0.088 0.000 | -0.077 0.000 -0.007 | 0.000 -0.074 0.000 | 0.000 0.000 0.000 | 0.000 0.000 0.000 |
| Sn6 | -0.002 0.072 0.005 | -0.072 0.001 -0.009 | 0.002 0.043 0.000 | 0.000 0.000 0.000 | 0.000 0.000 0.000 |
| Sn7 | 0.000 0.042 0.000 | -0.061 0.000 -0.012 | 0.000 0.165 0.000 | 0.000 0.000 0.000 | 0.000 0.000 0.000 |
| Sn8 | 0.000 0.086 -0.009 | -0.072 -0.002 -0.008 | -0.005 -0.187 -0.028 | 0.000 0.000 0.000 | 0.000 0.000 0.000 |

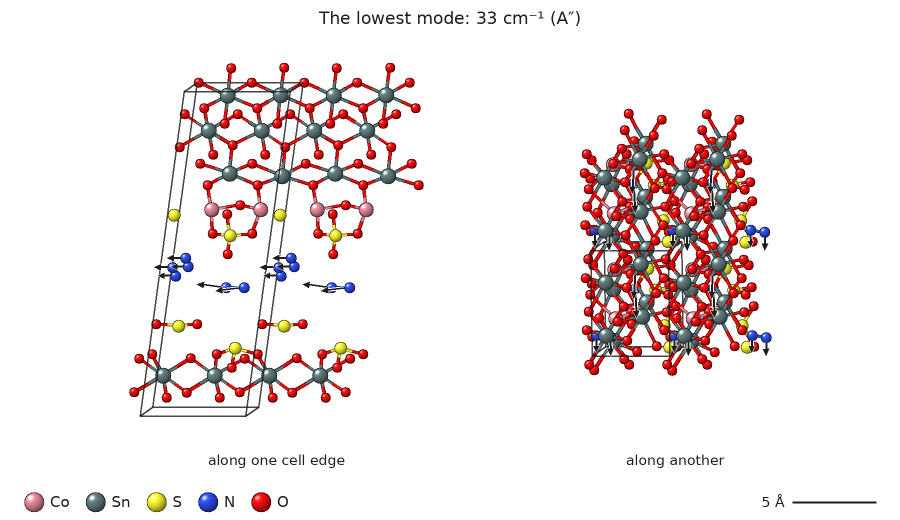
The lowest mode of polymorph S6 of CoSn4S2N2O12, at 33 cm⁻¹ (A″). Its kinetic energy and motion: N 91%; shifts N₂ groups. The arrows give the atoms' displacements, much enlarged and seen along two edges of the cell. Those under 15% of the largest are left out.

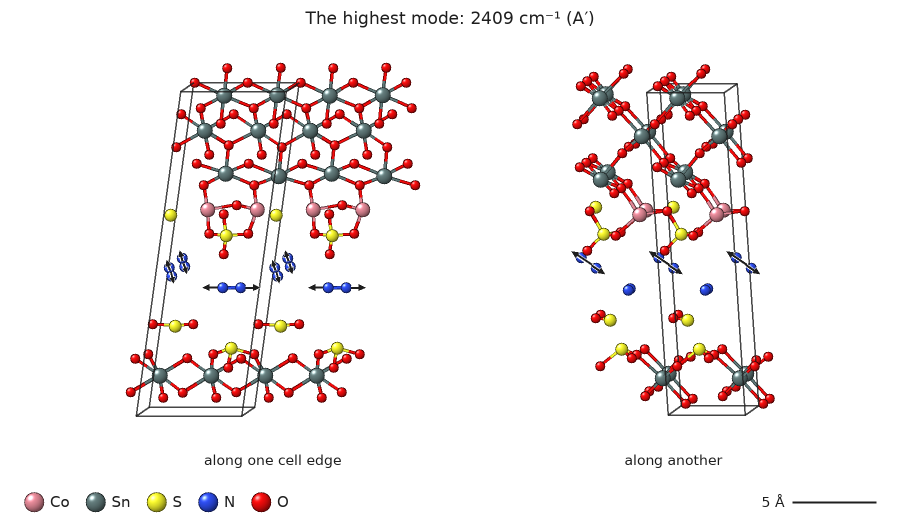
The highest mode of polymorph S6 of CoSn4S2N2O12, at 2409 cm⁻¹ (A′). Its kinetic energy and motion: N 100%; stretches N–N. The arrows give the atoms' displacements, much enlarged and seen along two edges of the cell. Those under 15% of the largest are left out.

### Convergence and error bars

To test the settings, a mode was frozen in, by 0.03 Å for the atom that moves most, in both senses. The table has its normal coordinate Q in Å √amu, and the returned forces projected on it, in eV/(Å √amu). The frequency is 521.47 times the root of (F₋ − F₊)/2Q.

| Mode | k-mesh | Cutoff (eV) | Q | F₊ | F₋ | cm⁻¹ |
| --- | --- | --- | --- | --- | --- | --- |
| 243 cm⁻¹ (A′) | 6×5×2 | 500 | 0.28407 | -0.061748 | 0.061351 | 242.73 |
| 243 cm⁻¹ (A′) | 9×7×3 | 500 | 0.28407 | -0.061748 | 0.061351 | 242.73 |
| 243 cm⁻¹ (A′) | 6×5×2 | 650 | 0.28407 | -0.061755 | 0.061300 | 242.69 |
| 2409 cm⁻¹ (A′) | 6×5×2 | 500 | 0.18730 | -4.555717 | 3.613010 | 2435.14 |
| 2409 cm⁻¹ (A′) | 9×7×3 | 500 | 0.18730 | -4.555707 | 3.613014 | 2435.14 |
| 2409 cm⁻¹ (A′) | 6×5×2 | 650 | 0.18730 | -4.537535 | 3.607317 | 2431.58 |

So the mode at 243 cm⁻¹ (A′) moves by 0.00 for the finer mesh, 0.04 for the higher cutoff, 0.08 for freezing the mode in place of single atoms and 0.06 for the noise in the force constants, which add in quadrature to ±0.2 cm⁻¹.

So the mode at 2409 cm⁻¹ (A′) moves by 0.00 for the finer mesh, 3.56 for the higher cutoff, 26.53 for freezing the mode in place of single atoms and 0.33 for the noise in the force constants, which add in quadrature to ±26.8 cm⁻¹.

A frozen mode moves its atoms further than the force constants' step does, so in a stiff bond the change from freezing it is largely that longer step's anharmonicity, and overstates the error.

The error bars are numerical, and rounded up. They leave out the functional's own error, which is usually the larger, and all effects of temperature.

### Against the learned potential

The search for structures calculated the same modes in its learned interatomic potential, which is neither PET-MAD nor PET-OMat, and returned the frequencies in the last column.

| Place | DFT (cm⁻¹) | Potential (cm⁻¹) |
| --- | --- | --- |
| 1 | 33 | 27 |
| 2 | 36 | 31 |
| 3 | 43 | 33 |
| 4 | 47 | 42 |
| 5 | 51 | 45 |
| 6 | 51 | 46 |
| 7 | 60 | 49 |
| 8 | 60 | 51 |
| 9 | 69 | 55 |
| 10 | 70 | 56 |
| 11 | 72 | 56 |
| 12 | 75 | 67 |
| 13 | 78 | 72 |
| 14 | 83 | 77 |
| 15 | 84 | 79 |
| 16 | 90 | 80 |
| 17 | 95 | 85 |
| 18 | 101 | 91 |
| 19 | 102 | 94 |
| 20 | 108 | 105 |
| 21 | 114 | 106 |
| 22 | 115 | 114 |
| 23 | 121 | 115 |
| 24 | 123 | 122 |
| 25 | 127 | 129 |
| 26 | 128 | 129 |
| 27 | 130 | 131 |
| 28 | 135 | 136 |
| 29 | 136 | 137 |
| 30 | 142 | 137 |
| 31 | 147 | 146 |
| 32 | 157 | 147 |
| 33 | 159 | 152 |
| 34 | 163 | 155 |
| 35 | 165 | 159 |
| 36 | 169 | 162 |
| 37 | 171 | 166 |
| 38 | 176 | 171 |
| 39 | 179 | 178 |
| 40 | 188 | 180 |
| 41 | 199 | 202 |
| 42 | 217 | 213 |
| 43 | 220 | 219 |
| 44 | 233 | 237 |
| 45 | 239 | 238 |
| 46 | 243 | 243 |
| 47 | 248 | 246 |
| 48 | 249 | 249 |
| 49 | 250 | 251 |
| 50 | 251 | 256 |
| 51 | 254 | 258 |
| 52 | 258 | 259 |
| 53 | 261 | 264 |
| 54 | 263 | 270 |
| 55 | 266 | 271 |
| 56 | 266 | 272 |
| 57 | 268 | 273 |
| 58 | 273 | 274 |
| 59 | 273 | 277 |
| 60 | 275 | 281 |
| 61 | 301 | 296 |
| 62 | 303 | 306 |
| 63 | 314 | 319 |
| 64 | 318 | 321 |
| 65 | 319 | 329 |
| 66 | 330 | 335 |
| 67 | 333 | 335 |
| 68 | 341 | 357 |
| 69 | 356 | 359 |
| 70 | 357 | 366 |
| 71 | 367 | 372 |
| 72 | 380 | 377 |
| 73 | 402 | 384 |
| 74 | 421 | 431 |
| 75 | 451 | 464 |
| 76 | 460 | 465 |
| 77 | 465 | 473 |
| 78 | 465 | 479 |
| 79 | 481 | 494 |
| 80 | 489 | 503 |
| 81 | 499 | 508 |
| 82 | 501 | 519 |
| 83 | 507 | 521 |
| 84 | 517 | 526 |
| 85 | 520 | 534 |
| 86 | 522 | 541 |
| 87 | 529 | 546 |
| 88 | 531 | 556 |
| 89 | 548 | 559 |
| 90 | 556 | 568 |
| 91 | 559 | 577 |
| 92 | 561 | 578 |
| 93 | 565 | 586 |
| 94 | 581 | 601 |
| 95 | 583 | 605 |
| 96 | 588 | 610 |
| 97 | 592 | 614 |
| 98 | 594 | 615 |
| 99 | 611 | 629 |
| 100 | 612 | 635 |
| 101 | 616 | 639 |
| 102 | 619 | 646 |
| 103 | 621 | 655 |
| 104 | 640 | 663 |
| 105 | 641 | 668 |
| 106 | 675 | 712 |
| 107 | 694 | 720 |
| 108 | 704 | 731 |
| 109 | 705 | 737 |
| 110 | 710 | 738 |
| 111 | 714 | 766 |
| 112 | 745 | 795 |
| 113 | 768 | 808 |
| 114 | 776 | 886 |
| 115 | 968 | 979 |
| 116 | 986 | 991 |
| 117 | 1036 | 1069 |
| 118 | 1138 | 1149 |
| 119 | 1151 | 1167 |
| 120 | 1318 | 1354 |
| 121 | 1325 | 1358 |
| 122 | 2408 | 2358 |
| 123 | 2409 | 2365 |

Paired in order of frequency, the learned potential's 123 optical modes differ from DFT's by 19 cm⁻¹ in root mean square, and by 109 at most. Above 100 cm⁻¹ the potential is 1.8% higher at the median. Its lowest is 27 cm⁻¹ and its highest 2365. Each method is on its own relaxed cell.

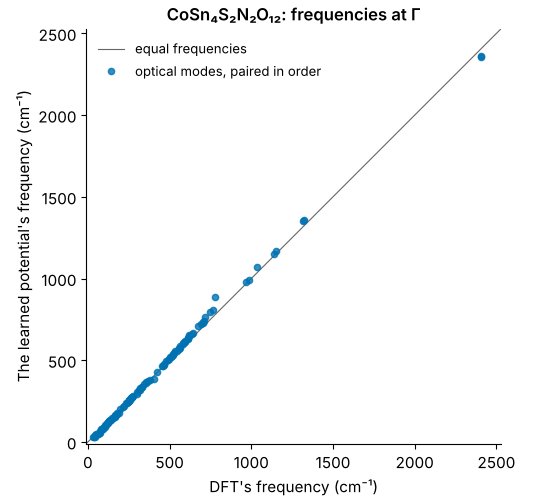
The optical frequencies at Γ of polymorph S6 of CoSn4S2N2O12, in the learned potential against DFT, paired in order of frequency and not by symmetry. An imaginary frequency is drawn as negative.


```
Our DFT code, r²SCAN+rVV10+U with spin, the search for a lower electronic state: 42 atoms (Cm at rest), 4×3×1 k-points, 500 eV, 27 s on one NVIDIA H100 GPU
Our DFT code, r²SCAN+rVV10+U with spin, a relaxation of the cell and the atoms: 42 atoms (Cm at rest), 6×5×2 k-points, 500 eV, 46 s on one NVIDIA H100 GPU
Our DFT code, r²SCAN+rVV10+U with spin, the forces and stress at rest: 42 atoms (Cm at rest), 6×5×2 k-points, 500 eV, 8 s on one NVIDIA H100 GPU
Our DFT code, r²SCAN+rVV10+U with spin, the forces of a displaced cell: 42 atoms (Cm at rest), 6×5×2 k-points, 500 eV, 8 s (median of 146 runs) on one NVIDIA H100 GPU
Our DFT code, r²SCAN+rVV10+U with spin, the forces of a frozen mode: 42 atoms (Cm at rest), 6×5×2 k-points, 500 eV, 8 s (median of 4 runs) on one NVIDIA H100 GPU
Our DFT code, r²SCAN+rVV10+U with spin, the forces of a frozen mode: 42 atoms (Cm at rest), 9×7×3 k-points, 500 eV, 18 s (median of 4 runs) on one NVIDIA H100 GPU
Our DFT code, r²SCAN+rVV10+U with spin, the forces of a frozen mode: 42 atoms (Cm at rest), 6×5×2 k-points, 650 eV, 10 s (median of 4 runs) on one NVIDIA H100 GPU
```

### Limits

Only Γ was calculated, so these modes say nothing of distortions that enlarge the cell. They are harmonic, at 0 K.

## Permittivity and Born charges: polymorph S6 of CoSn4S2N2O12

### The electrons' response

A steady field polarises the electrons while the nuclei stay where they are. Density-functional perturbation theory gives that response, local fields included, here in HSE06 in our DFT code, starting from a mesh of 5×3×1 k-points. The cell is the one that was relaxed for the vibrations, in r²SCAN+rVV10 with a Hubbard U of 4.58 eV on Co, and the axes are its Cartesian ones. The gap in this run is 2.06 eV. Our DFT code warns that this mesh is coarse for a field, which can put ε∞ off by several percent.

It printed the following, with the sites numbered from 0 in the order N1, N2, N3, N4, O1, O2, O3, O4, O5, O6, O7, O8, O9, O10, O11, O12, O13, O14, O15, O16, O17, O18, O19, O20, O21, O22, O23, O24, S1, S2, S3, S4, Co1, Co2, Sn1, Sn2, Sn3, Sn4, Sn5, Sn6, Sn7, Sn8.

```
  ε∞ (high-frequency dielectric tensor):
        3.259963    -0.000064    -0.017408
       -0.000064     3.539796    -0.001774
       -0.017388    -0.001774     2.820440
  Born effective charges Z* (e; rows j = field, columns β = displacement):
    site 0:
        -0.02176   -0.00000   -0.00014
         0.00010   -0.01324    0.00012
        -0.10733    0.00005   -0.13519
    site 1:
         0.03123    0.00000   -0.00715
        -0.00009    0.04075    0.00001
         0.06225    0.00002   -0.00662
    site 2:
         0.01366   -0.00407    0.00105
         0.00101   -0.00225   -0.01809
        -0.00403    0.02479   -0.01980
    site 3:
         0.01366    0.00407    0.00105
        -0.00099   -0.00220    0.01813
        -0.00403   -0.02478   -0.01980
    site 4:
        -2.01156   -0.00030    0.71988
        -0.00004   -2.34362   -0.00107
         0.65793   -0.00039   -1.53115
    site 5:
        -2.07347   -0.07142   -0.70523
        -0.04547   -2.29699   -0.02436
        -0.53506   -0.05461   -1.56079
    site 6:
        -2.05378    0.00020   -0.67866
        -0.02185   -2.29164   -0.01157
        -0.53603   -0.01015   -1.56111
    site 7:
        -2.06335   -0.00028    0.69279
         0.00012   -2.32993   -0.00149
         0.50821   -0.00031   -1.51675
    site 8:
        -2.00117    0.33951   -0.51051
         0.08549   -2.31064   -0.04290
        -0.31062   -0.07750   -1.32356
    site 9:
        -2.03239    0.20305   -0.67564
        -0.01846   -2.33823   -0.12803
        -0.53135   -0.15702   -1.52904
    site 10:
        -1.84575    0.67311    0.18737
         0.79204   -1.81063   -0.31030
         0.30570   -0.19044   -0.94366
    site 11:
        -2.00120   -0.33913   -0.51077
        -0.08582   -2.31036    0.04064
        -0.31051    0.07683   -1.32346
    site 12:
        -0.63284    0.02155   -0.07111
         0.54915   -1.41988    0.07165
        -0.24650    0.14160   -0.78079
    site 13:
        -1.83535    0.91402   -0.73313
         0.99344   -2.00635    0.73936
        -0.30727    0.12076   -0.87320
    site 14:
        -2.07346    0.07196   -0.70517
         0.04540   -2.29698    0.02218
        -0.53490    0.05409   -1.56060
    site 15:
        -1.26035   -0.00011    0.19069
        -0.00006   -2.27818   -0.00044
         0.36958   -0.00014   -1.83338
    site 16:
        -2.05377    0.00033   -0.67866
         0.02182   -2.29162    0.00905
        -0.53605    0.00955   -1.56121
    site 17:
        -2.05823   -0.00028    0.69097
        -0.00002   -2.33652   -0.00140
         0.51764   -0.00038   -1.56522
    site 18:
        -2.07345   -0.00029    0.70755
         0.00010   -2.27233   -0.00137
         0.53195   -0.00030   -1.55675
    site 19:
        -2.07395   -0.00030    0.74857
         0.00005   -2.26686   -0.00147
         0.53120   -0.00037   -1.54000
    site 20:
        -1.29206   -0.00007    0.22012
        -0.00025   -0.87714    0.00057
         0.39963    0.00022   -1.39917
    site 21:
        -2.03241   -0.20253   -0.67579
         0.01836   -2.33784    0.12493
        -0.53151    0.15629   -1.52856
    site 22:
        -1.84585   -0.67326    0.18685
        -0.79255   -1.81123    0.31013
         0.30509    0.18999   -0.94331
    site 23:
        -2.10281    0.00025   -0.60262
         0.00032   -1.76153    0.00006
        -0.52537    0.00008   -1.79176
    site 24:
        -0.63288   -0.02155   -0.07113
        -0.54872   -1.41964   -0.07162
        -0.24705   -0.14216   -0.78096
    site 25:
        -1.83548   -0.91345   -0.73390
        -0.99368   -2.00597   -0.74098
        -0.30820   -0.12164   -0.87403
    site 26:
        -2.13242   -0.00027    0.68905
        -0.00010   -2.10004   -0.00099
         0.49908   -0.00023   -1.45344
    site 27:
        -2.99032   -0.00063    1.71298
         0.00002   -1.70359   -0.00062
         0.80467    0.00001   -1.43891
    site 28:
        -1.40382   -0.00024    0.60449
        -0.00005   -1.27147   -0.00058
         0.39697   -0.00040   -0.71402
    site 29:
         1.16632    0.00006   -0.02538
        -0.00026    2.62644   -0.00014
         0.21967    0.00032    2.09678
    site 30:
         3.84087   -0.00033    0.82639
         0.00035    3.75974   -0.00044
        -0.09674    0.00005    3.23388
    site 31:
         3.61670    0.00027   -0.70915
         0.00023    3.27738    0.00134
        -0.33422    0.00048    1.77702
    site 32:
         2.61101    0.01779    0.23627
        -0.24042    1.92165    0.39554
         0.01695    0.30031    1.34890
    site 33:
         2.61102   -0.01802    0.23623
         0.24070    1.92242   -0.39501
         0.01725   -0.29977    1.34814
    site 34:
         4.06238    0.00018   -0.42396
         0.00019    4.62509    0.00244
        -0.21388    0.00063    3.07440
    site 35:
         4.12922   -0.04207    0.47944
        -0.01888    4.58469    0.01269
         0.22920    0.01847    3.08941
    site 36:
         3.56346    0.00018   -0.37075
         0.00024    4.70261    0.00246
        -0.06785    0.00087    2.80212
    site 37:
         4.27356    0.39291    0.44489
        -0.30164    4.67233   -0.24637
         0.10821   -0.02728    2.94261
    site 38:
         4.18535    0.00023   -0.54908
         0.00015    4.56046    0.00246
        -0.25229    0.00058    3.08690
    site 39:
         4.12922    0.04172    0.47948
         0.01865    4.58472   -0.00697
         0.22921   -0.01732    3.08940
    site 40:
         3.91267    0.00044   -1.06274
        -0.00007    4.55638    0.00274
        -0.27810    0.00056    2.83385
    site 41:
         4.27356   -0.39324    0.44460
         0.30152    4.67224    0.24971
         0.10848    0.02865    2.94286
  Z* charge neutrality: 3.442e-4 e pre-enforcement
```

The electronic permittivity ε∞, averaged over the crystal's symmetry, is:

```
 3.2600   0.0000  -0.0174
 0.0000   3.5398   0.0003
-0.0174   0.0003   2.8204
```

The principal values of the electronic permittivity ε∞ are 2.820, 3.261 and 3.540, with a mean of 3.207. Their square roots, 1.679, 1.806 and 1.881, are the refractive indices well below the gap and above the vibrations.

The log of the vibrations tells of the spins and the U.

With spin, this code has no perturbation theory for an electric field in r²SCAN, so that is in the hybrid HSE06, without a U, on the same structure and in the same spin order.

### Born charges

A Born charge Z*(αβ) is the dipole along α that appears for each Å that the atom moves along β, which is also the force along β in a field along α. The charges have to sum to zero over the cell. Our DFT code's raw ones missed that by 0.00034 e, which it took off itself. Averaged over the symmetry, they are as follows in e, for one atom of each site:

| Site | Atoms | xx | xy | xz | yx | yy | yz | zx | zy | zz | Mean | Principal values of the symmetric part |
| --- | --- | --- | --- | --- | --- | --- | --- | --- | --- | --- | --- | --- |
| N1 | 1 | -0.022 | 0.000 | 0.000 | 0.000 | -0.013 | 0.000 | -0.107 | 0.000 | -0.135 | -0.057 | -0.16 -0.01 0.00 |
| N2 | 1 | 0.031 | 0.000 | -0.007 | 0.000 | 0.041 | 0.000 | 0.062 | 0.000 | -0.007 | 0.022 | -0.02 0.04 0.05 |
| N3 | 2 | 0.014 | -0.004 | 0.001 | 0.001 | -0.002 | -0.018 | -0.004 | 0.025 | -0.020 | -0.003 | -0.02 0.00 0.01 |
| O1 | 1 | -2.012 | 0.000 | 0.720 | 0.000 | -2.344 | 0.000 | 0.658 | 0.000 | -1.531 | -1.962 | -2.50 -2.34 -1.04 |
| O2 | 2 | -2.073 | -0.071 | -0.705 | -0.045 | -2.297 | -0.024 | -0.535 | -0.055 | -1.561 | -1.977 | -2.51 -2.27 -1.15 |
| O3 | 2 | -2.054 | 0.000 | -0.679 | -0.022 | -2.292 | -0.011 | -0.536 | -0.010 | -1.561 | -1.969 | -2.46 -2.29 -1.15 |
| O4 | 1 | -2.063 | 0.000 | 0.693 | 0.000 | -2.330 | 0.000 | 0.508 | 0.000 | -1.517 | -1.970 | -2.45 -2.33 -1.13 |
| O5 | 2 | -2.001 | 0.340 | -0.511 | 0.086 | -2.310 | -0.042 | -0.311 | -0.078 | -1.324 | -1.878 | -2.44 -2.08 -1.11 |
| O6 | 2 | -2.032 | 0.203 | -0.676 | -0.018 | -2.338 | -0.127 | -0.531 | -0.157 | -1.529 | -1.966 | -2.43 -2.36 -1.10 |
| O7 | 2 | -1.846 | 0.673 | 0.187 | 0.792 | -1.811 | -0.311 | 0.306 | -0.191 | -0.944 | -1.533 | -2.63 -1.10 -0.87 |
| O9 | 2 | -0.633 | 0.022 | -0.071 | 0.549 | -1.420 | 0.071 | -0.247 | 0.142 | -0.781 | -0.944 | -1.54 -0.80 -0.49 |
| O10 | 2 | -1.835 | 0.914 | -0.733 | 0.994 | -2.007 | 0.740 | -0.307 | 0.121 | -0.873 | -1.572 | -3.08 -0.99 -0.65 |
| O12 | 1 | -1.260 | 0.000 | 0.191 | 0.000 | -2.278 | 0.000 | 0.370 | 0.000 | -1.833 | -1.791 | -2.28 -1.95 -1.15 |
| O14 | 1 | -2.058 | 0.000 | 0.691 | 0.000 | -2.337 | 0.000 | 0.518 | 0.000 | -1.565 | -1.987 | -2.46 -2.34 -1.16 |
| O15 | 1 | -2.073 | 0.000 | 0.708 | 0.000 | -2.272 | 0.000 | 0.532 | 0.000 | -1.557 | -1.968 | -2.49 -2.27 -1.14 |
| O16 | 1 | -2.074 | 0.000 | 0.749 | 0.000 | -2.267 | 0.000 | 0.531 | 0.000 | -1.540 | -1.960 | -2.50 -2.27 -1.11 |
| O17 | 1 | -1.292 | 0.000 | 0.220 | 0.000 | -0.877 | 0.000 | 0.400 | 0.000 | -1.399 | -1.189 | -1.66 -1.03 -0.88 |
| O20 | 1 | -2.103 | 0.000 | -0.603 | 0.000 | -1.762 | 0.000 | -0.525 | 0.000 | -1.792 | -1.885 | -2.53 -1.76 -1.36 |
| O23 | 1 | -2.132 | 0.000 | 0.689 | 0.000 | -2.100 | 0.000 | 0.499 | 0.000 | -1.453 | -1.895 | -2.48 -2.10 -1.11 |
| O24 | 1 | -2.990 | -0.001 | 1.713 | 0.000 | -1.704 | 0.000 | 0.805 | 0.000 | -1.439 | -2.044 | -3.69 -1.70 -0.74 |
| S1 | 1 | -1.404 | 0.000 | 0.604 | 0.000 | -1.271 | 0.000 | 0.397 | 0.000 | -0.714 | -1.130 | -1.67 -1.27 -0.45 |
| S2 | 1 | 1.166 | 0.000 | -0.025 | 0.000 | 2.626 | 0.000 | 0.220 | 0.000 | 2.097 | 1.963 | 1.16 2.11 2.63 |
| S3 | 1 | 3.841 | 0.000 | 0.826 | 0.000 | 3.760 | 0.000 | -0.097 | 0.000 | 3.234 | 3.611 | 3.06 3.76 4.01 |
| S4 | 1 | 3.617 | 0.000 | -0.709 | 0.000 | 3.277 | 0.001 | -0.334 | 0.001 | 1.777 | 2.890 | 1.64 3.28 3.75 |
| Co1 | 2 | 2.611 | 0.018 | 0.236 | -0.241 | 1.922 | 0.395 | 0.017 | 0.300 | 1.349 | 1.961 | 1.17 2.08 2.63 |
| Sn1 | 1 | 4.062 | 0.000 | -0.424 | 0.000 | 4.625 | 0.001 | -0.214 | 0.001 | 3.074 | 3.921 | 2.98 4.16 4.63 |
| Sn2 | 2 | 4.129 | -0.042 | 0.479 | -0.019 | 4.585 | 0.010 | 0.229 | 0.018 | 3.089 | 3.934 | 2.98 4.24 4.59 |
| Sn3 | 1 | 3.563 | 0.000 | -0.371 | 0.000 | 4.703 | 0.001 | -0.068 | 0.001 | 2.802 | 3.689 | 2.74 3.62 4.70 |
| Sn4 | 2 | 4.274 | 0.393 | 0.445 | -0.302 | 4.672 | -0.247 | 0.108 | -0.027 | 2.943 | 3.963 | 2.88 4.33 4.68 |
| Sn5 | 1 | 4.185 | 0.000 | -0.549 | 0.000 | 4.560 | 0.001 | -0.252 | 0.001 | 3.087 | 3.944 | 2.96 4.32 4.56 |
| Sn7 | 1 | 3.913 | 0.000 | -1.063 | 0.000 | 4.556 | 0.001 | -0.278 | 0.001 | 2.834 | 3.768 | 2.51 4.23 4.56 |

The mean Born charges are -0.01 on N (nominally -3), -1.76 on O (nominally -2), +1.83 on S (nominally +6), +1.96 on Co (nominally +2) and +3.89 on Sn (nominally +4). A Born charge differs from the ion's own charge because electrons shift along the bonds as their lengths change. The nominal charges are only those assumed for the formula, and needn't be the ions' own.

### The lattice's part

In a slow field the ions move too, along the modes that were calculated for the vibrations at Γ. A mode with the mass-weighted eigenvector e has the dipole p(α) = Σ Z*(αβ) e(β)/√m, summed over the atoms, and adds 4π(e²/4πε₀) p(α) p(β)/(V ω²) to the permittivity, where e²/4πε₀ = 14.400 eV Å.

For the mode that adds most, at 243 cm⁻¹ (A′), |p|² is 0.88880 e²/amu, ω² is 0.21653 eV/Å²/amu and V is 590.01 Å³. So it adds 4π × 14.400 × 0.88880/(590.01 × 0.21653) = 1.259 to the trace, or 0.420 to the mean. All the real modes that carry a dipole follow.

| cm⁻¹ | Symmetry | Dipole p (e/√amu) | Δε xx | yy | zz | yz | xz | xy | Mean |
| --- | --- | --- | --- | --- | --- | --- | --- | --- | --- |
| 33.2 | A″ | 0.0000 0.0310 0.0000 | 0.000 | 0.073 | 0.000 | 0.000 | 0.000 | 0.000 | 0.024 |
| 36.4 | A′ | -0.0158 0.0000 -0.0064 | 0.016 | 0.000 | 0.003 | 0.000 | 0.006 | 0.000 | 0.006 |
| 43.3 | A″ | 0.0000 0.0314 0.0000 | 0.000 | 0.044 | 0.000 | 0.000 | 0.000 | 0.000 | 0.015 |
| 46.6 | A′ | -0.0012 0.0000 -0.0905 | 0.000 | 0.000 | 0.315 | 0.000 | 0.004 | 0.000 | 0.105 |
| 51.1 | A″ | 0.0000 0.0218 0.0000 | 0.000 | 0.015 | 0.000 | 0.000 | 0.000 | 0.000 | 0.005 |
| 51.3 | A′ | -0.0467 0.0000 0.0727 | 0.069 | 0.000 | 0.167 | 0.000 | -0.108 | 0.000 | 0.079 |
| 59.6 | A″ | 0.0000 0.0236 0.0000 | 0.000 | 0.013 | 0.000 | 0.000 | 0.000 | 0.000 | 0.004 |
| 60.1 | A′ | -0.0295 0.0000 0.0494 | 0.020 | 0.000 | 0.056 | 0.000 | -0.034 | 0.000 | 0.025 |
| 69.1 | A″ | 0.0000 0.0724 0.0000 | 0.000 | 0.092 | 0.000 | 0.000 | 0.000 | 0.000 | 0.031 |
| 69.8 | A′ | 0.0211 0.0000 -0.0032 | 0.008 | 0.000 | 0.000 | 0.000 | -0.001 | 0.000 | 0.003 |
| 71.6 | A″ | 0.0000 0.0737 0.0000 | 0.000 | 0.088 | 0.000 | 0.000 | 0.000 | 0.000 | 0.029 |
| 75.3 | A′ | 0.0151 0.0000 0.0558 | 0.003 | 0.000 | 0.046 | 0.000 | 0.012 | 0.000 | 0.016 |
| 78.1 | A″ | 0.0000 0.0075 0.0000 | 0.000 | 0.001 | 0.000 | 0.000 | 0.000 | 0.000 | 0.000 |
| 82.6 | A′ | 0.0038 0.0000 0.0000 | 0.000 | 0.000 | 0.000 | 0.000 | 0.000 | 0.000 | 0.000 |
| 84.3 | A″ | 0.0000 0.0584 0.0000 | 0.000 | 0.040 | 0.000 | 0.000 | 0.000 | 0.000 | 0.013 |
| 90.5 | A″ | 0.0000 0.0337 0.0000 | 0.000 | 0.012 | 0.000 | 0.000 | 0.000 | 0.000 | 0.004 |
| 95.0 | A′ | 0.0013 0.0000 -0.0888 | 0.000 | 0.000 | 0.073 | 0.000 | -0.001 | 0.000 | 0.024 |
| 100.8 | A′ | 0.0105 -0.0001 0.1457 | 0.001 | 0.000 | 0.174 | 0.000 | 0.012 | 0.000 | 0.058 |
| 102.3 | A″ | 0.0000 0.0070 0.0000 | 0.000 | 0.000 | 0.000 | 0.000 | 0.000 | 0.000 | 0.000 |
| 107.9 | A′ | -0.0558 0.0000 0.0848 | 0.022 | 0.000 | 0.051 | 0.000 | -0.034 | 0.000 | 0.025 |
| 113.9 | A″ | 0.0000 -0.0770 0.0000 | 0.000 | 0.038 | 0.000 | 0.000 | 0.000 | 0.000 | 0.013 |
| 114.6 | A″ | 0.0000 0.0152 0.0000 | 0.000 | 0.001 | 0.000 | 0.000 | 0.000 | 0.000 | 0.000 |
| 120.9 | A′ | 0.0359 0.0000 -0.0567 | 0.007 | 0.000 | 0.018 | 0.000 | -0.012 | 0.000 | 0.009 |
| 123.5 | A′ | 0.0450 0.0000 0.0975 | 0.011 | 0.000 | 0.052 | 0.000 | 0.024 | 0.000 | 0.021 |
| 127.3 | A″ | 0.0000 -0.0129 0.0000 | 0.000 | 0.001 | 0.000 | 0.000 | 0.000 | 0.000 | 0.000 |
| 127.8 | A′ | 0.0169 0.0000 0.0932 | 0.001 | 0.000 | 0.044 | 0.000 | 0.008 | 0.000 | 0.015 |
| 130.1 | A′ | -0.0530 0.0000 0.0663 | 0.014 | 0.000 | 0.022 | 0.000 | -0.017 | 0.000 | 0.012 |
| 134.9 | A″ | 0.0000 0.0900 0.0000 | 0.000 | 0.037 | 0.000 | 0.000 | 0.000 | 0.000 | 0.012 |
| 135.6 | A′ | -0.0112 0.0000 -0.0243 | 0.001 | 0.000 | 0.003 | 0.000 | 0.001 | 0.000 | 0.001 |
| 142.3 | A″ | 0.0000 0.0635 0.0000 | 0.000 | 0.017 | 0.000 | 0.000 | 0.000 | 0.000 | 0.006 |
| 146.8 | A′ | 0.1033 0.0000 -0.0212 | 0.041 | 0.000 | 0.002 | 0.000 | -0.008 | 0.000 | 0.014 |
| 156.9 | A″ | 0.0000 0.0814 0.0000 | 0.000 | 0.022 | 0.000 | 0.000 | 0.000 | 0.000 | 0.007 |
| 158.7 | A″ | 0.0000 -0.2430 -0.0001 | 0.000 | 0.195 | 0.000 | 0.000 | 0.000 | 0.000 | 0.065 |
| 163.5 | A′ | -0.0858 0.0000 -0.0603 | 0.023 | 0.000 | 0.011 | 0.000 | 0.016 | 0.000 | 0.011 |
| 164.7 | A″ | 0.0000 -0.0352 0.0000 | 0.000 | 0.004 | 0.000 | 0.000 | 0.000 | 0.000 | 0.001 |
| 169.0 | A″ | 0.0000 -0.1458 -0.0001 | 0.000 | 0.062 | 0.000 | 0.000 | 0.000 | 0.000 | 0.021 |
| 170.8 | A′ | 0.0564 0.0000 0.0307 | 0.009 | 0.000 | 0.003 | 0.000 | 0.005 | 0.000 | 0.004 |
| 176.4 | A′ | 0.1341 0.0000 -0.0951 | 0.048 | 0.000 | 0.024 | 0.000 | -0.034 | 0.000 | 0.024 |
| 179.0 | A″ | 0.0000 -0.1164 0.0000 | 0.000 | 0.035 | 0.000 | 0.000 | 0.000 | 0.000 | 0.012 |
| 187.7 | A′ | -0.1543 -0.0002 0.5372 | 0.056 | 0.000 | 0.683 | 0.000 | -0.196 | 0.000 | 0.246 |
| 198.8 | A′ | -0.2853 0.0000 -0.0738 | 0.172 | 0.000 | 0.011 | 0.000 | 0.044 | 0.000 | 0.061 |
| 217.0 | A′ | 0.4801 -0.0001 0.2219 | 0.408 | 0.000 | 0.087 | 0.000 | 0.189 | 0.000 | 0.165 |
| 219.9 | A′ | -0.1354 0.0000 0.0729 | 0.032 | 0.000 | 0.009 | 0.000 | -0.017 | 0.000 | 0.014 |
| 233.1 | A″ | 0.0000 -0.0970 0.0000 | 0.000 | 0.014 | 0.000 | 0.000 | 0.000 | 0.000 | 0.005 |
| 238.9 | A′ | 0.4564 0.0000 -0.0182 | 0.304 | 0.000 | 0.000 | 0.000 | -0.012 | 0.000 | 0.102 |
| 242.7 | A′ | 0.9421 0.0000 0.0347 | 1.257 | 0.000 | 0.002 | 0.000 | 0.046 | 0.000 | 0.420 |
| 247.8 | A′ | 0.2470 0.0000 -0.0481 | 0.083 | 0.000 | 0.003 | 0.000 | -0.016 | 0.000 | 0.029 |
| 249.4 | A″ | 0.0000 -0.0544 0.0000 | 0.000 | 0.004 | 0.000 | 0.000 | 0.000 | 0.000 | 0.001 |
| 249.6 | A′ | -0.1882 0.0000 -0.0301 | 0.047 | 0.000 | 0.001 | 0.000 | 0.008 | 0.000 | 0.016 |
| 251.3 | A′ | 0.8077 0.0000 -0.1285 | 0.862 | 0.000 | 0.022 | 0.000 | -0.137 | 0.000 | 0.294 |
| 253.9 | A″ | 0.0000 0.2179 0.0001 | 0.000 | 0.061 | 0.000 | 0.000 | 0.000 | 0.000 | 0.020 |
| 257.7 | A″ | 0.0000 -0.0586 0.0000 | 0.000 | 0.004 | 0.000 | 0.000 | 0.000 | 0.000 | 0.001 |
| 260.7 | A′ | -0.0183 0.0000 0.0316 | 0.000 | 0.000 | 0.001 | 0.000 | -0.001 | 0.000 | 0.001 |
| 262.6 | A″ | 0.0000 -0.1520 -0.0001 | 0.000 | 0.028 | 0.000 | 0.000 | 0.000 | 0.000 | 0.009 |
| 266.3 | A″ | 0.0000 -0.0317 0.0000 | 0.000 | 0.001 | 0.000 | 0.000 | 0.000 | 0.000 | 0.000 |
| 266.4 | A′ | -0.5061 0.0000 0.0474 | 0.301 | 0.000 | 0.003 | 0.000 | -0.028 | 0.000 | 0.101 |
| 268.1 | A′ | -0.3238 0.0000 0.0208 | 0.122 | 0.000 | 0.001 | 0.000 | -0.008 | 0.000 | 0.041 |
| 272.5 | A′ | 0.0893 0.0000 -0.0315 | 0.009 | 0.000 | 0.001 | 0.000 | -0.003 | 0.000 | 0.003 |
| 272.9 | A″ | 0.0000 0.1336 0.0001 | 0.000 | 0.020 | 0.000 | 0.000 | 0.000 | 0.000 | 0.007 |
| 275.4 | A′ | 0.2509 0.0000 -0.0547 | 0.069 | 0.000 | 0.003 | 0.000 | -0.015 | 0.000 | 0.024 |
| 300.8 | A′ | 0.0551 0.0001 -0.1375 | 0.003 | 0.000 | 0.017 | 0.000 | -0.007 | 0.000 | 0.007 |
| 303.0 | A′ | 0.0346 0.0000 -0.0044 | 0.001 | 0.000 | 0.000 | 0.000 | 0.000 | 0.000 | 0.000 |
| 313.7 | A″ | 0.0000 -0.0588 0.0000 | 0.000 | 0.003 | 0.000 | 0.000 | 0.000 | 0.000 | 0.001 |
| 317.6 | A′ | 0.1223 0.0002 -0.4388 | 0.012 | 0.000 | 0.159 | 0.000 | -0.044 | 0.000 | 0.057 |
| 318.7 | A′ | 0.4269 0.0001 -0.2320 | 0.150 | 0.000 | 0.044 | 0.000 | -0.081 | 0.000 | 0.065 |
| 330.4 | A′ | 0.3386 -0.0001 0.1486 | 0.088 | 0.000 | 0.017 | 0.000 | 0.038 | 0.000 | 0.035 |
| 333.1 | A″ | 0.0000 -0.1220 0.0000 | 0.000 | 0.011 | 0.000 | 0.000 | 0.000 | 0.000 | 0.004 |
| 341.3 | A′ | -0.2017 0.0002 -0.4269 | 0.029 | 0.000 | 0.130 | 0.000 | 0.062 | 0.000 | 0.053 |
| 355.9 | A′ | -0.1794 0.0000 0.0613 | 0.021 | 0.000 | 0.002 | 0.000 | -0.007 | 0.000 | 0.008 |
| 357.0 | A″ | 0.0000 -0.0216 0.0000 | 0.000 | 0.000 | 0.000 | 0.000 | 0.000 | 0.000 | 0.000 |
| 367.4 | A′ | -0.3404 0.0000 -0.0207 | 0.072 | 0.000 | 0.000 | 0.000 | 0.004 | 0.000 | 0.024 |
| 380.3 | A′ | -0.2241 0.0000 0.0089 | 0.029 | 0.000 | 0.000 | 0.000 | -0.001 | 0.000 | 0.010 |
| 401.9 | A″ | 0.0000 0.6124 0.0002 | 0.000 | 0.194 | 0.000 | 0.000 | 0.000 | 0.000 | 0.065 |
| 421.1 | A″ | 0.0000 -0.9099 -0.0004 | 0.000 | 0.389 | 0.000 | 0.000 | 0.000 | 0.000 | 0.130 |
| 451.4 | A″ | 0.0000 0.9798 0.0004 | 0.000 | 0.393 | 0.000 | 0.000 | 0.000 | 0.000 | 0.131 |
| 459.7 | A″ | 0.0000 0.1545 0.0001 | 0.000 | 0.009 | 0.000 | 0.000 | 0.000 | 0.000 | 0.003 |
| 464.6 | A′ | -0.0469 0.0000 0.1052 | 0.001 | 0.000 | 0.004 | 0.000 | -0.002 | 0.000 | 0.002 |
| 465.1 | A″ | -0.0001 -1.6557 -0.0007 | 0.000 | 1.057 | 0.000 | 0.000 | 0.000 | 0.000 | 0.352 |
| 480.8 | A″ | 0.0000 0.2093 0.0001 | 0.000 | 0.016 | 0.000 | 0.000 | 0.000 | 0.000 | 0.005 |
| 488.8 | A″ | 0.0000 -0.8724 -0.0003 | 0.000 | 0.266 | 0.000 | 0.000 | 0.000 | 0.000 | 0.089 |
| 498.6 | A′ | -0.2636 0.0000 0.0716 | 0.023 | 0.000 | 0.002 | 0.000 | -0.006 | 0.000 | 0.008 |
| 501.2 | A′ | -0.0281 0.0000 -0.0279 | 0.000 | 0.000 | 0.000 | 0.000 | 0.000 | 0.000 | 0.000 |
| 506.7 | A″ | 0.0000 0.4540 0.0002 | 0.000 | 0.067 | 0.000 | 0.000 | 0.000 | 0.000 | 0.022 |
| 516.6 | A″ | 0.0000 0.1337 0.0001 | 0.000 | 0.006 | 0.000 | 0.000 | 0.000 | 0.000 | 0.002 |
| 520.0 | A′ | -0.0690 0.0001 -0.1806 | 0.001 | 0.000 | 0.010 | 0.000 | 0.004 | 0.000 | 0.004 |
| 522.3 | A′ | -0.4205 0.0001 -0.1928 | 0.054 | 0.000 | 0.011 | 0.000 | 0.025 | 0.000 | 0.022 |
| 529.4 | A″ | 0.0000 -0.1811 -0.0001 | 0.000 | 0.010 | 0.000 | 0.000 | 0.000 | 0.000 | 0.003 |
| 530.7 | A′ | -0.2225 -0.0001 0.3489 | 0.015 | 0.000 | 0.036 | 0.000 | -0.023 | 0.000 | 0.017 |
| 548.4 | A″ | 0.0000 0.4681 0.0002 | 0.000 | 0.061 | 0.000 | 0.000 | 0.000 | 0.000 | 0.020 |
| 555.9 | A′ | -0.1483 0.0000 -0.0606 | 0.006 | 0.000 | 0.001 | 0.000 | 0.002 | 0.000 | 0.002 |
| 559.3 | A″ | 0.0000 -0.1454 -0.0001 | 0.000 | 0.006 | 0.000 | 0.000 | 0.000 | 0.000 | 0.002 |
| 560.8 | A′ | -0.6771 -0.0001 0.2418 | 0.122 | 0.000 | 0.016 | 0.000 | -0.043 | 0.000 | 0.046 |
| 564.6 | A″ | 0.0000 0.0006 0.0000 | 0.000 | 0.000 | 0.000 | 0.000 | 0.000 | 0.000 | 0.000 |
| 580.9 | A′ | -0.3888 -0.0003 0.7004 | 0.037 | 0.000 | 0.121 | 0.000 | -0.067 | 0.000 | 0.053 |
| 582.8 | A′ | -0.0235 0.0001 -0.1910 | 0.000 | 0.000 | 0.009 | 0.000 | 0.001 | 0.000 | 0.003 |
| 588.3 | A′ | 0.0840 -0.0001 0.2369 | 0.002 | 0.000 | 0.014 | 0.000 | 0.005 | 0.000 | 0.005 |
| 592.0 | A″ | 0.0000 0.4222 0.0002 | 0.000 | 0.042 | 0.000 | 0.000 | 0.000 | 0.000 | 0.014 |
| 593.7 | A′ | 1.2053 0.0000 -0.2104 | 0.344 | 0.000 | 0.010 | 0.000 | -0.060 | 0.000 | 0.118 |
| 611.0 | A′ | 0.8303 0.0000 -0.0623 | 0.154 | 0.000 | 0.001 | 0.000 | -0.012 | 0.000 | 0.052 |
| 611.7 | A′ | -0.4861 0.0003 -0.7103 | 0.053 | 0.000 | 0.112 | 0.000 | 0.077 | 0.000 | 0.055 |
| 615.7 | A″ | 0.0000 0.2916 0.0001 | 0.000 | 0.019 | 0.000 | 0.000 | 0.000 | 0.000 | 0.006 |
| 619.2 | A″ | 0.0000 0.5058 0.0002 | 0.000 | 0.056 | 0.000 | 0.000 | 0.000 | 0.000 | 0.019 |
| 620.8 | A′ | 0.0852 0.0001 -0.2562 | 0.002 | 0.000 | 0.014 | 0.000 | -0.005 | 0.000 | 0.005 |
| 639.8 | A′ | -0.7622 0.0000 0.0848 | 0.118 | 0.000 | 0.001 | 0.000 | -0.013 | 0.000 | 0.040 |
| 641.4 | A″ | 0.0000 -0.2180 -0.0001 | 0.000 | 0.010 | 0.000 | 0.000 | 0.000 | 0.000 | 0.003 |
| 675.4 | A′ | 0.6711 -0.0004 1.0299 | 0.082 | 0.000 | 0.194 | 0.000 | 0.126 | 0.000 | 0.092 |
| 693.8 | A′ | -0.0617 -0.0001 0.1883 | 0.001 | 0.000 | 0.006 | 0.000 | -0.002 | 0.000 | 0.002 |
| 704.1 | A′ | -0.1398 0.0003 -0.6262 | 0.003 | 0.000 | 0.066 | 0.000 | 0.015 | 0.000 | 0.023 |
| 704.8 | A″ | 0.0000 0.1763 0.0001 | 0.000 | 0.005 | 0.000 | 0.000 | 0.000 | 0.000 | 0.002 |
| 709.6 | A′ | -0.0152 0.0000 -0.0435 | 0.000 | 0.000 | 0.000 | 0.000 | 0.000 | 0.000 | 0.000 |
| 714.1 | A″ | 0.0000 -0.0075 0.0000 | 0.000 | 0.000 | 0.000 | 0.000 | 0.000 | 0.000 | 0.000 |
| 744.9 | A′ | -0.3744 -0.0002 0.4962 | 0.021 | 0.000 | 0.037 | 0.000 | -0.028 | 0.000 | 0.019 |
| 768.0 | A′ | 0.0681 0.0000 -0.1126 | 0.001 | 0.000 | 0.002 | 0.000 | -0.001 | 0.000 | 0.001 |
| 776.3 | A′ | -0.1363 0.0000 -0.0148 | 0.003 | 0.000 | 0.000 | 0.000 | 0.000 | 0.000 | 0.001 |
| 968.3 | A″ | 0.0000 0.9971 0.0004 | 0.000 | 0.088 | 0.000 | 0.000 | 0.000 | 0.000 | 0.029 |
| 985.6 | A′ | 0.5599 -0.0001 0.3231 | 0.027 | 0.000 | 0.009 | 0.000 | 0.016 | 0.000 | 0.012 |
| 1036.2 | A′ | -0.5828 0.0000 -0.0510 | 0.026 | 0.000 | 0.000 | 0.000 | 0.002 | 0.000 | 0.009 |
| 1138.5 | A″ | 0.0000 -0.9659 -0.0004 | 0.000 | 0.060 | 0.000 | 0.000 | 0.000 | 0.000 | 0.020 |
| 1150.6 | A′ | -0.2230 0.0001 -0.1687 | 0.003 | 0.000 | 0.002 | 0.000 | 0.002 | 0.000 | 0.002 |
| 1317.9 | A″ | 0.0000 0.6671 0.0003 | 0.000 | 0.021 | 0.000 | 0.000 | 0.000 | 0.000 | 0.007 |
| 1325.2 | A′ | -0.6270 -0.0002 0.4867 | 0.019 | 0.000 | 0.011 | 0.000 | -0.014 | 0.000 | 0.010 |
| 2408.3 | A′ | -0.0034 0.0000 -0.0275 | 0.000 | 0.000 | 0.000 | 0.000 | 0.000 | 0.000 | 0.000 |
| 2408.6 | A′ | 0.0078 0.0000 0.0281 | 0.000 | 0.000 | 0.000 | 0.000 | 0.000 | 0.000 | 0.000 |

With ε∞, the static permittivity is:

```
 8.800   0.000  -0.361
 0.000   7.252   0.001
-0.361   0.001   5.775
```

Its principal values are 5.73, 7.25 and 8.84, with a mean of 7.28, of which the lattice gives 56%. It is the value at fixed cell shape, harmonic and at 0 K.

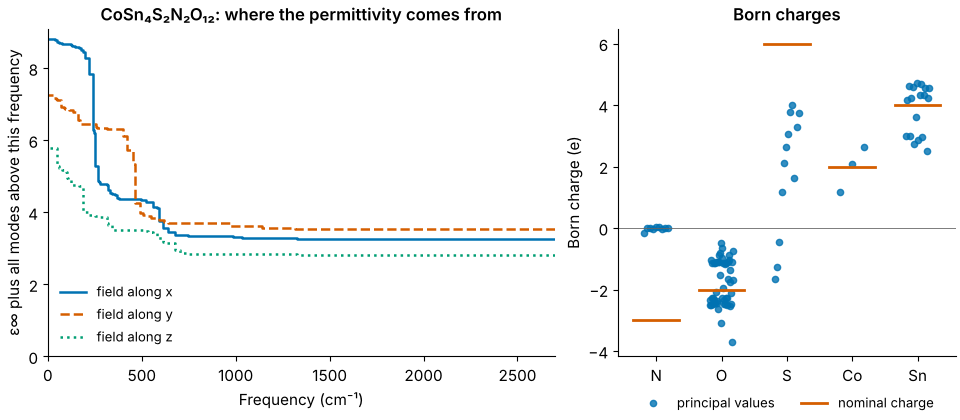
Left: the diagonal entries of the permittivity of polymorph S6 of CoSn4S2N2O12, as ε∞ plus what each real polar mode adds, summed from the highest mode down, so that they reach the static values at zero frequency. Right: the three principal values of the Born charge of each site, by element.

### Longitudinal modes

A long longitudinal wave of polarisation carries its own field, which stiffens it. For a wave along the unit vector q, the dynamical matrix gains 4π(e²/4πε₀) (q·p)(q·p)′/(V q·ε∞·q) between any two polar modes. The table has the polar modes' frequencies in cm⁻¹, in order, without that field and for waves along each axis. A row needn't be one mode throughout, since the field mixes them.

| No field | q along x | q along y | q along z |
| --- | --- | --- | --- |
| 33.2 | 33.2 | 33.4 | 33.2 |
| 36.4 | 36.5 | 36.4 | 36.4 |
| 43.3 | 43.3 | 43.4 | 43.3 |
| 46.6 | 46.6 | 46.6 | 47.7 |
| 51.1 | 51.1 | 51.1 | 51.1 |
| 51.3 | 51.5 | 51.3 | 52.3 |
| 59.6 | 59.6 | 59.7 | 59.6 |
| 60.1 | 60.2 | 60.1 | 60.4 |
| 69.1 | 69.1 | 69.5 | 69.1 |
| 69.8 | 69.8 | 69.8 | 69.8 |
| 71.6 | 71.6 | 72.1 | 71.6 |
| 75.3 | 75.3 | 75.3 | 75.6 |
| 78.1 | 78.1 | 78.1 | 78.1 |
| 82.6 | 82.6 | 82.6 | 82.6 |
| 84.3 | 84.3 | 84.5 | 84.3 |
| 90.5 | 90.5 | 90.5 | 90.5 |
| 95.0 | 95.0 | 95.0 | 95.5 |
| 100.8 | 100.8 | 100.8 | 102.3 |
| 102.3 | 102.3 | 102.3 | 102.4 |
| 107.9 | 108.0 | 107.9 | 108.6 |
| 113.9 | 113.9 | 114.2 | 113.9 |
| 114.6 | 114.6 | 114.6 | 114.6 |
| 120.9 | 120.9 | 120.9 | 121.0 |
| 123.5 | 123.6 | 123.5 | 124.1 |
| 127.3 | 127.3 | 127.3 | 127.3 |
| 127.8 | 127.8 | 127.8 | 128.4 |
| 130.1 | 130.2 | 130.1 | 130.5 |
| 134.9 | 134.9 | 135.3 | 134.9 |
| 135.6 | 135.6 | 135.6 | 135.6 |
| 142.3 | 142.3 | 142.5 | 142.3 |
| 146.8 | 147.1 | 146.8 | 146.9 |
| 156.9 | 156.9 | 157.0 | 156.9 |
| 158.7 | 158.7 | 160.9 | 158.7 |
| 163.5 | 163.6 | 163.5 | 163.6 |
| 164.7 | 164.7 | 164.8 | 164.7 |
| 169.0 | 169.0 | 170.0 | 169.0 |
| 170.8 | 170.8 | 170.8 | 170.8 |
| 176.4 | 176.7 | 176.4 | 176.6 |
| 179.0 | 179.0 | 179.6 | 179.0 |
| 187.7 | 188.1 | 187.7 | 198.0 |
| 198.8 | 199.8 | 198.8 | 202.0 |
| 217.0 | 218.9 | 217.0 | 219.3 |
| 219.9 | 220.4 | 219.9 | 221.8 |
| 233.1 | 233.1 | 233.3 | 233.1 |
| 238.9 | 239.5 | 238.9 | 239.0 |
| 242.7 | 246.7 | 242.7 | 242.7 |
| 247.8 | 248.4 | 247.8 | 247.9 |
| 249.4 | 249.4 | 249.5 | 249.4 |
| 249.6 | 249.7 | 249.6 | 249.7 |
| 251.3 | 253.9 | 251.3 | 252.2 |
| 253.9 | 257.7 | 254.9 | 253.9 |
| 257.7 | 260.7 | 257.8 | 257.7 |
| 260.7 | 262.6 | 260.7 | 260.7 |
| 262.6 | 262.7 | 263.1 | 262.6 |
| 266.3 | 266.3 | 266.3 | 266.3 |
| 266.4 | 267.7 | 266.4 | 266.5 |
| 268.1 | 272.4 | 268.1 | 268.1 |
| 272.5 | 272.9 | 272.5 | 272.6 |
| 272.9 | 274.6 | 273.3 | 272.9 |
| 275.4 | 300.2 | 275.4 | 275.5 |
| 300.8 | 302.5 | 300.8 | 301.2 |
| 303.0 | 303.9 | 303.0 | 303.0 |
| 313.7 | 313.7 | 313.8 | 313.7 |
| 317.6 | 317.7 | 317.6 | 318.4 |
| 318.7 | 325.5 | 318.7 | 324.4 |
| 330.4 | 333.1 | 330.4 | 331.3 |
| 333.1 | 338.2 | 333.3 | 333.1 |
| 341.3 | 347.4 | 341.3 | 350.6 |
| 355.9 | 357.0 | 355.9 | 356.3 |
| 357.0 | 357.9 | 357.0 | 357.0 |
| 367.4 | 373.9 | 367.4 | 367.4 |
| 380.3 | 385.4 | 380.3 | 380.4 |
| 401.9 | 401.9 | 404.3 | 401.9 |
| 421.1 | 421.1 | 426.7 | 421.1 |
| 451.4 | 451.4 | 454.6 | 451.4 |
| 459.7 | 459.7 | 459.8 | 459.7 |
| 464.6 | 464.7 | 464.6 | 464.9 |
| 465.1 | 465.1 | 480.3 | 465.1 |
| 480.8 | 480.8 | 483.9 | 480.8 |
| 488.8 | 488.8 | 498.6 | 488.8 |
| 498.6 | 499.6 | 501.2 | 498.7 |
| 501.2 | 501.2 | 504.6 | 501.2 |
| 506.7 | 506.7 | 516.4 | 506.7 |
| 516.6 | 516.6 | 520.0 | 516.6 |
| 520.0 | 520.0 | 522.3 | 520.4 |
| 522.3 | 524.4 | 528.6 | 522.9 |
| 529.4 | 529.4 | 530.7 | 529.4 |
| 530.7 | 531.5 | 541.2 | 532.9 |
| 548.4 | 548.4 | 555.9 | 548.4 |
| 555.9 | 556.0 | 558.6 | 556.0 |
| 559.3 | 559.3 | 560.8 | 559.3 |
| 560.8 | 564.6 | 564.6 | 561.5 |
| 564.6 | 564.9 | 574.7 | 564.6 |
| 580.9 | 581.8 | 580.9 | 582.6 |
| 582.8 | 582.8 | 582.8 | 586.3 |
| 588.3 | 588.3 | 588.3 | 590.3 |
| 592.0 | 592.0 | 593.7 | 592.0 |
| 593.7 | 603.3 | 600.8 | 595.0 |
| 611.0 | 611.5 | 611.0 | 611.0 |
| 611.7 | 615.7 | 611.7 | 615.7 |
| 615.7 | 619.2 | 616.6 | 618.7 |
| 619.2 | 620.7 | 620.8 | 619.2 |
| 620.8 | 629.7 | 636.1 | 625.9 |
| 639.8 | 641.4 | 639.8 | 639.9 |
| 641.4 | 662.0 | 650.3 | 641.4 |
| 675.4 | 693.7 | 675.4 | 690.4 |
| 693.8 | 702.1 | 693.8 | 695.3 |
| 704.1 | 704.8 | 704.1 | 704.8 |
| 704.8 | 709.6 | 706.0 | 709.6 |
| 709.6 | 713.7 | 709.6 | 714.1 |
| 714.1 | 714.1 | 714.1 | 722.9 |
| 744.9 | 752.8 | 744.9 | 758.1 |
| 768.0 | 768.3 | 768.0 | 769.1 |
| 776.3 | 777.3 | 776.3 | 776.3 |
| 968.3 | 968.3 | 982.4 | 968.3 |
| 985.6 | 990.5 | 985.6 | 987.6 |
| 1036.2 | 1042.1 | 1036.2 | 1036.2 |
| 1138.5 | 1138.5 | 1150.3 | 1138.5 |
| 1150.6 | 1151.3 | 1150.6 | 1151.0 |
| 1317.9 | 1317.9 | 1322.8 | 1317.9 |
| 1325.2 | 1329.7 | 1325.2 | 1328.2 |
| 2408.3 | 2408.3 | 2408.3 | 2408.3 |
| 2408.6 | 2408.6 | 2408.6 | 2408.6 |

The Lyddane–Sachs–Teller relation checks the bookkeeping: the product of the squared frequencies with the field, over that without it, has to equal ε(0)/ε∞ along q. Along x the product is 2.699, and 8.800/3.260 = 2.699. Along y the product is 2.049, and 7.252/3.540 = 2.049. Along z the product is 2.047, and 5.775/2.820 = 2.047.

Over all directions the highest polar vibration reaches 2409 cm⁻¹, against 2409 without the field.

### Error bars

The response was calculated again on the same structure on a mesh of 3×3×1, to see how much rests on the k-points. That run printed:

```
  ε∞ (high-frequency dielectric tensor):
        3.242111    -0.000045    -0.018759
       -0.000045     3.540506    -0.001866
       -0.018739    -0.001865     2.821051
  Born effective charges Z* (e; rows j = field, columns β = displacement):
    site 0:
        -0.02174   -0.00000   -0.00017
         0.00012   -0.01320    0.00014
        -0.10740    0.00005   -0.13533
    site 1:
         0.03122    0.00000   -0.00714
        -0.00009    0.04078    0.00003
         0.06230    0.00002   -0.00664
    site 2:
         0.01366   -0.00407    0.00106
         0.00100   -0.00233   -0.01810
        -0.00403    0.02477   -0.01982
    site 3:
         0.01366    0.00407    0.00106
        -0.00099   -0.00229    0.01815
        -0.00403   -0.02476   -0.01983
    site 4:
        -2.01175   -0.00030    0.72042
        -0.00002   -2.34388   -0.00111
         0.65743   -0.00039   -1.53046
    site 5:
        -2.07364   -0.07082   -0.70517
        -0.04562   -2.29647   -0.02449
        -0.53493   -0.05467   -1.55998
    site 6:
        -2.05420    0.00032   -0.67912
        -0.02185   -2.29174   -0.01162
        -0.53611   -0.01009   -1.56020
    site 7:
        -2.06297   -0.00028    0.69198
         0.00015   -2.32926   -0.00154
         0.50799   -0.00032   -1.51591
    site 8:
        -2.00335    0.33701   -0.51488
         0.08565   -2.31034   -0.04333
        -0.31069   -0.07781   -1.32361
    site 9:
        -2.03307    0.20222   -0.67768
        -0.01862   -2.33853   -0.12756
        -0.53124   -0.15710   -1.52836
    site 10:
        -1.84644    0.67402    0.18829
         0.79169   -1.81049   -0.30981
         0.30569   -0.19078   -0.94397
    site 11:
        -2.00337   -0.33662   -0.51514
        -0.08601   -2.31005    0.04102
        -0.31056    0.07713   -1.32352
    site 12:
        -0.63290    0.02160   -0.07094
         0.54918   -1.41988    0.07165
        -0.24678    0.14159   -0.78106
    site 13:
        -1.83495    0.91401   -0.73303
         0.99342   -2.00663    0.73928
        -0.30649    0.12049   -0.87264
    site 14:
        -2.07363    0.07136   -0.70512
         0.04551   -2.29647    0.02222
        -0.53477    0.05414   -1.55978
    site 15:
        -1.26047   -0.00011    0.19169
        -0.00006   -2.27795   -0.00045
         0.36932   -0.00014   -1.83297
    site 16:
        -2.05420    0.00020   -0.67912
         0.02178   -2.29172    0.00898
        -0.53614    0.00949   -1.56030
    site 17:
        -2.05859   -0.00028    0.69109
        -0.00000   -2.33651   -0.00147
         0.51768   -0.00038   -1.56436
    site 18:
        -2.07412   -0.00029    0.70797
         0.00012   -2.27209   -0.00142
         0.53208   -0.00031   -1.55592
    site 19:
        -2.07301   -0.00030    0.74718
         0.00008   -2.26681   -0.00152
         0.53113   -0.00036   -1.53938
    site 20:
        -1.29254   -0.00007    0.22033
        -0.00026   -0.87712    0.00059
         0.39988    0.00022   -1.39959
    site 21:
        -2.03309   -0.20170   -0.67783
         0.01848   -2.33813    0.12435
        -0.53139    0.15637   -1.52785
    site 22:
        -1.84654   -0.67417    0.18777
        -0.79222   -1.81110    0.30968
         0.30506    0.19033   -0.94361
    site 23:
        -2.10268    0.00025   -0.60371
         0.00032   -1.76111    0.00007
        -0.52533    0.00007   -1.79199
    site 24:
        -0.63294   -0.02160   -0.07097
        -0.54873   -1.41965   -0.07159
        -0.24732   -0.14215   -0.78123
    site 25:
        -1.83508   -0.91344   -0.73380
        -0.99370   -2.00628   -0.74094
        -0.30742   -0.12137   -0.87347
    site 26:
        -2.13293   -0.00027    0.68919
        -0.00008   -2.10076   -0.00104
         0.49866   -0.00022   -1.45227
    site 27:
        -2.99189   -0.00063    1.71404
         0.00004   -1.70353   -0.00065
         0.80371    0.00001   -1.43800
    site 28:
        -1.40429   -0.00023    0.60350
        -0.00003   -1.27186   -0.00060
         0.39645   -0.00039   -0.71273
    site 29:
         1.16664    0.00006   -0.02621
        -0.00028    2.62647   -0.00015
         0.22022    0.00032    2.09697
    site 30:
         3.84387   -0.00033    0.82473
         0.00037    3.75948   -0.00049
        -0.09705    0.00006    3.23479
    site 31:
         3.61778    0.00027   -0.70904
         0.00023    3.27763    0.00137
        -0.33416    0.00047    1.77594
    site 32:
         2.61196    0.01635    0.23698
        -0.24021    1.92139    0.39480
         0.01685    0.30010    1.34888
    site 33:
         2.61197   -0.01659    0.23694
         0.24051    1.92216   -0.39428
         0.01715   -0.29955    1.34810
    site 34:
         4.06306    0.00018   -0.42161
         0.00017    4.62482    0.00254
        -0.21344    0.00064    3.07268
    site 35:
         4.12989   -0.04193    0.47917
        -0.01910    4.58465    0.01251
         0.22909    0.01871    3.08777
    site 36:
         3.56527    0.00018   -0.36521
         0.00024    4.70188    0.00252
        -0.06804    0.00089    2.80135
    site 37:
         4.27369    0.39310    0.44285
        -0.30171    4.67232   -0.24630
         0.10810   -0.02673    2.94137
    site 38:
         4.18608    0.00023   -0.54694
         0.00014    4.56062    0.00256
        -0.25184    0.00058    3.08515
    site 39:
         4.12990    0.04157    0.47920
         0.01889    4.58468   -0.00658
         0.22909   -0.01756    3.08775
    site 40:
         3.91202    0.00044   -1.05520
        -0.00010    4.55705    0.00282
        -0.27708    0.00054    2.83241
    site 41:
         4.27369   -0.39343    0.44256
         0.30160    4.67226    0.24975
         0.10837    0.02810    2.94161
  Z* charge neutrality: 3.040e-4 e pre-enforcement
```

Its mean ε∞ is 3.2012, and its Born charges differ from the first run's by at most 0.008 e. Our DFT code warns that this run's mesh is coarse for a field.

The mean of ε∞ is 3.21 ± 0.01. Worked out again, it changes by 0.006 with the field's response from the other k-mesh.

The mean static permittivity is 7.28 ± 0.04. Worked out again, it changes by 0.039 with every frequency raised by 0.04%, as the tests moved the first frozen mode, with its noise added in quadrature; by 0.006 with the field's response from the other k-mesh. In quadrature those give 0.039.

By our DFT code's own warning the response is unsettled on its k-mesh, so the true error from the mesh may be several times these bars.

The error bars are numerical, and rounded up. They leave out the functional's own error, which is usually the larger, and all effects of temperature.


```
Our DFT code, HSE06 with spin, ε∞ and the Born charges: 42 atoms (Cm at rest), 3×3×1 k-points, 500 eV, 3.4 min on one NVIDIA H100 GPU
Our DFT code, HSE06 with spin, ε∞ and the Born charges on the finer mesh: 42 atoms (Cm at rest), 5×3×1 k-points, 500 eV, 5.3 min on one NVIDIA H100 GPU
```

### Limits

The static value is harmonic, at 0 K and fixed cell shape, and leaves out any conduction by ions or electrons.

## Raman spectrum: polymorph S6 of CoSn4S2N2O12

### The Raman tensors

A vibration scatters light if it changes the polarisability. The modes are from r²SCAN+rVV10 with a Hubbard U of 4.58 eV on Co. Each allowed mode was frozen in, by 0.03 Å for the atom that moves most and in both senses, and ε∞ was calculated for both in HSE06, in our DFT code, on a mesh of 3×3×1 k-points. The slope of the polarisability is V/4π times that of ε∞, and was averaged over the symmetry. This took the place of third-order perturbation theory, which was used only without spin.

The log of the vibrations tells of the spins and the U.

Our DFT code returned these values of ε∞, as xx, yy, zz, yz, xz and xy, with the normal coordinate Q in Å √amu:

| cm⁻¹ | Symmetry | Q | At +Q | At −Q |
| --- | --- | --- | --- | --- |
| 33.2 | A″ | 0.1900 | 3.242114 3.540507 2.821060 -0.001682 -0.018760 -0.000069 | 3.242114 3.540507 2.821060 -0.002050 -0.018760 -0.000022 |
| 36.4 | A′ | 0.1702 | 3.242069 3.540337 2.821065 -0.001864 -0.018659 -0.000045 | 3.242157 3.540685 2.821030 -0.001867 -0.018859 -0.000045 |
| 43.3 | A″ | 0.3117 | 3.242205 3.540652 2.821365 -0.000483 -0.018736 0.001387 | 3.242205 3.540659 2.821363 -0.003250 -0.018736 -0.001478 |
| 46.6 | A′ | 0.3881 | 3.239929 3.538079 2.818461 -0.001846 -0.018028 -0.000043 | 3.244289 3.542938 2.823638 -0.001886 -0.019476 -0.000047 |
| 51.1 | A″ | 0.2247 | 3.242169 3.540594 2.821240 -0.000533 -0.018738 0.000750 | 3.242169 3.540600 2.821239 -0.003199 -0.018739 -0.000841 |
| 51.3 | A′ | 0.3869 | 3.243434 3.541303 2.825611 -0.001884 -0.018776 -0.000048 | 3.240788 3.539740 2.816475 -0.001847 -0.018720 -0.000043 |
| 59.6 | A″ | 0.1930 | 3.242148 3.540555 2.821201 -0.003407 -0.018776 -0.000364 | 3.242148 3.540547 2.821201 -0.000325 -0.018776 0.000273 |
| 60.1 | A′ | 0.2332 | 3.242373 3.541042 2.822411 -0.001869 -0.018446 -0.000046 | 3.241848 3.540000 2.819697 -0.001863 -0.019058 -0.000045 |
| 69.1 | A″ | 0.2529 | 3.242267 3.540705 2.821357 -0.002586 -0.018748 -0.000011 | 3.242267 3.540703 2.821361 -0.001146 -0.018748 -0.000080 |
| 69.8 | A′ | 0.3249 | 3.241066 3.539529 2.822133 -0.001876 -0.019018 -0.000046 | 3.243230 3.541527 2.820062 -0.001857 -0.018493 -0.000045 |
| 71.6 | A″ | 0.2176 | 3.242191 3.540628 2.821517 -0.000246 -0.018735 0.000237 | 3.242191 3.540633 2.821515 -0.003487 -0.018735 -0.000327 |
| 75.3 | A′ | 0.3937 | 3.244421 3.544563 2.825030 -0.001882 -0.017849 -0.000047 | 3.239818 3.536536 2.817121 -0.001850 -0.019629 -0.000043 |
| 78.1 | A″ | 0.2522 | 3.242185 3.540621 2.821414 -0.003842 -0.018747 -0.000786 | 3.242185 3.540614 2.821415 0.000109 -0.018746 0.000695 |
| 82.6 | A′ | 0.2019 | 3.242062 3.540184 2.823722 -0.001874 -0.018491 -0.000046 | 3.242202 3.540857 2.818490 -0.001858 -0.019032 -0.000044 |
| 84.3 | A″ | 0.2544 | 3.242155 3.540561 2.821158 -0.001864 -0.018764 0.000534 | 3.242154 3.540561 2.821158 -0.001868 -0.018763 -0.000625 |
| 90.5 | A″ | 0.3059 | 3.242229 3.540648 2.821286 -0.001004 -0.018762 -0.001416 | 3.242229 3.540642 2.821279 -0.002728 -0.018764 0.001325 |
| 95.0 | A′ | 0.1713 | 3.244005 3.542466 2.821992 -0.001872 -0.019144 -0.000045 | 3.240248 3.538567 2.820241 -0.001860 -0.018376 -0.000046 |
| 100.8 | A′ | 0.2901 | 3.242185 3.541957 2.822224 -0.001872 -0.018911 -0.000044 | 3.242159 3.539160 2.819971 -0.001860 -0.018592 -0.000047 |
| 102.3 | A″ | 0.2267 | 3.242253 3.540657 2.821330 -0.001452 -0.018782 0.001868 | 3.242253 3.540656 2.821328 -0.002280 -0.018784 -0.001959 |
| 107.9 | A′ | 0.1906 | 3.241566 3.539288 2.816519 -0.001859 -0.018788 -0.000046 | 3.242744 3.541781 2.825923 -0.001873 -0.018744 -0.000045 |
| 113.9 | A″ | 0.5758 | 3.242474 3.541047 2.821665 -0.001531 -0.018847 -0.002611 | 3.242475 3.541039 2.821658 -0.002203 -0.018848 0.002521 |
| 114.6 | A″ | 0.6801 | 3.242414 3.540983 2.821507 0.001632 -0.018818 -0.000480 | 3.242414 3.540986 2.821491 -0.005366 -0.018815 0.000389 |
| 120.9 | A′ | 0.1666 | 3.242879 3.540236 2.818617 -0.001866 -0.019567 -0.000045 | 3.241455 3.540853 2.823867 -0.001866 -0.017948 -0.000046 |
| 123.5 | A′ | 0.2667 | 3.240868 3.537918 2.820784 -0.001855 -0.018110 -0.000047 | 3.243518 3.543243 2.821447 -0.001878 -0.019397 -0.000044 |
| 127.3 | A″ | 0.5674 | 3.242424 3.540886 2.821276 -0.003287 -0.018782 -0.001163 | 3.242424 3.540885 2.821282 -0.000447 -0.018784 0.001072 |
| 127.8 | A′ | 0.3216 | 3.245279 3.542904 2.820735 -0.001886 -0.018424 -0.000048 | 3.239523 3.538686 2.821690 -0.001847 -0.019119 -0.000043 |
| 130.1 | A′ | 0.5501 | 3.242267 3.541500 2.819549 -0.001859 -0.018336 -0.000045 | 3.242739 3.540354 2.823038 -0.001877 -0.019146 -0.000046 |
| 134.9 | A″ | 0.5127 | 3.242378 3.540884 2.821240 -0.003110 -0.018757 -0.003038 | 3.242379 3.540854 2.821224 -0.000624 -0.018760 0.002947 |
| 135.6 | A′ | 0.4953 | 3.244830 3.539491 2.820181 -0.001866 -0.019030 -0.000048 | 3.240031 3.542166 2.822381 -0.001868 -0.018471 -0.000043 |
| 142.3 | A″ | 0.7518 | 3.242492 3.541091 2.821403 -0.003281 -0.018786 0.000979 | 3.242492 3.541082 2.821405 -0.000458 -0.018786 -0.001069 |
| 146.8 | A′ | 0.4660 | 3.238878 3.537599 2.818124 -0.001823 -0.017432 -0.000047 | 3.245891 3.544021 2.824401 -0.001912 -0.020076 -0.000044 |
| 156.9 | A″ | 0.2653 | 3.242183 3.540637 2.821229 -0.004823 -0.018761 -0.000257 | 3.242183 3.540622 2.821229 0.001091 -0.018761 0.000166 |
| 158.7 | A″ | 0.3087 | 3.242273 3.540507 2.821078 -0.001108 -0.018748 0.001150 | 3.242273 3.540523 2.821087 -0.002625 -0.018749 -0.001241 |
| 163.5 | A′ | 0.3458 | 3.240941 3.544925 2.821652 -0.001861 -0.019063 -0.000048 | 3.244009 3.537077 2.820626 -0.001871 -0.018406 -0.000043 |
| 164.7 | A″ | 0.5347 | 3.242328 3.540865 2.821396 -0.004383 -0.018778 0.002770 | 3.242328 3.540851 2.821395 0.000647 -0.018781 -0.002861 |
| 169.0 | A″ | 0.3558 | 3.242240 3.540660 2.821240 -0.003309 -0.018762 0.001218 | 3.242240 3.540670 2.821254 -0.000424 -0.018757 -0.001309 |
| 170.8 | A′ | 0.5439 | 3.241511 3.546932 2.817632 -0.001871 -0.017232 -0.000049 | 3.243651 3.535388 2.824965 -0.001864 -0.020214 -0.000042 |
| 176.4 | A′ | 0.5990 | 3.243262 3.539291 2.826157 -0.001899 -0.018869 -0.000048 | 3.241985 3.543004 2.816891 -0.001840 -0.018667 -0.000042 |
| 179.0 | A″ | 0.6263 | 3.242465 3.540885 2.821351 -0.003034 -0.018748 0.002225 | 3.242465 3.540851 2.821336 -0.000704 -0.018751 -0.002316 |
| 187.7 | A′ | 0.2980 | 3.241855 3.541039 2.812264 -0.001825 -0.018685 -0.000045 | 3.242828 3.540782 2.831173 -0.001914 -0.018890 -0.000046 |
| 198.8 | A′ | 0.3231 | 3.245112 3.543513 2.822766 -0.001883 -0.019329 -0.000047 | 3.239661 3.538003 2.819651 -0.001850 -0.018172 -0.000043 |
| 217.0 | A′ | 0.2848 | 3.242114 3.542072 2.817843 -0.001864 -0.017287 -0.000046 | 3.242554 3.539616 2.824835 -0.001870 -0.020206 -0.000044 |
| 219.9 | A′ | 0.6069 | 3.245863 3.542222 2.824608 -0.001858 -0.019064 -0.000044 | 3.240182 3.540639 2.818551 -0.001880 -0.018566 -0.000046 |
| 233.1 | A″ | 0.2130 | 3.242265 3.540681 2.821136 -0.002284 -0.018758 0.000107 | 3.242265 3.540672 2.821131 -0.001448 -0.018761 -0.000198 |
| 238.9 | A′ | 0.2588 | 3.244487 3.542618 2.821738 -0.001872 -0.018734 -0.000045 | 3.240159 3.538822 2.820684 -0.001861 -0.018791 -0.000046 |
| 242.7 | A′ | 0.2841 | 3.240982 3.538212 2.821088 -0.001873 -0.018687 -0.000045 | 3.243724 3.543355 2.821438 -0.001862 -0.018797 -0.000046 |
| 247.8 | A′ | 0.2609 | 3.242005 3.538462 2.819816 -0.001859 -0.017132 -0.000047 | 3.242573 3.543081 2.822624 -0.001875 -0.020338 -0.000043 |
| 249.4 | A″ | 0.2370 | 3.242391 3.540809 2.821202 -0.001801 -0.018781 0.000743 | 3.242390 3.540786 2.821189 -0.001932 -0.018781 -0.000834 |
| 249.6 | A′ | 0.3394 | 3.239214 3.542648 2.818259 -0.001864 -0.017606 -0.000049 | 3.245265 3.539378 2.824206 -0.001868 -0.019885 -0.000042 |
| 251.3 | A′ | 0.3534 | 3.242180 3.539932 2.820581 -0.001840 -0.018584 -0.000044 | 3.242794 3.542183 2.822243 -0.001903 -0.018999 -0.000047 |
| 253.9 | A″ | 0.2713 | 3.242387 3.540765 2.821173 -0.002974 -0.018794 -0.000239 | 3.242388 3.540756 2.821175 -0.000759 -0.018791 0.000149 |
| 257.7 | A″ | 0.3405 | 3.242646 3.540978 2.821252 -0.001850 -0.018815 -0.000467 | 3.242646 3.540992 2.821266 -0.001884 -0.018812 0.000376 |
| 260.7 | A′ | 0.2168 | 3.241715 3.538470 2.820802 -0.001852 -0.019477 -0.000044 | 3.242970 3.543051 2.821584 -0.001882 -0.017999 -0.000047 |
| 262.6 | A″ | 0.2291 | 3.242356 3.540749 2.821186 -0.001606 -0.018783 -0.000111 | 3.242356 3.540743 2.821180 -0.002127 -0.018782 0.000020 |
| 266.3 | A″ | 0.2445 | 3.242408 3.540826 2.821207 -0.001420 -0.018782 -0.000034 | 3.242407 3.540820 2.821203 -0.002313 -0.018780 -0.000057 |
| 266.4 | A′ | 0.3040 | 3.240749 3.538071 2.818000 -0.001855 -0.018931 -0.000045 | 3.243957 3.543473 2.824448 -0.001879 -0.018585 -0.000046 |
| 268.1 | A′ | 0.2644 | 3.242059 3.539285 2.819957 -0.001869 -0.019635 -0.000045 | 3.242768 3.542436 2.822557 -0.001865 -0.017841 -0.000046 |
| 272.5 | A′ | 0.3133 | 3.244220 3.540751 2.823000 -0.001875 -0.019915 -0.000042 | 3.240884 3.541216 2.819582 -0.001860 -0.017574 -0.000048 |
| 272.9 | A″ | 0.3312 | 3.242643 3.540881 2.821274 -0.002082 -0.018753 0.001239 | 3.242643 3.540880 2.821277 -0.001651 -0.018746 -0.001330 |
| 275.4 | A′ | 0.3688 | 3.239797 3.536327 2.817103 -0.001853 -0.018063 -0.000044 | 3.245303 3.545694 2.825548 -0.001883 -0.019463 -0.000047 |
| 300.8 | A′ | 0.2846 | 3.242278 3.537828 2.820191 -0.001867 -0.018959 -0.000044 | 3.242363 3.543632 2.822166 -0.001865 -0.018616 -0.000046 |
| 303.0 | A′ | 0.3056 | 3.243679 3.546547 2.825837 -0.001909 -0.020735 -0.000047 | 3.241103 3.534873 2.816861 -0.001826 -0.016976 -0.000044 |
| 313.7 | A″ | 0.5420 | 3.242907 3.541071 2.821537 -0.001854 -0.018549 -0.001383 | 3.242906 3.541097 2.821569 -0.001885 -0.018543 0.001291 |
| 317.6 | A′ | 0.5310 | 3.247979 3.542024 2.822521 -0.001858 -0.017604 -0.000044 | 3.238545 3.541095 2.821443 -0.001914 -0.020138 -0.000047 |
| 318.7 | A′ | 0.3326 | 3.242342 3.541540 2.819487 -0.001835 -0.018044 -0.000045 | 3.242925 3.540438 2.823275 -0.001905 -0.019588 -0.000046 |
| 330.4 | A′ | 0.7567 | 3.234444 3.532611 2.812867 -0.001720 -0.018861 -0.000040 | 3.254396 3.552539 2.833312 -0.002078 -0.019239 -0.000050 |
| 333.1 | A″ | 0.3726 | 3.242623 3.540936 2.821243 -0.001192 -0.018726 -0.001792 | 3.242623 3.540975 2.821275 -0.002543 -0.018719 0.001701 |
| 341.3 | A′ | 0.4217 | 3.242259 3.539951 2.823112 -0.001885 -0.020408 -0.000036 | 3.244686 3.544050 2.821037 -0.001896 -0.017160 -0.000055 |
| 355.9 | A′ | 0.2654 | 3.241782 3.542291 2.821628 -0.001825 -0.018077 -0.000042 | 3.243569 3.540013 2.821150 -0.001914 -0.019455 -0.000049 |
| 357.0 | A″ | 0.1948 | 3.242108 3.540538 2.821051 -0.000698 -0.018772 -0.001077 | 3.242108 3.540538 2.821052 -0.003033 -0.018775 0.000986 |
| 367.4 | A′ | 0.3416 | 3.243996 3.543362 2.821773 -0.001868 -0.018989 -0.000050 | 3.241980 3.539841 2.821291 -0.001870 -0.018547 -0.000040 |
| 380.3 | A′ | 0.2495 | 3.244139 3.546973 2.823809 -0.001897 -0.019597 -0.000046 | 3.240755 3.535221 2.818535 -0.001838 -0.018024 -0.000045 |
| 401.9 | A″ | 0.2172 | 3.242514 3.540897 2.821119 -0.001114 -0.018794 -0.002542 | 3.242515 3.540919 2.821128 -0.002620 -0.018790 0.002451 |
| 421.1 | A″ | 0.2020 | 3.242031 3.540511 2.821020 -0.003780 -0.018752 -0.001470 | 3.242031 3.540455 2.820976 0.000048 -0.018756 0.001379 |
| 451.4 | A″ | 0.2913 | 3.241983 3.540455 2.820954 -0.001247 -0.018781 -0.000916 | 3.241983 3.540474 2.820976 -0.002483 -0.018783 0.000825 |
| 459.7 | A″ | 0.3029 | 3.241944 3.540535 2.820952 -0.001813 -0.018732 0.002957 | 3.241944 3.540532 2.820954 -0.001916 -0.018740 -0.003048 |
| 464.6 | A′ | 0.2380 | 3.241153 3.544409 2.821026 -0.001861 -0.019391 -0.000043 | 3.244031 3.537333 2.821209 -0.001870 -0.018263 -0.000048 |
| 465.1 | A″ | 0.2639 | 3.242047 3.540514 2.821012 0.001316 -0.018786 -0.000597 | 3.242047 3.540577 2.821062 -0.005048 -0.018779 0.000506 |
| 480.8 | A″ | 0.1756 | 3.242344 3.540776 2.821119 -0.002731 -0.018734 -0.001046 | 3.242344 3.540790 2.821138 -0.001001 -0.018733 0.000955 |
| 488.8 | A″ | 0.3557 | 3.242277 3.540838 2.821056 -0.005106 -0.018839 0.000370 | 3.242277 3.540774 2.820989 0.001374 -0.018838 -0.000460 |
| 498.6 | A′ | 0.4009 | 3.247022 3.549595 2.829716 -0.001883 -0.023187 -0.000045 | 3.237798 3.532289 2.813128 -0.001857 -0.014080 -0.000047 |
| 501.2 | A′ | 0.1847 | 3.243590 3.539251 2.819871 -0.001867 -0.018110 -0.000046 | 3.241177 3.542419 2.822456 -0.001865 -0.019321 -0.000045 |
| 506.7 | A″ | 0.1893 | 3.242219 3.540601 2.821046 -0.001802 -0.018830 -0.002775 | 3.242219 3.540598 2.821039 -0.001928 -0.018830 0.002685 |
| 516.6 | A″ | 0.3466 | 3.242220 3.540749 2.821010 0.001362 -0.018860 0.000942 | 3.242219 3.540777 2.821026 -0.005091 -0.018853 -0.001033 |
| 520.0 | A′ | 0.2090 | 3.242733 3.539215 2.818767 -0.001868 -0.016593 -0.000049 | 3.241835 3.542540 2.824193 -0.001867 -0.020880 -0.000042 |
| 522.3 | A′ | 0.2430 | 3.243470 3.540183 2.825866 -0.001823 -0.022972 -0.000042 | 3.241298 3.541895 2.816876 -0.001918 -0.014563 -0.000050 |
| 529.4 | A″ | 0.3343 | 3.242297 3.540983 2.821121 -0.001681 -0.018799 -0.001136 | 3.242296 3.541006 2.821152 -0.002052 -0.018801 0.001046 |
| 530.7 | A′ | 0.2447 | 3.246800 3.539556 2.824481 -0.001873 -0.021924 -0.000044 | 3.237801 3.542145 2.817935 -0.001864 -0.015663 -0.000047 |
| 548.4 | A″ | 0.2230 | 3.242247 3.540816 2.821153 -0.001857 -0.018731 0.000224 | 3.242247 3.540823 2.821155 -0.001877 -0.018727 -0.000314 |
| 555.9 | A′ | 0.2482 | 3.243983 3.542192 2.824524 -0.001889 -0.019158 -0.000044 | 3.240634 3.539723 2.817987 -0.001846 -0.018534 -0.000046 |
| 559.3 | A″ | 0.2938 | 3.242329 3.540971 2.821196 -0.002757 -0.018729 -0.000447 | 3.242329 3.540962 2.821189 -0.000978 -0.018728 0.000356 |
| 560.8 | A′ | 0.2506 | 3.243887 3.539972 2.814253 -0.001824 -0.020418 -0.000043 | 3.241693 3.542081 2.828568 -0.001913 -0.017361 -0.000047 |
| 564.6 | A″ | 0.2080 | 3.242212 3.540808 2.821156 -0.002364 -0.018739 -0.000402 | 3.242212 3.540775 2.821139 -0.001371 -0.018738 0.000311 |
| 580.9 | A′ | 0.2281 | 3.240417 3.533343 2.815381 -0.001805 -0.018304 -0.000044 | 3.244812 3.549005 2.827923 -0.001940 -0.019334 -0.000047 |
| 582.8 | A′ | 0.1812 | 3.244796 3.545277 2.826005 -0.001883 -0.016959 -0.000046 | 3.240057 3.536291 2.816628 -0.001850 -0.020488 -0.000045 |
| 588.3 | A′ | 0.2976 | 3.239835 3.536387 2.821600 -0.001858 -0.020716 -0.000045 | 3.246091 3.547113 2.821715 -0.001880 -0.016705 -0.000046 |
| 592.0 | A″ | 0.1923 | 3.242224 3.540740 2.821078 -0.001849 -0.018720 -0.000793 | 3.242224 3.540745 2.821080 -0.001883 -0.018720 0.000702 |
| 593.7 | A′ | 0.3991 | 3.245787 3.540199 2.828519 -0.001959 -0.019046 -0.000046 | 3.241687 3.545911 2.816072 -0.001803 -0.018537 -0.000045 |
| 611.0 | A′ | 0.2508 | 3.243420 3.541074 2.823452 -0.001884 -0.019672 -0.000041 | 3.241330 3.540841 2.819148 -0.001857 -0.017856 -0.000050 |
| 611.7 | A′ | 0.3015 | 3.246992 3.547316 2.828100 -0.002000 -0.015067 -0.000049 | 3.238802 3.535068 2.815492 -0.001770 -0.022361 -0.000042 |
| 615.7 | A″ | 0.2567 | 3.242971 3.541353 2.821526 -0.000317 -0.018868 -0.003541 | 3.242971 3.541346 2.821514 -0.003417 -0.018868 0.003451 |
| 619.2 | A″ | 0.1763 | 3.242329 3.540920 2.821081 -0.001616 -0.018713 0.001646 | 3.242328 3.540931 2.821087 -0.002119 -0.018713 -0.001737 |
| 620.8 | A′ | 0.2542 | 3.247598 3.541954 2.823456 -0.001841 -0.017738 -0.000041 | 3.237177 3.539353 2.819146 -0.001908 -0.019714 -0.000050 |
| 639.8 | A′ | 0.2495 | 3.243130 3.539215 2.822212 -0.001849 -0.021334 -0.000041 | 3.242005 3.543267 2.820625 -0.001893 -0.016193 -0.000050 |
| 641.4 | A″ | 0.2997 | 3.242924 3.541952 2.821589 -0.003266 -0.018647 -0.001002 | 3.242924 3.541952 2.821584 -0.000480 -0.018657 0.000910 |
| 675.4 | A′ | 0.2937 | 3.251740 3.550164 2.825123 -0.002060 -0.012540 -0.000074 | 3.235825 3.533624 2.819705 -0.001769 -0.024574 -0.000025 |
| 693.8 | A′ | 0.2681 | 3.256952 3.551625 2.832908 -0.002096 -0.016361 -0.000073 | 3.230527 3.532022 2.811420 -0.001706 -0.020585 -0.000026 |
| 704.1 | A′ | 0.2406 | 3.245165 3.538781 2.821963 -0.001802 -0.018151 -0.000043 | 3.241100 3.543768 2.821813 -0.001941 -0.019593 -0.000047 |
| 704.8 | A″ | 0.2321 | 3.243118 3.540960 2.821485 -0.000272 -0.018486 -0.000299 | 3.243118 3.540983 2.821497 -0.003468 -0.018465 0.000207 |
| 709.6 | A′ | 0.2469 | 3.238674 3.538490 2.819408 -0.001881 -0.019141 -0.000040 | 3.247461 3.543435 2.823723 -0.001864 -0.018423 -0.000051 |
| 714.1 | A″ | 0.2386 | 3.242768 3.540786 2.821482 -0.001251 -0.018606 -0.000099 | 3.242769 3.540790 2.821484 -0.002491 -0.018607 0.000008 |
| 744.9 | A′ | 0.3038 | 3.239761 3.537752 2.819713 -0.001811 -0.018449 -0.000040 | 3.249163 3.547049 2.826209 -0.002031 -0.018793 -0.000051 |
| 768.0 | A′ | 0.2055 | 3.243532 3.540675 2.824278 -0.002009 -0.020417 -0.000049 | 3.242672 3.541627 2.819674 -0.001760 -0.017214 -0.000043 |
| 776.3 | A′ | 0.1996 | 3.242393 3.539919 2.822308 -0.001926 -0.016703 -0.000038 | 3.243619 3.542169 2.820971 -0.001823 -0.020849 -0.000052 |
| 968.3 | A″ | 0.2237 | 3.242258 3.541243 2.821271 0.001251 -0.018881 0.005286 | 3.242258 3.541278 2.821282 -0.004985 -0.018881 -0.005376 |
| 985.6 | A′ | 0.2041 | 3.244679 3.544229 2.822027 -0.001786 -0.018832 -0.000043 | 3.243269 3.540023 2.822844 -0.001989 -0.017913 -0.000050 |
| 1036.2 | A′ | 0.1986 | 3.233524 3.531837 2.815209 -0.001835 -0.017196 -0.000043 | 3.251777 3.550221 2.827237 -0.001899 -0.020623 -0.000047 |
| 1138.5 | A″ | 0.2242 | 3.242941 3.541297 2.821438 -0.001201 -0.018909 -0.003106 | 3.242941 3.541318 2.821457 -0.002537 -0.018907 0.003015 |
| 1150.6 | A′ | 0.1935 | 3.246446 3.551591 2.832268 -0.001885 -0.018324 -0.000050 | 3.238261 3.530176 2.810942 -0.001855 -0.019292 -0.000041 |
| 1317.9 | A″ | 0.2243 | 3.242500 3.541040 2.821764 -0.003444 -0.018639 -0.003386 | 3.242501 3.541029 2.821744 -0.000301 -0.018636 0.003294 |
| 1325.2 | A′ | 0.1693 | 3.243898 3.540491 2.827533 -0.001878 -0.020787 -0.000040 | 3.240986 3.541149 2.815520 -0.001861 -0.016792 -0.000051 |
| 2408.3 | A′ | 0.1874 | 3.247170 3.548479 2.837636 -0.001885 -0.017093 -0.000046 | 3.237393 3.533214 2.805571 -0.001849 -0.020351 -0.000044 |
| 2408.6 | A′ | 0.1873 | 3.239401 3.542438 2.812339 -0.001852 -0.021777 -0.000043 | 3.245257 3.538877 2.831738 -0.001884 -0.015471 -0.000048 |

So the Raman tensors, in Å²/√amu, are as follows, with one for each partner of a degenerate mode.

| cm⁻¹ | Symmetry | xx | yy | zz | yz | xz | xy |
| --- | --- | --- | --- | --- | --- | --- | --- |
| 33.2 | A″ | 0.000 | 0.000 | 0.000 | 0.046 | 0.000 | -0.006 |
| 36.4 | A′ | -0.012 | -0.048 | 0.005 | 0.000 | 0.028 | 0.000 |
| 43.3 | A″ | 0.000 | 0.000 | 0.000 | 0.208 | 0.000 | 0.216 |
| 46.6 | A′ | -0.264 | -0.294 | -0.313 | 0.000 | 0.088 | 0.000 |
| 51.1 | A″ | 0.000 | 0.000 | 0.000 | 0.279 | 0.000 | 0.166 |
| 51.3 | A′ | 0.161 | 0.095 | 0.554 | 0.000 | -0.003 | 0.000 |
| 59.6 | A″ | 0.000 | 0.000 | 0.000 | -0.375 | 0.000 | -0.078 |
| 60.1 | A′ | 0.053 | 0.105 | 0.273 | 0.000 | 0.062 | 0.000 |
| 69.1 | A″ | 0.000 | 0.000 | 0.000 | -0.134 | 0.000 | 0.006 |
| 69.8 | A′ | -0.156 | -0.144 | 0.150 | 0.000 | -0.038 | 0.000 |
| 71.6 | A″ | 0.000 | 0.000 | 0.000 | 0.350 | 0.000 | 0.061 |
| 75.3 | A′ | 0.274 | 0.479 | 0.472 | 0.000 | 0.106 | 0.000 |
| 78.1 | A″ | 0.000 | 0.000 | 0.000 | -0.368 | 0.000 | -0.138 |
| 82.6 | A′ | -0.016 | -0.078 | 0.608 | 0.000 | 0.063 | 0.000 |
| 84.3 | A″ | 0.000 | 0.000 | 0.000 | 0.000 | 0.000 | 0.107 |
| 90.5 | A″ | 0.000 | 0.000 | 0.000 | 0.132 | 0.000 | -0.211 |
| 95.0 | A′ | 0.515 | 0.534 | 0.240 | 0.000 | -0.105 | 0.000 |
| 100.8 | A′ | 0.002 | 0.226 | 0.182 | 0.000 | -0.026 | 0.000 |
| 102.3 | A″ | 0.000 | 0.000 | 0.000 | 0.086 | 0.000 | 0.396 |
| 107.9 | A′ | -0.145 | -0.307 | -1.158 | 0.000 | -0.005 | 0.000 |
| 113.9 | A″ | 0.000 | 0.000 | 0.000 | 0.027 | 0.000 | -0.209 |
| 114.6 | A″ | 0.000 | 0.000 | 0.000 | 0.242 | 0.000 | -0.030 |
| 120.9 | A′ | 0.201 | -0.087 | -0.740 | 0.000 | -0.228 | 0.000 |
| 123.5 | A′ | -0.233 | -0.469 | -0.058 | 0.000 | 0.113 | 0.000 |
| 127.3 | A″ | 0.000 | 0.000 | 0.000 | -0.118 | 0.000 | -0.092 |
| 127.8 | A′ | 0.420 | 0.308 | -0.070 | 0.000 | 0.051 | 0.000 |
| 130.1 | A′ | -0.020 | 0.049 | -0.149 | 0.000 | 0.035 | 0.000 |
| 134.9 | A″ | 0.000 | 0.000 | 0.000 | -0.114 | 0.000 | -0.274 |
| 135.6 | A′ | 0.227 | -0.127 | -0.104 | 0.000 | -0.026 | 0.000 |
| 142.3 | A″ | 0.000 | 0.000 | 0.000 | -0.088 | 0.000 | 0.064 |
| 146.8 | A′ | -0.353 | -0.323 | -0.316 | 0.000 | 0.133 | 0.000 |
| 156.9 | A″ | 0.000 | 0.000 | 0.000 | -0.523 | 0.000 | -0.037 |
| 158.7 | A″ | 0.000 | 0.000 | 0.000 | 0.115 | 0.000 | 0.182 |
| 163.5 | A′ | -0.208 | 0.533 | 0.070 | 0.000 | -0.045 | 0.000 |
| 164.7 | A″ | 0.000 | 0.000 | 0.000 | -0.221 | 0.000 | 0.247 |
| 169.0 | A″ | 0.000 | 0.000 | 0.000 | -0.190 | 0.000 | 0.167 |
| 170.8 | A′ | -0.092 | 0.498 | -0.317 | 0.000 | 0.129 | 0.000 |
| 176.4 | A′ | 0.050 | -0.146 | 0.363 | 0.000 | -0.008 | 0.000 |
| 179.0 | A″ | 0.000 | 0.000 | 0.000 | -0.088 | 0.000 | 0.170 |
| 187.7 | A′ | -0.077 | 0.020 | -1.490 | 0.001 | 0.016 | 0.000 |
| 198.8 | A′ | 0.396 | 0.400 | 0.226 | 0.000 | -0.084 | 0.000 |
| 217.0 | A′ | -0.036 | 0.202 | -0.576 | 0.000 | 0.241 | 0.000 |
| 219.9 | A′ | 0.220 | 0.061 | 0.234 | 0.000 | -0.019 | 0.000 |
| 233.1 | A″ | 0.000 | 0.000 | 0.000 | -0.092 | 0.000 | 0.033 |
| 238.9 | A′ | 0.393 | 0.344 | 0.096 | 0.000 | 0.005 | 0.000 |
| 242.7 | A′ | -0.227 | -0.425 | -0.029 | 0.000 | 0.009 | 0.000 |
| 247.8 | A′ | -0.051 | -0.416 | -0.253 | 0.000 | 0.289 | 0.000 |
| 249.4 | A″ | 0.000 | 0.000 | 0.000 | 0.013 | 0.000 | 0.156 |
| 249.6 | A′ | -0.419 | 0.226 | -0.411 | 0.000 | 0.158 | 0.000 |
| 251.3 | A′ | -0.041 | -0.150 | -0.110 | 0.000 | 0.028 | 0.000 |
| 253.9 | A″ | 0.000 | 0.000 | 0.000 | -0.192 | 0.000 | -0.033 |
| 257.7 | A″ | 0.000 | 0.000 | 0.000 | 0.002 | 0.000 | -0.058 |
| 260.7 | A′ | -0.136 | -0.496 | -0.085 | 0.000 | -0.160 | 0.000 |
| 262.6 | A″ | 0.000 | 0.000 | 0.000 | 0.053 | 0.000 | -0.013 |
| 266.3 | A″ | 0.000 | 0.000 | 0.000 | 0.086 | 0.000 | 0.002 |
| 266.4 | A′ | -0.248 | -0.417 | -0.498 | 0.000 | -0.027 | 0.000 |
| 268.1 | A′ | -0.063 | -0.280 | -0.231 | 0.000 | -0.159 | 0.000 |
| 272.5 | A′ | 0.250 | -0.035 | 0.256 | 0.000 | -0.175 | 0.000 |
| 272.9 | A″ | 0.000 | 0.000 | 0.000 | -0.031 | 0.000 | 0.182 |
| 275.4 | A′ | -0.350 | -0.596 | -0.538 | 0.000 | 0.089 | 0.000 |
| 300.8 | A′ | -0.007 | -0.479 | -0.163 | 0.000 | -0.028 | 0.000 |
| 303.0 | A′ | 0.198 | 0.897 | 0.689 | 0.000 | -0.289 | 0.000 |
| 313.7 | A″ | 0.000 | 0.000 | 0.000 | 0.001 | 0.000 | -0.116 |
| 317.6 | A′ | 0.417 | 0.041 | 0.048 | 0.000 | 0.112 | 0.000 |
| 318.7 | A′ | -0.041 | 0.078 | -0.267 | 0.000 | 0.109 | 0.000 |
| 330.4 | A′ | -0.619 | -0.618 | -0.634 | 0.000 | 0.012 | 0.000 |
| 333.1 | A″ | 0.000 | 0.000 | 0.000 | 0.085 | 0.000 | -0.220 |
| 341.3 | A′ | -0.135 | -0.228 | 0.116 | 0.000 | -0.181 | 0.000 |
| 355.9 | A′ | -0.158 | 0.202 | 0.042 | 0.000 | 0.122 | 0.000 |
| 357.0 | A″ | 0.000 | 0.000 | 0.000 | 0.281 | 0.000 | -0.249 |
| 367.4 | A′ | 0.139 | 0.242 | 0.033 | 0.000 | -0.031 | 0.000 |
| 380.3 | A′ | 0.318 | 1.106 | 0.496 | 0.000 | -0.148 | 0.000 |
| 401.9 | A″ | 0.000 | 0.000 | 0.000 | 0.163 | 0.000 | -0.539 |
| 421.1 | A″ | 0.000 | 0.000 | 0.000 | -0.445 | 0.000 | -0.331 |
| 451.4 | A″ | 0.000 | 0.000 | 0.000 | 0.100 | 0.000 | -0.140 |
| 459.7 | A″ | 0.000 | 0.000 | 0.000 | 0.008 | 0.000 | 0.465 |
| 464.6 | A′ | -0.284 | 0.698 | -0.018 | 0.000 | -0.111 | 0.000 |
| 465.1 | A″ | 0.000 | 0.000 | 0.000 | 0.566 | 0.000 | -0.098 |
| 480.8 | A″ | 0.000 | 0.000 | 0.000 | -0.231 | 0.000 | -0.268 |
| 488.8 | A″ | 0.000 | 0.000 | 0.000 | -0.427 | 0.000 | 0.055 |
| 498.6 | A′ | 0.540 | 1.014 | 0.971 | 0.000 | -0.533 | 0.000 |
| 501.2 | A′ | 0.307 | -0.403 | -0.329 | 0.000 | 0.154 | 0.000 |
| 506.7 | A″ | 0.000 | 0.000 | 0.000 | 0.016 | 0.000 | -0.677 |
| 516.6 | A″ | 0.000 | 0.000 | 0.000 | 0.437 | 0.000 | 0.134 |
| 520.0 | A′ | 0.101 | -0.373 | -0.609 | 0.000 | 0.482 | 0.000 |
| 522.3 | A′ | 0.210 | -0.165 | 0.869 | 0.000 | -0.812 | 0.000 |
| 529.4 | A″ | 0.000 | 0.000 | 0.000 | 0.026 | 0.000 | -0.153 |
| 530.7 | A′ | 0.863 | -0.248 | 0.628 | 0.000 | -0.601 | 0.000 |
| 548.4 | A″ | 0.000 | 0.000 | 0.000 | 0.002 | 0.000 | 0.057 |
| 555.9 | A′ | 0.317 | 0.234 | 0.618 | 0.000 | -0.059 | 0.000 |
| 559.3 | A″ | 0.000 | 0.000 | 0.000 | -0.142 | 0.000 | -0.064 |
| 560.8 | A′ | 0.205 | -0.198 | -1.341 | 0.000 | -0.286 | 0.000 |
| 564.6 | A″ | 0.000 | 0.000 | 0.000 | -0.112 | 0.000 | -0.080 |
| 580.9 | A′ | -0.452 | -1.612 | -1.291 | 0.000 | 0.106 | 0.000 |
| 582.8 | A′ | 0.614 | 1.164 | 1.215 | 0.000 | 0.457 | 0.000 |
| 588.3 | A′ | -0.493 | -0.846 | -0.009 | 0.000 | -0.316 | 0.000 |
| 592.0 | A″ | 0.000 | 0.000 | 0.000 | 0.004 | 0.000 | -0.183 |
| 593.7 | A′ | 0.241 | -0.336 | 0.732 | 0.000 | -0.030 | 0.000 |
| 611.0 | A′ | 0.196 | 0.022 | 0.403 | 0.000 | -0.170 | 0.000 |
| 611.7 | A′ | 0.638 | 0.954 | 0.982 | 0.000 | 0.568 | 0.000 |
| 615.7 | A″ | 0.000 | 0.000 | 0.000 | 0.284 | 0.000 | -0.640 |
| 619.2 | A″ | 0.000 | 0.000 | 0.000 | 0.067 | 0.000 | 0.450 |
| 620.8 | A′ | 0.963 | 0.240 | 0.398 | 0.000 | 0.183 | 0.000 |
| 639.8 | A′ | 0.106 | -0.381 | 0.149 | 0.000 | -0.484 | 0.000 |
| 641.4 | A″ | 0.000 | 0.000 | 0.000 | -0.218 | 0.000 | -0.150 |
| 675.4 | A′ | 1.272 | 1.322 | 0.433 | 0.000 | 0.962 | 0.000 |
| 693.8 | A′ | 2.314 | 1.717 | 1.882 | 0.000 | 0.370 | 0.000 |
| 704.1 | A′ | 0.397 | -0.487 | 0.015 | 0.000 | 0.141 | 0.000 |
| 704.8 | A″ | 0.000 | 0.000 | 0.000 | 0.323 | 0.000 | -0.052 |
| 709.6 | A′ | -0.835 | -0.470 | -0.410 | 0.000 | -0.068 | 0.000 |
| 714.1 | A″ | 0.000 | 0.000 | 0.000 | 0.122 | 0.000 | -0.011 |
| 744.9 | A′ | -0.727 | -0.718 | -0.502 | 0.000 | 0.027 | 0.000 |
| 768.0 | A′ | 0.098 | -0.109 | 0.526 | 0.000 | -0.366 | 0.000 |
| 776.3 | A′ | -0.144 | -0.265 | 0.157 | 0.000 | 0.488 | 0.000 |
| 968.3 | A″ | 0.000 | -0.001 | 0.001 | 0.654 | 0.000 | 1.119 |
| 985.6 | A′ | 0.162 | 0.484 | -0.094 | 0.000 | -0.106 | 0.000 |
| 1036.2 | A′ | -2.157 | -2.173 | -1.422 | 0.000 | 0.405 | 0.000 |
| 1138.5 | A″ | 0.000 | 0.000 | 0.000 | 0.140 | 0.000 | -0.641 |
| 1150.6 | A′ | 0.993 | 2.599 | 2.588 | 0.000 | 0.118 | 0.000 |
| 1317.9 | A″ | 0.000 | 0.000 | 0.000 | -0.329 | 0.000 | -0.699 |
| 1325.2 | A′ | 0.404 | -0.091 | 1.666 | -0.001 | -0.554 | 0.000 |
| 2408.3 | A′ | 1.225 | 1.913 | 4.017 | -0.001 | 0.408 | 0.000 |
| 2408.6 | A′ | -0.734 | 0.446 | -2.431 | 0.001 | -0.790 | 0.000 |

### The lines of a powder

A powder sees only a tensor's mean a and its anisotropy γ, summed in squares over any partners. The activity, here for each primitive cell, is 45a² + 7γ², and the depolarisation ratio is 3γ²/(45a² + 4γ²), which is 0.75 unless the mode keeps the whole symmetry. For the strongest line, at 108 cm⁻¹ (A′), a² = 0.2883 and γ² = 0.8891 Å⁴/amu, so 45a² + 7γ² = 19.20. A line's area is the activity times (ν₀ − ν)⁴ (n + 1)/ν, where ν₀ is the laser's 18,797 cm⁻¹ and n is the mode's occupation, here 1.475 at 300 K. These modes include polar ones. Light that is sent straight back makes a wave along its own path, whose field mixes those modes and moves some of their scattering to other frequencies. So the waves were found for 300 directions, and each one's scattering was shared among the modes that it is made of, with a weight of 1/(1 + (Δ/15 cm⁻¹)⁴) for its distance Δ from each. That usually lowers a polar line's activity, and mixing can raise it. The depolarisation ratios are those of the plain tensors. For this line the activity that is seen becomes 18.90. As the share of the light that is sent straight back, this line's is 52.3 × 10⁻⁹ per cm and steradian.

| cm⁻¹ | Symmetry | a² | γ² | Activity (Å⁴/amu) | Activity seen | Depolarisation | Area (strongest = 100) | Kinetic energy and motion |
| --- | --- | --- | --- | --- | --- | --- | --- | --- |
| 33.2 | A″ | 0 | 0.0063 | 0.0443 | 0.0464 | 0.75 | 2.2 | N 91%; shifts N₂ groups |
| 36.4 | A′ | 0.0003 | 0.0045 | 0.0466 | 0.0461 | 0.40 | 1.8 | N 88%; shifts N₂ groups |
| 43.3 | A″ | 0 | 0.270 | 1.89 | 1.93 | 0.75 | 55.5 | O 35%, N 25%, S 17% |
| 46.6 | A′ | 0.0843 | 0.0248 | 3.97 | 3.70 | 0.02 | 92.7 | O 31%, N 24%, S 21% |
| 51.1 | A″ | 0 | 0.316 | 2.21 | 2.47 | 0.75 | 52.0 | N 43%, O 24%, Sn 15% |
| 51.3 | A′ | 0.0728 | 0.185 | 4.58 | 4.62 | 0.14 | 96.2 | N 30%, O 28%, S 19% |
| 59.6 | A″ | 0 | 0.440 | 3.08 | 3.00 | 0.75 | 47.1 | N 76% |
| 60.1 | A′ | 0.0206 | 0.0512 | 1.29 | 1.56 | 0.14 | 24.1 | N 48%, O 25%, S 19% |
| 69.1 | A″ | 0 | 0.0537 | 0.376 | 0.507 | 0.75 | 6.0 | O 49%, N 33% |
| 69.8 | A′ | 0.0025 | 0.0944 | 0.775 | 0.761 | 0.58 | 8.9 | N 35%, O 28%, S 28% |
| 71.6 | A″ | 0 | 0.378 | 2.65 | 2.59 | 0.75 | 28.9 | N 62%, O 18%; turns N₂ groups |
| 75.3 | A′ | 0.167 | 0.0740 | 8.02 | 8.24 | 0.03 | 83.9 | O 33%, Sn 25%, S 17% |
| 78.1 | A″ | 0 | 0.463 | 3.24 | 3.26 | 0.75 | 31.1 | N 47%, Sn 18%, Co 16% |
| 82.6 | A′ | 0.0293 | 0.445 | 4.43 | 4.43 | 0.43 | 38.0 | N 74%; shifts N₂ groups |
| 84.3 | A″ | 0 | 0.0342 | 0.240 | 0.256 | 0.75 | 2.1 | O 28%, N 27%, Sn 22% |
| 90.5 | A″ | 0 | 0.186 | 1.30 | 1.27 | 0.75 | 9.3 | O 36%, Co 28%, N 21% |
| 95.0 | A′ | 0.185 | 0.114 | 9.11 | 8.79 | 0.04 | 58.4 | N 50%, Sn 24% |
| 100.8 | A′ | 0.0187 | 0.0444 | 1.15 | 1.40 | 0.13 | 8.4 | O 43%, Sn 31% |
| 102.3 | A″ | 0 | 0.493 | 3.45 | 3.39 | 0.75 | 19.7 | N 56%, O 17%, Sn 15% |
| 107.9 | A′ | 0.288 | 0.889 | 19.2 | 18.9 | 0.16 | 100.0 | Sn 42%, N 39% |
| 113.9 | A″ | 0 | 0.133 | 0.934 | 0.974 | 0.75 | 4.7 | Sn 71%, O 17% |
| 114.6 | A″ | 0 | 0.178 | 1.24 | 1.24 | 0.75 | 5.9 | Sn 68%, O 23% |
| 120.9 | A′ | 0.0436 | 0.853 | 7.93 | 7.92 | 0.48 | 34.2 | N 56%, Sn 22% |
| 123.5 | A′ | 0.0642 | 0.166 | 4.05 | 4.20 | 0.14 | 17.5 | Sn 51%, N 24% |
| 127.3 | A″ | 0 | 0.0671 | 0.470 | 0.487 | 0.75 | 1.9 | Sn 85% |
| 127.8 | A′ | 0.0482 | 0.205 | 3.61 | 3.31 | 0.21 | 13.0 | O 88% |
| 130.1 | A′ | 0.0016 | 0.0338 | 0.309 | 0.330 | 0.49 | 1.3 | Sn 87% |
| 134.9 | A″ | 0 | 0.264 | 1.85 | 1.83 | 0.75 | 6.5 | Sn 73%, O 17% |
| 135.6 | A′ | 0 | 0.120 | 0.841 | 0.858 | 0.75 | 3.0 | Sn 78% |
| 142.3 | A″ | 0 | 0.0355 | 0.249 | 0.249 | 0.75 | 0.8 | Sn 87% |
| 146.8 | A′ | 0.110 | 0.0545 | 5.31 | 5.25 | 0.03 | 16.2 | O 47%, Sn 44% |
| 156.9 | A″ | 0 | 0.826 | 5.78 | 5.70 | 0.75 | 15.7 | O 60%, Sn 32% |
| 158.7 | A″ | 0 | 0.139 | 0.972 | 1.47 | 0.75 | 4.0 | Co 40%, O 36% |
| 163.5 | A′ | 0.0173 | 0.426 | 3.76 | 3.64 | 0.52 | 9.3 | Co 39%, S 26%, Sn 24% |
| 164.7 | A″ | 0 | 0.330 | 2.31 | 2.24 | 0.75 | 5.7 | Sn 39%, O 27%, Co 25% |
| 169.0 | A″ | 0 | 0.192 | 1.34 | 1.27 | 0.75 | 3.1 | O 47%, Co 23%, Sn 20% |
| 170.8 | A′ | 0.0009 | 0.581 | 4.11 | 4.09 | 0.74 | 9.8 | Sn 65%, O 17% |
| 176.4 | A′ | 0.0080 | 0.198 | 1.74 | 1.45 | 0.52 | 3.3 | Sn 54%, O 31% |
| 179.0 | A″ | 0 | 0.110 | 0.770 | 0.820 | 0.75 | 1.8 | Sn 58%, Co 27% |
| 187.7 | A′ | 0.266 | 2.14 | 27.0 | 25.8 | 0.31 | 52.6 | O 59%, S 26%; turns SO₂ groups |
| 198.8 | A′ | 0.116 | 0.0506 | 5.58 | 4.93 | 0.03 | 9.1 | O 46%, Sn 41% |
| 217.0 | A′ | 0.0187 | 0.651 | 5.40 | 4.36 | 0.57 | 7.0 | O 70%, Sn 20% |
| 219.9 | A′ | 0.0295 | 0.0288 | 1.53 | 2.46 | 0.06 | 3.9 | Sn 46%, O 38% |
| 233.1 | A″ | 0 | 0.0288 | 0.202 | 0.229 | 0.75 | 0.3 | O 82%; turns SO₄ groups |
| 238.9 | A′ | 0.0770 | 0.0762 | 4.00 | 5.18 | 0.06 | 7.1 | O 62%, Sn 26% |
| 242.7 | A′ | 0.0515 | 0.118 | 3.14 | 1.68 | 0.13 | 2.3 | O 56%, Sn 39% |
| 247.8 | A′ | 0.0575 | 0.350 | 5.04 | 4.07 | 0.26 | 5.3 | O 54%, Sn 40% |
| 249.4 | A″ | 0 | 0.0738 | 0.517 | 0.643 | 0.75 | 0.8 | O 94% |
| 249.6 | A′ | 0.0405 | 0.486 | 5.22 | 4.46 | 0.39 | 5.7 | O 55%, Co 33% |
| 251.3 | A′ | 0.0100 | 0.0114 | 0.532 | 1.93 | 0.07 | 2.4 | Sn 47%, O 46% |
| 253.9 | A″ | 0 | 0.114 | 0.795 | 0.913 | 0.75 | 1.1 | O 88% |
| 257.7 | A″ | 0 | 0.0100 | 0.0700 | 0.206 | 0.75 | 0.3 | O 72%, Sn 21% |
| 260.7 | A′ | 0.0571 | 0.228 | 4.16 | 4.36 | 0.20 | 5.2 | O 93% |
| 262.6 | A″ | 0 | 0.0091 | 0.0636 | 1.36 | 0.75 | 1.6 | O 94% |
| 266.3 | A″ | 0 | 0.0221 | 0.155 | 0.282 | 0.75 | 0.3 | O 90% |
| 266.4 | A′ | 0.150 | 0.0510 | 7.12 | 3.70 | 0.02 | 4.3 | Sn 47%, O 44% |
| 268.1 | A′ | 0.0366 | 0.115 | 2.45 | 2.41 | 0.16 | 2.8 | O 70%, Sn 19% |
| 272.5 | A′ | 0.0247 | 0.175 | 2.34 | 2.80 | 0.29 | 3.1 | O 75% |
| 272.9 | A″ | 0 | 0.102 | 0.715 | 1.92 | 0.75 | 2.1 | O 71% |
| 275.4 | A′ | 0.245 | 0.0733 | 11.5 | 10.4 | 0.02 | 11.5 | O 38%, S 32%, Sn 18% |
| 300.8 | A′ | 0.0468 | 0.176 | 3.33 | 3.76 | 0.19 | 3.6 | O 57%, Sn 26%, S 16% |
| 303.0 | A′ | 0.354 | 0.637 | 20.4 | 19.5 | 0.10 | 18.6 | S 39%, O 26%, Co 19% |
| 313.7 | A″ | 0 | 0.0401 | 0.281 | 0.279 | 0.75 | 0.3 | Sn 83%, O 15% |
| 317.6 | A′ | 0.0284 | 0.177 | 2.52 | 1.92 | 0.27 | 1.7 | Sn 52%, O 33% |
| 318.7 | A′ | 0.0059 | 0.128 | 1.16 | 2.06 | 0.49 | 1.8 | Sn 47%, O 41% |
| 330.4 | A′ | 0.389 | 0.0007 | 17.5 | 13.4 | 0.00 | 11.2 | Sn 71%, O 22% |
| 333.1 | A″ | 0 | 0.167 | 1.17 | 2.48 | 0.75 | 2.1 | Sn 63%, O 29% |
| 341.3 | A′ | 0.0068 | 0.193 | 1.66 | 2.26 | 0.54 | 1.8 | O 76%, Sn 19% |
| 355.9 | A′ | 0.0008 | 0.142 | 1.03 | 1.04 | 0.70 | 0.8 | O 88% |
| 357.0 | A″ | 0 | 0.423 | 2.96 | 2.91 | 0.75 | 2.2 | O 88%; turns SO₃ groups |
| 367.4 | A′ | 0.0190 | 0.0355 | 1.10 | 1.07 | 0.11 | 0.8 | O 86% |
| 380.3 | A′ | 0.410 | 0.578 | 22.5 | 23.6 | 0.08 | 16.1 | S 48%, Co 27%, O 22% |
| 401.9 | A″ | 0 | 0.952 | 6.67 | 6.50 | 0.75 | 4.1 | S 62%, Co 22% |
| 421.1 | A″ | 0 | 0.922 | 6.45 | 6.37 | 0.75 | 3.8 | O 92%; stretches Sn–O |
| 451.4 | A″ | 0 | 0.0888 | 0.622 | 1.76 | 0.75 | 0.9 | O 91%; stretches Sn–O |
| 459.7 | A″ | 0 | 0.650 | 4.55 | 4.40 | 0.75 | 2.3 | O 97%; stretches Sn–O |
| 464.6 | A′ | 0.0174 | 0.811 | 6.46 | 5.76 | 0.60 | 3.0 | O 78%, S 21%; bends SO₃ groups |
| 465.1 | A″ | 0 | 0.989 | 6.93 | 4.71 | 0.75 | 2.4 | O 85%; stretches Sn–O |
| 480.8 | A″ | 0 | 0.374 | 2.62 | 3.69 | 0.75 | 1.8 | O 93%; bends SO₄ groups |
| 488.8 | A″ | 0 | 0.557 | 3.90 | 4.95 | 0.75 | 2.4 | O 93%; stretches Sn–O |
| 498.6 | A′ | 0.709 | 1.06 | 39.3 | 36.9 | 0.09 | 17.3 | O 88%; stretches Sn–O |
| 501.2 | A′ | 0.0200 | 0.527 | 4.59 | 4.83 | 0.53 | 2.2 | O 98%; bends SO₄ groups |
| 506.7 | A″ | 0 | 1.38 | 9.64 | 9.16 | 0.75 | 4.2 | O 95%; stretches Sn–O |
| 516.6 | A″ | 0 | 0.627 | 4.39 | 4.79 | 0.75 | 2.1 | O 94%; stretches Sn–O |
| 520.0 | A′ | 0.0864 | 1.09 | 11.5 | 14.7 | 0.40 | 6.5 | O 75%, S 25%; bends SO₂ groups |
| 522.3 | A′ | 0.0926 | 2.80 | 23.8 | 20.4 | 0.55 | 9.0 | O 89%; stretches Sn–O |
| 529.4 | A″ | 0 | 0.0724 | 0.507 | 4.37 | 0.75 | 1.9 | O 92%; stretches Sn–O |
| 530.7 | A′ | 0.172 | 2.11 | 22.5 | 20.5 | 0.39 | 8.8 | O 90%; stretches Sn–O |
| 548.4 | A″ | 0 | 0.0096 | 0.0673 | 3.13 | 0.75 | 1.3 | O 93%; stretches Sn–O |
| 555.9 | A′ | 0.152 | 0.133 | 7.76 | 9.88 | 0.05 | 4.0 | O 96%; stretches Sn–O |
| 559.3 | A″ | 0 | 0.0729 | 0.510 | 2.78 | 0.75 | 1.1 | O 94%; stretches Sn–O |
| 560.8 | A′ | 0.197 | 2.18 | 24.1 | 10.4 | 0.37 | 4.2 | O 76%, S 22%; bends SO₃ groups |
| 564.6 | A″ | 0 | 0.0570 | 0.399 | 0.431 | 0.75 | 0.2 | O 95%; stretches Sn–O |
| 580.9 | A′ | 1.25 | 1.11 | 64.0 | 44.3 | 0.05 | 16.9 | O 86%; stretches Sn–O |
| 582.8 | A′ | 0.996 | 0.961 | 51.5 | 40.7 | 0.06 | 15.5 | O 96%; bends SO₄ groups |
| 588.3 | A′ | 0.202 | 0.830 | 14.9 | 19.6 | 0.20 | 7.3 | O 77%, S 22%; bends SO₄ groups |
| 592.0 | A″ | 0 | 0.100 | 0.701 | 3.36 | 0.75 | 1.3 | O 93%; stretches Sn–O |
| 593.7 | A′ | 0.0451 | 0.860 | 8.05 | 7.80 | 0.47 | 2.9 | O 86%; stretches Sn–O |
| 611.0 | A′ | 0.0428 | 0.196 | 3.30 | 10.2 | 0.22 | 3.7 | O 96%; stretches Sn–O |
| 611.7 | A′ | 0.736 | 1.08 | 40.6 | 27.8 | 0.09 | 9.9 | O 89%; stretches Sn–O |
| 615.7 | A″ | 0 | 1.47 | 10.3 | 11.3 | 0.75 | 4.0 | O 77%, S 20%; bends SO₄ groups |
| 619.2 | A″ | 0 | 0.622 | 4.36 | 9.42 | 0.75 | 3.3 | O 95%; stretches Sn–O |
| 620.8 | A′ | 0.285 | 0.533 | 16.5 | 17.0 | 0.11 | 5.9 | O 97%; stretches Sn–O |
| 639.8 | A′ | 0.0018 | 0.962 | 6.82 | 14.8 | 0.73 | 5.0 | O 96%; stretches Sn–O |
| 641.4 | A″ | 0 | 0.210 | 1.47 | 6.11 | 0.75 | 2.1 | O 99%; stretches Sn–O |
| 675.4 | A′ | 1.02 | 3.52 | 70.5 | 24.4 | 0.18 | 7.7 | O 89%; stretches Sn–O |
| 693.8 | A′ | 3.88 | 0.696 | 180 | 156 | 0.01 | 47.5 | O 91%; stretches Sn–O |
| 704.1 | A′ | 0.0006 | 0.648 | 4.57 | 15.6 | 0.74 | 4.7 | O 68%, S 29% |
| 704.8 | A″ | 0 | 0.321 | 2.25 | 3.36 | 0.75 | 1.0 | O 95%; stretches Sn–O |
| 709.6 | A′ | 0.327 | 0.173 | 15.9 | 14.8 | 0.03 | 4.4 | O 97%; stretches Sn–O |
| 714.1 | A″ | 0 | 0.0450 | 0.315 | 0.473 | 0.75 | 0.1 | O 97%; stretches Sn–O |
| 744.9 | A′ | 0.421 | 0.0508 | 19.3 | 15.0 | 0.01 | 4.2 | O 87%; stretches Sn–O |
| 768.0 | A′ | 0.0295 | 0.716 | 6.34 | 7.04 | 0.51 | 1.9 | O 96%; stretches Sn–O |
| 776.3 | A′ | 0.0070 | 0.855 | 6.30 | 5.91 | 0.69 | 1.6 | O 98%; stretches Sn–O |
| 968.3 | A″ | 0 | 5.04 | 35.3 | 34.1 | 0.75 | 6.8 | O 59%, S 41%; stretches S–O out of phase |
| 985.6 | A′ | 0.0339 | 0.285 | 3.52 | 3.38 | 0.32 | 0.7 | O 74%, S 26%; stretches S–O |
| 1036.2 | A′ | 3.68 | 1.04 | 173 | 174 | 0.02 | 31.9 | O 90%; stretches S–O |
| 1138.5 | A″ | 0 | 1.29 | 9.05 | 15.5 | 0.75 | 2.5 | O 57%, S 42%; stretches S–O out of phase |
| 1150.6 | A′ | 4.24 | 2.60 | 209 | 197 | 0.04 | 31.6 | O 77%, S 23%; stretches S–O symmetrically |
| 1317.9 | A″ | 0 | 1.79 | 12.5 | 14.3 | 0.75 | 1.9 | O 57%, S 43%; stretches S–O out of phase |
| 1325.2 | A′ | 0.435 | 3.38 | 43.2 | 40.2 | 0.31 | 5.3 | O 56%, S 44%; stretches S–O out of phase |
| 2408.3 | A′ | 5.69 | 6.85 | 304 | 303 | 0.07 | 17.2 | N 100%; stretches N–N |
| 2408.6 | A′ | 0.821 | 8.15 | 94.0 | 94.7 | 0.35 | 5.4 | N 100%; stretches N–N |

The Raman tensors are static ones, which hold for a laser well below the crystal's electronic transitions. On its k-mesh, r²SCAN+rVV10+U gives a gap of 1.56 eV and a smallest direct gap of 1.85 eV. The HSE06 run for the field gives a gap of 2.06 eV on its own mesh. The laser's 2.33 eV is above every gap calculated here, so the crystal is likely to absorb the light and scatter it resonantly.

These gaps are only a guide to where absorption starts, since semilocal functionals tend to make gaps too small, a k-mesh can miss the band edges, and excitons are left out. The modes' frequencies and symmetries don't depend on the laser, but the strengths are those of scattering far from resonance, and a spectrum measured with this laser may have different ones.

A band gap doesn't give the energies of any transitions within the d shell of Co, which can lie below it. One near the laser's energy could change the lines' strengths.

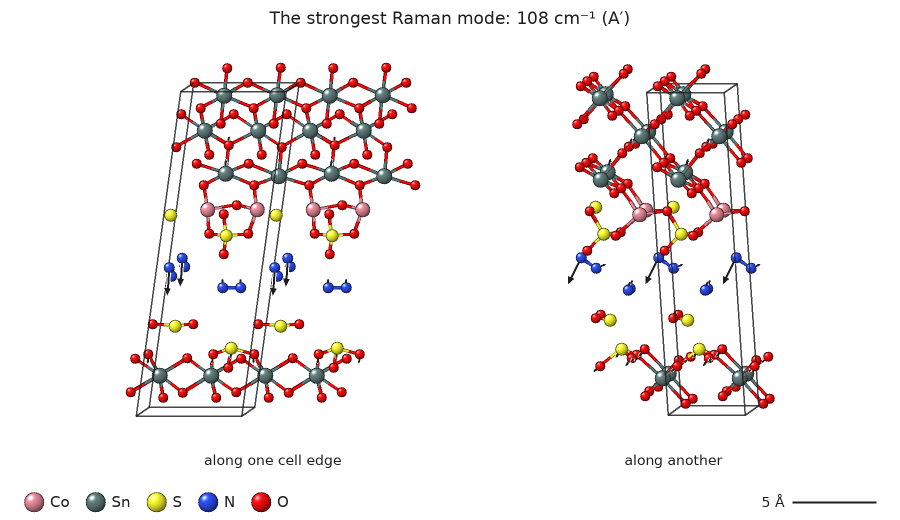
The strongest Raman mode of polymorph S6 of CoSn4S2N2O12, at 108 cm⁻¹ (A′). Its kinetic energy and motion: Sn 42%, N 39%. The arrows give the atoms' displacements, much enlarged and seen along two edges of the cell. Those under 15% of the largest are left out.

With each line a Lorentzian of 6 cm⁻¹, an assumed width, the spectrum's peaks are as follows, in % of the tallest.

| cm⁻¹ | Height |
| --- | --- |
| 47 | 86.9 |
| 51 | 100.0 |
| 60 | 52.6 |
| 76 | 66.9 |
| 95 | 40.8 |
| 108 | 59.8 |
| 121 | 29.9 |
| 134 | 10.1 |
| 147 | 11.5 |
| 157 | 13.2 |
| 164 | 12.0 |
| 170 | 10.2 |
| 176 | 6.7 |
| 188 | 28.4 |
| 198 | 7.4 |
| 218 | 5.6 |
| 239 | 5.5 |
| 249 | 7.9 |
| 261 | 5.6 |
| 267 | 6.2 |
| 275 | 8.6 |
| 303 | 11.2 |
| 318 | 2.8 |
| 330 | 6.8 |
| 341 | 1.8 |
| 357 | 1.9 |
| 368 | 1.2 |
| 380 | 8.5 |
| 402 | 2.4 |
| 421 | 2.2 |
| 452 | 1.0 |
| 465 | 3.3 |
| 481 | 1.7 |
| 490 | 2.5 |
| 499 | 10.3 |
| 506 | 4.3 |
| 522 | 8.2 |
| 530 | 6.6 |
| 549 | 1.7 |
| 557 | 3.6 |
| 560 | 3.9 |
| 582 | 16.2 |
| 612 | 8.6 |
| 620 | 6.2 |
| 640 | 3.8 |
| 676 | 4.7 |
| 694 | 24.8 |
| 704 | 5.4 |
| 709 | 4.0 |
| 745 | 2.3 |
| 768 | 1.2 |
| 776 | 1.0 |
| 968 | 3.5 |
| 986 | 0.5 |
| 1036 | 16.3 |
| 1139 | 2.3 |
| 1150 | 16.2 |
| 1318 | 1.4 |
| 1325 | 2.9 |
| 2408 | 11.5 |

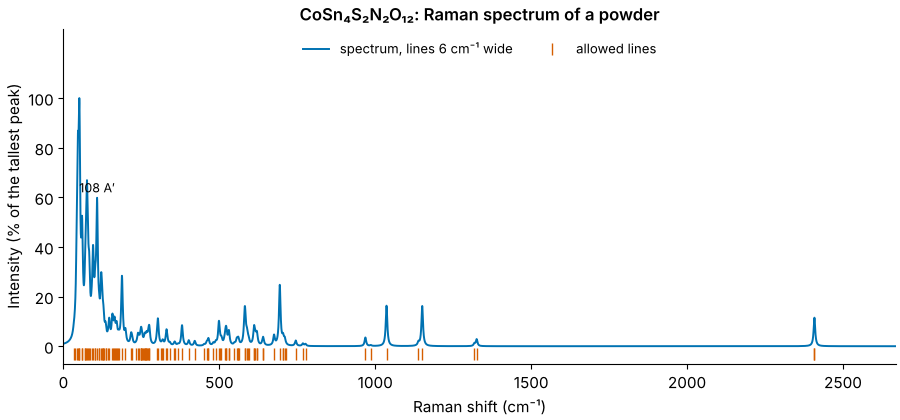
The Stokes Raman spectrum of a powder of polymorph S6 of CoSn4S2N2O12, for a laser at 532 nm and 300 K, with resonance left out, with an assumed width of 6 cm⁻¹. The ticks mark every real line that symmetry allows.

### Error bars

Strong modes were repeated from a mesh of 5×4×1, which returned:

| cm⁻¹ | Symmetry | Q | At +Q | At −Q |
| --- | --- | --- | --- | --- |
| 693.8 | A′ | 0.2681 | 3.275444 3.557129 2.832493 -0.001461 -0.014660 -0.000072 | 3.247147 3.537153 2.811287 -0.001112 -0.019430 -0.000017 |
| 59.6 | A″ | 0.1930 | 3.259505 3.545824 2.820947 -0.002798 -0.017401 -0.000358 | 3.259505 3.545817 2.820948 0.000290 -0.017401 0.000280 |

For the mode at 694 cm⁻¹ (A′), the tensor above, which is averaged over the symmetry, has a summed square of 12.12 Å⁴/amu. Times (8πQ/V)², with V = 590.01 Å³, that is 0.00158 for the change in ε∞. The repeat gives 0.001695, which differs by 8%, rounded up. For the mode at 60 cm⁻¹ (A″), the tensor above, which is averaged over the symmetry, has a summed square of 0.2931 Å⁴/amu. Times (8πQ/V)², with V = 590.01 Å³, that is 1.981e-05 for the change in ε∞. The repeat gives 1.988e-05, which differs by 1%, rounded up. The areas are uncertain by about as much.

The error bars are numerical, and rounded up. They leave out the functional's own error, which is usually the larger, and all effects of temperature.


```
Our DFT code, HSE06 with spin, ε∞ of a frozen mode: 42 atoms (Cm at rest), 3×3×1 k-points, 500 eV, 3.5 min (median of 246 runs) on one NVIDIA H100 GPU
Our DFT code, HSE06 with spin, ε∞ of a frozen mode, from a finer mesh: 42 atoms (Cm at rest), 5×4×1 k-points, 500 eV, 7.3 min (median of 4 runs) on one NVIDIA H100 GPU
```

### Limits

The polarisability is the static one. Widths are assumed, and overtones and longitudinal lines are left out.

## Optical properties of CoSn4S2N2O12 in polymorph S6

It is one ordered structure, in space group P1.

#### Set-up

The cell has 42 atoms, and these vectors in Å, which fix the axes x, y and z and all fractional coordinates: a₁ = (4.6769, -0.0007, 0.0029); a₂ = (0.0013, 6.4157, 0.0039); a₃ = (0.6610, 3.1803, 19.6539). The ground state is that of r²SCAN+rVV10 in VASP, at 600 eV on a 4×3×1 mesh, with 334 valence electrons. A Hubbard U − J of 2.4 eV on the d shell of Co is added, as calculated in VASP for this composition, chosen within the range tried to match HSE06's moment, and the structure is kept as it was relaxed, without a U and with the relaxation's own spins. The spins are in the lowest collinear order that was found for a cell of 42 atoms, with opposed sublattices.

```
       N       E                     dE             d eps       ncg     rms          rms(c)
DAV:   1     0.116725301746E+05    0.11673E+05   -0.69244E+04  9408   0.102E+04
DAV:   2     0.519352603986E+04   -0.64790E+04   -0.53869E+04  6296   0.243E+03
DAV:   3     0.143283003606E+04   -0.37607E+04   -0.35047E+04  7896   0.861E+02
DAV:   4     0.499759343588E+02   -0.13829E+04   -0.12797E+04 11304   0.749E+02
DAV:   5    -0.394201819316E+03   -0.44418E+03   -0.40278E+03 11456   0.598E+02
DAV:   6    -0.567194328995E+03   -0.17299E+03   -0.16193E+03 11632   0.396E+02    0.743E+01
DAV:   7    -0.486098512940E+03    0.81096E+02   -0.57506E+02 11648   0.343E+02    0.495E+01
DAV:   8    -0.485079662993E+03    0.10188E+01   -0.99209E+01 11192   0.183E+02    0.391E+01
DAV:   9    -0.484053933109E+03    0.10257E+01   -0.82160E+01 11608   0.182E+02    0.185E+01
DAV:  10    -0.485723019678E+03   -0.16691E+01   -0.20655E+01 11352   0.503E+01    0.214E+01
DAV:  11    -0.486011828282E+03   -0.28881E+00   -0.19301E+00 11616   0.182E+01    0.298E+01
DAV:  12    -0.484842503443E+03    0.11693E+01   -0.59378E+00 11168   0.481E+01    0.796E+00
DAV:  13    -0.484992138124E+03   -0.14963E+00   -0.15515E+00 11312   0.948E+00    0.556E+00
DAV:  14    -0.485004341274E+03   -0.12203E-01   -0.10532E-01 11496   0.327E+00    0.514E+00
DAV:  15    -0.485014701268E+03   -0.10360E-01   -0.27334E-02 11440   0.394E+00    0.377E+00
DAV:  16    -0.485020735414E+03   -0.60341E-02   -0.42067E-02 11504   0.565E+00    0.229E+00
DAV:  17    -0.485016401647E+03    0.43338E-02   -0.17749E-02 11648   0.268E+00    0.155E+00
DAV:  18    -0.485016735501E+03   -0.33385E-03   -0.63713E-03 11648   0.182E+00    0.942E-01
DAV:  19    -0.485015514174E+03    0.12213E-02   -0.10134E-02 11528   0.328E+00    0.174E-01
DAV:  20    -0.485016785501E+03   -0.12713E-02   -0.10378E-02 11648   0.136E+00    0.276E-01
DAV:  21    -0.485017187277E+03   -0.40178E-03   -0.12928E-03 11576   0.701E-01    0.311E-01
DAV:  22    -0.485017903548E+03   -0.71627E-03   -0.77725E-04  9776   0.945E-01    0.241E-01
DAV:  23    -0.485018497964E+03   -0.59442E-03   -0.20621E-03 10456   0.184E+00    0.276E-01
DAV:  24    -0.485018870140E+03   -0.37218E-03   -0.14176E-03 11472   0.560E-01    0.104E-01
DAV:  25    -0.485018963996E+03   -0.93856E-04   -0.15466E-04  8432   0.227E-01    0.580E-02
DAV:  26    -0.485019087302E+03   -0.12331E-03   -0.74523E-05  5288   0.209E-01    0.425E-02
DAV:  27    -0.485019242378E+03   -0.15508E-03   -0.18756E-04  5496   0.349E-01    0.762E-02
DAV:  28    -0.485019324004E+03   -0.81625E-04   -0.15469E-04  5800   0.318E-01    0.953E-02
DAV:  29    -0.485019367150E+03   -0.43147E-04   -0.15703E-04  6584   0.196E-01    0.809E-02
DAV:  30    -0.485019388597E+03   -0.21447E-04   -0.19896E-04  6296   0.146E-01    0.389E-02
DAV:  31    -0.485019394165E+03   -0.55685E-05   -0.22482E-05  4560   0.113E-01
   1 F= -.48501939E+03 E0= -.48501939E+03  d E =-.703147E-11  mag=     0.0000
```

Its density was then held while many empty bands were found on other meshes. ε₂ is the sum of the squared dipoles of all the vertical transitions at each energy, broadened by Gaussians of 0.1 eV, since tetrahedra need too much memory in so large a cell. This treats electrons and holes as independent, so it has no excitons, no local fields and no transitions that need a phonon. These are the optical run's main settings.

```
ENCUT = 600
NBANDS = 340
ISMEAR = 0
SIGMA = 0.1
ISPIN = 2
LDAU = True
LDAUL = -1 -1 -1 2 -1
LDAUU = 0.0 0.0 0.0 2.4 0.0
METAGGA = R2SCAN
LUSE_VDW = True
BPARAM = 11.95
CPARAM = 0.0093
ICHARG = 11
LOPTICS = True
OMEGAMAX = 120
NEDOS = 12001
CSHIFT = 1e-06
```

#### Convergence

Both meshes are moved off Γ by half a step, along each axis that has more than one point. A point that lies right on a light band's edge gives that edge too much weight, and here the edge is at Γ.

On the 4×3×1 mesh VASP's real part begins with the static tensor:

```
  frequency dependent      REAL DIELECTRIC FUNCTION (independent particle, no local field effects) density-density
     E(ev)        X           Y           Z
    0.000000    3.419802    3.777409    3.421701
```

On the 5×4×1 mesh VASP's real part begins with the static tensor:

```
  frequency dependent      REAL DIELECTRIC FUNCTION (independent particle, no local field effects) density-density
     E(ev)        X           Y           Z
    0.000000    3.424017    3.779011    3.427045
```

| Mesh | Distinct points | Bands | Complete to (eV) | Least direct gap (eV) | ε₁(0) along x | Along y | Along z | Mean |
| --- | --- | --- | --- | --- | --- | --- | --- | --- |
| 4×3×1 | 6 | 352 | 25.83 | 1.976 | 3.420 | 3.777 | 3.421 | 3.539 |
| 5×4×1 | 10 | 352 | 25.85 | 1.817 | 3.424 | 3.779 | 3.427 | 3.543 |

A run is complete up to its top band's lowest level, measured from the valence top. VASP rounds the number of bands up to suit its processors, so two meshes can have unlike numbers. The finer mesh is the one used from here on. As a check, the static limit was also summed directly from the dipoles at the mesh's points, as ε = 1 + (8π e²/V) Σ w r²/ΔE, where r² is the squared dipole as a mean over x, y and z, with e² = 14.400 eV Å, V = 589.66 Å³ and w each point's weight with its spins. That gives 3.543, against 3.543 from VASP. Up to 23 eV, where both runs are complete, this sum is 3.435 on the coarser mesh and 3.439 on the finer. The table shows how this sum and the oscillator strengths build up with the transitions' energy.

| Up to (eV) | ε₁(0) so far | Electrons' worth of strength |
| --- | --- | --- |
| 2 | 1.022 | 0.03 |
| 3 | 1.081 | 0.21 |
| 4 | 1.225 | 0.99 |
| 5 | 1.406 | 2.56 |
| 6 | 1.620 | 5.31 |
| 7 | 1.816 | 8.87 |
| 8 | 2.009 | 13.50 |
| 9 | 2.220 | 20.07 |
| 10 | 2.436 | 28.42 |
| 12 | 2.778 | 45.57 |
| 14 | 2.991 | 60.90 |
| 16 | 3.171 | 78.08 |
| 18 | 3.295 | 93.30 |
| 20 | 3.373 | 105.35 |
| 22 | 3.421 | 114.29 |
| 24 | 3.454 | 121.80 |
| 26 | 3.480 | 128.55 |
| 28 | 3.496 | 133.60 |
| 30 | 3.507 | 137.61 |
| all | 3.543 | 161.32 |

A complete set of bands would give about the cell's 334 electrons, so 173 are missing, all in transitions above 25.85 eV. One electron's strength at the energy ΔE adds (4π e² ħ²/mV)/ΔE² = 2.34 eV²/ΔE² to the static permittivity. So the permittivity here is too low, by at most 173 × 2.34/25.85² = 0.60, and by less as far as those transitions lie higher.

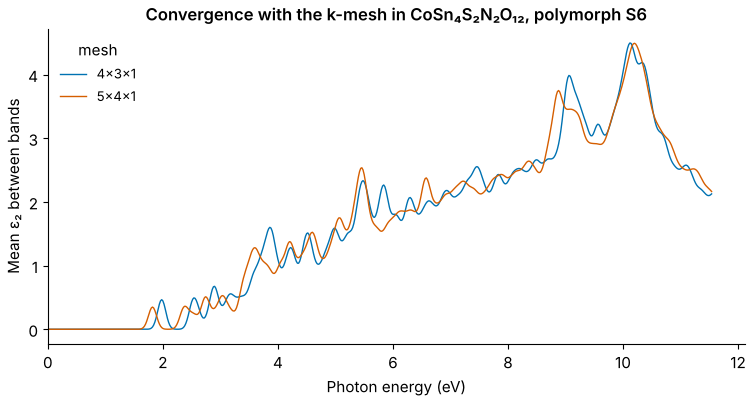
The mean ε₂ of transitions between bands on each k-mesh, as calculated, with no shift and no further smoothing.

#### The gap

The band edges were sought on the finer mesh and in a further run at the held density, at Γ and at the points where the band edges lay without a U. These are VASP's levels in eV round the gap, where the edges and the least direct gap lie.

```
 spin component 1
 k-point     2 :       0.4000    0.5000    0.0000
  band No.  band energies     occupation
    166       2.5396      1.00000
    167       3.1249      1.00000
    168       6.0080      0.00000
    169       6.2564      0.00000
 spin component 2
 k-point     3 :       0.0000    0.0000    0.0000
  band No.  band energies     occupation
    166       2.1448      1.00000
    167       2.6975      1.00000
    168       4.2423      0.00000
    169       5.4138      0.00000
```

So r²SCAN+rVV10+U has the valence top at (0.4, 0.5, 0), spin 1 and the conduction bottom at Γ, spin 2, and its gap is 4.2423 − 3.1249 = 1.117 eV. The least direct gap is 1.545 eV, at Γ, spin 2.

A semilocal functional tends to make gaps too narrow, so the levels were calculated again in the hybrid HSE06, with no U. A gap needs fewer k-points than a spectrum does. It was run at 500 eV on a 3×2×1 mesh, with the points where the band edges lay without a U added at no weight where the mesh lacks them. r²SCAN+U was run first with the same settings and no rVV10, to give the starting orbitals and a gap to compare with.

```
 spin component 1
 k-point     1 :       0.0000    0.0000    0.0000
  band No.  band energies     occupation
    166       2.1571      1.00000
    167       2.7082      1.00000
    168       4.2790      0.00000
    169       5.4462      0.00000
 k-point     2 :       0.3333    0.0000    0.0000
  band No.  band energies     occupation
    166       2.4059      1.00000
    167       2.8005      1.00000
    168       5.4491      0.00000
    169       5.9377      0.00000
 k-point     3 :       0.0000    0.5000    0.0000
  band No.  band energies     occupation
    166       2.2184      1.00000
    167       2.8416      1.00000
    168       5.9319      0.00000
    169       6.0798      0.00000
 k-point     4 :       0.3333    0.5000    0.0000
  band No.  band energies     occupation
    166       2.4804      1.00000
    167       3.0908      1.00000
    168       6.0157      0.00000
    169       6.2313      0.00000
 k-point     5 :       0.4000    0.5000    0.0000
  band No.  band energies     occupation
    166       2.5466      1.00000
    167       3.1324      1.00000
    168       6.0218      0.00000
    169       6.2765      0.00000
 spin component 2
 k-point     1 :       0.0000    0.0000    0.0000
  band No.  band energies     occupation
    166       2.1571      1.00000
    167       2.7058      1.00000
    168       4.2790      0.00000
    169       5.4465      0.00000
 k-point     2 :       0.3333    0.0000    0.0000
  band No.  band energies     occupation
    166       2.4060      1.00000
    167       2.7997      1.00000
    168       5.4509      0.00000
    169       5.9401      0.00000
 k-point     3 :       0.0000    0.5000    0.0000
  band No.  band energies     occupation
    166       2.2182      1.00000
    167       2.8401      1.00000
    168       5.9369      0.00000
    169       6.0816      0.00000
 k-point     4 :       0.3333    0.5000    0.0000
  band No.  band energies     occupation
    166       2.4792      1.00000
    167       3.0897      1.00000
    168       6.0196      0.00000
    169       6.2335      0.00000
 k-point     5 :       0.4000    0.5000    0.0000
  band No.  band energies     occupation
    166       2.5453      1.00000
    167       3.1313      1.00000
    168       6.0256      0.00000
    169       6.2774      0.00000
```

Its gap is 4.2790 − 3.1324 = 1.147 eV, and its least direct gap among these few points 1.571 eV. The hybrid then took these settings and cycles.

```
ENCUT = 500
NBANDS = 176
ISPIN = 2
GGA = PE
LHFCALC = True
HFSCREEN = 0.20787
PRECFOCK = Fast
```

```
       N       E                     dE             d eps       ncg     rms          rms(c)
DAV:   1    -0.339902703098E+03   -0.33990E+03   -0.54351E+00  6000   0.240E+01    0.160E+00
DAV:   2    -0.339984904406E+03   -0.82201E-01   -0.62580E-01  6592   0.750E+00    0.109E+00
DAV:   3    -0.339991081283E+03   -0.61769E-02   -0.68669E-02  6480   0.293E+00    0.837E-01
DAV:   4    -0.339993090617E+03   -0.20093E-02   -0.16414E-02  5456   0.101E+00    0.606E-01
DAV:   5    -0.339993689170E+03   -0.59855E-03   -0.19567E-03  2480   0.555E-01    0.456E-01
DAV:   6    -0.339993896225E+03   -0.20706E-03   -0.10153E-03  2240   0.543E-01    0.343E-01
DAV:   7    -0.339994038062E+03   -0.14184E-03   -0.88701E-04  2240   0.442E-01
   1 F= -.33999404E+03 E0= -.33999404E+03  d E =-.312763E-19  mag=    -0.0000
```

These are its levels at every point that was run.

```
 spin component 1
 k-point     1 :       0.0000    0.0000    0.0000
  band No.  band energies     occupation
    166       1.3956      1.00000
    167       2.1208      1.00000
    168       4.4332      0.00000
    169       5.6854      0.00000
 k-point     2 :       0.3333    0.0000    0.0000
  band No.  band energies     occupation
    166       1.6904      1.00000
    167       2.1672      1.00000
    168       5.6873      0.00000
    169       6.2602      0.00000
 k-point     3 :       0.0000    0.5000    0.0000
  band No.  band energies     occupation
    166       1.4495      1.00000
    167       2.2535      1.00000
    168       6.2711      0.00000
    169       6.4138      0.00000
 k-point     4 :       0.3333    0.5000    0.0000
  band No.  band energies     occupation
    166       1.8445      1.00000
    167       2.4634      1.00000
    168       6.4039      0.00000
    169       6.6181      0.00000
 k-point     5 :       0.4000    0.5000    0.0000
  band No.  band energies     occupation
    166       1.9159      1.00000
    167       2.5001      1.00000
    168       6.4145      0.00000
    169       6.6815      0.00000
 spin component 2
 k-point     1 :       0.0000    0.0000    0.0000
  band No.  band energies     occupation
    166       1.3945      1.00000
    167       2.1188      1.00000
    168       4.4330      0.00000
    169       5.6854      0.00000
 k-point     2 :       0.3333    0.0000    0.0000
  band No.  band energies     occupation
    166       1.6882      1.00000
    167       2.1665      1.00000
    168       5.6885      0.00000
    169       6.2619      0.00000
 k-point     3 :       0.0000    0.5000    0.0000
  band No.  band energies     occupation
    166       1.4484      1.00000
    167       2.2518      1.00000
    168       6.2750      0.00000
    169       6.4145      0.00000
 k-point     4 :       0.3333    0.5000    0.0000
  band No.  band energies     occupation
    166       1.8437      1.00000
    167       2.4618      1.00000
    168       6.4070      0.00000
    169       6.6188      0.00000
 k-point     5 :       0.4000    0.5000    0.0000
  band No.  band energies     occupation
    166       1.9149      1.00000
    167       2.4986      1.00000
    168       6.4173      0.00000
    169       6.6825      0.00000
```

The valence top lies at (0.4, 0.5, 0) in spin 1 and the conduction bottom at Γ in spin 2, so the gap is 4.4330 − 2.5001 = 1.933 eV. Among these points the least direct gap is 2.312 eV, at Γ. At the same settings the hybrid thus changes the gap by +0.786 eV. Those settings, with no rVV10, a lower cutoff and fewer points, take the gap from r²SCAN+rVV10+U's 1.117 to 1.147 eV, which no error bar here covers. Against the gap of the spectrum's own bands, HSE06's lies 1.9329 − 1.1174 = 0.8155 eV higher. Moving all their empty levels up by that puts their least direct gap at 1.545 + 0.815 = 2.36 eV.

These are the gaps within each spin, from the levels of those two runs.

| Spin | r²SCAN+U (eV) | HSE06 (eV) | Change |
| --- | --- | --- | --- |
| 1 | 1.147 | 1.933 | +0.786 |
| 2 | 1.148 | 1.935 | +0.787 |

For an error bar both were run again on a 2×2×1 mesh. First r²SCAN+U, then HSE06:

```
 spin component 1
 k-point     4 :       0.5000    0.5000    0.0000
  band No.  band energies     occupation
    166       2.5863      1.00000
    167       3.1578      1.00000
    168       6.0235      0.00000
    169       6.2690      0.00000
 spin component 2
 k-point     1 :       0.0000    0.0000    0.0000
  band No.  band energies     occupation
    166       2.1483      1.00000
    167       2.7103      1.00000
    168       4.2834      0.00000
    169       5.4473      0.00000
```

```
 spin component 1
 k-point     4 :       0.5000    0.5000    0.0000
  band No.  band energies     occupation
    166       1.9526      1.00000
    167       2.5206      1.00000
    168       6.4164      0.00000
    169       6.7176      0.00000
 spin component 2
 k-point     1 :       0.0000    0.0000    0.0000
  band No.  band energies     occupation
    166       1.3931      1.00000
    167       2.1144      1.00000
    168       4.4456      0.00000
    169       5.6929      0.00000
```

Here the gaps are 4.2834 − 3.1578 = 1.126 eV and 4.4456 − 2.5206 = 1.925 eV, so the hybrid's change is +0.799 eV. HSE06's gaps on the two meshes differ by |1.9329 − 1.9250| = 0.0079 eV.

Spin–orbit coupling was left out, since without a U no p, d or f shell of arsenic or a heavier element makes up 5% of either band edge.

#### Which transitions are allowed

A transition's oscillator strength along an axis is f = ΔE |r|² / (ħ²/2m), with r the dipole between its two states, read from VASP's file WAVEDER. It is added up over degenerate levels, for one spin. ħ²/2m is 3.810 eV Å². Here and below, physical constants are CODATA's. V1 is the highest filled band and C1 the lowest empty one. Here a transition counts as allowed if f reaches 0.05 along some axis, as forbidden if it stays under 0.001, and as weak in between. These are the lowest at the points of the further run, among those from at most the 11 highest filled bands to at most the 7 lowest empty ones, with r²SCAN+rVV10+U's own energies.

At (-0.1, 0.125, 0):

| ΔE (eV) | Spin | From | To | r² along x, y, z (Å²) | f along x | f along y | f along z | Kind |
| --- | --- | --- | --- | --- | --- | --- | --- | --- |
| 1.817 | 2 | V1 (Co d 56%, S p 21% and O p 13%) | C1 (Sn s 38%, O p 25% and O s 24%) | 0.1213, 0.1241, 0.2753 | 0.0578 | 0.0592 | 0.1313 | allowed |
| 1.825 | 1 | V1 (Co d 57%, S p 20% and O p 14%) | C1 (Sn s 38%, O p 25% and O s 24%) | 0.0546, 0.0945, 0.2923 | 0.0261 | 0.0453 | 0.1400 | allowed |
| 2.359 | 2 | V2 (O p 81%) | C1 (Sn s 38%, O p 25% and O s 24%) | 0.0388, 0.0386, 0.3109 | 0.0240 | 0.0239 | 0.1925 | allowed |
| 2.362 | 1 | V2 (O p 81%) | C1 (Sn s 38%, O p 25% and O s 24%) | 0.0403, 0.0360, 0.3161 | 0.0249 | 0.0223 | 0.1960 | allowed |
| 2.440 | 1 | V3 (Co d 67% and O p 18%) | C1 (Sn s 38%, O p 25% and O s 24%) | 0.0402, 0.0206, 0.0892 | 0.0258 | 0.0132 | 0.0571 | allowed |
| 2.448 | 2 | V3 (Co d 70% and O p 15%) | C1 (Sn s 38%, O p 25% and O s 24%) | 0.0691, 0.0305, 0.0810 | 0.0444 | 0.0196 | 0.0520 | allowed |
| 2.570 | 2 | V4 (Co d 63% and O p 29%) | C1 (Sn s 38%, O p 25% and O s 24%) | 0.0387, 0.0125, 0.0319 | 0.0261 | 0.0084 | 0.0215 | weak |
| 2.588 | 1 | V4 (Co d 63% and O p 28%) | C1 (Sn s 38%, O p 25% and O s 24%) | 0.0678, 0.0068, 0.0372 | 0.0461 | 0.0046 | 0.0253 | weak |
| 2.734 | 2 | V5 (O p 75%) | C1 (Sn s 38%, O p 25% and O s 24%) | 0.0829, 0.0593, 0.3435 | 0.0595 | 0.0425 | 0.2465 | allowed |
| 2.742 | 1 | V5 (O p 78%) | C1 (Sn s 38%, O p 25% and O s 24%) | 0.0720, 0.0580, 0.2833 | 0.0518 | 0.0418 | 0.2039 | allowed |
| 2.826 | 2 | V6 (O p 46% and Co d 36%) | C1 (Sn s 38%, O p 25% and O s 24%) | 0.0252, 0.0402, 0.0614 | 0.0187 | 0.0298 | 0.0456 | weak |
| 2.831 | 2 | V1 (Co d 56%, S p 21% and O p 13%) | C2 (O p 33%, Sn s 30% and O s 16%) | 0.0393, 0.0506, 0.0007 | 0.0292 | 0.0376 | 0.0005 | weak |

At (0.4, 0.5, 0):

| ΔE (eV) | Spin | From | To | r² along x, y, z (Å²) | f along x | f along y | f along z | Kind |
| --- | --- | --- | --- | --- | --- | --- | --- | --- |
| 2.883 | 1 | V1 (Co d 56%, O p 26% and S p 13%) | C1 (Co d 84%) | 0.0355, 0.0082, 0.0002 | 0.0269 | 0.0062 | 0.0001 | weak |
| 2.885 | 2 | V1 (Co d 56%, O p 26% and S p 13%) | C1 (Co d 84%) | 0.0357, 0.0079, 0.0002 | 0.0270 | 0.0060 | 0.0001 | weak |
| 3.132 | 1 | V1 (Co d 56%, O p 26% and S p 13%) | C2 (Co d 70% and O p 13%) | 0.0241, 0.0274, 0.0092 | 0.0198 | 0.0226 | 0.0075 | weak |
| 3.132 | 2 | V1 (Co d 56%, O p 26% and S p 13%) | C2 (Co d 66% and O p 15%) | 0.0230, 0.0257, 0.0083 | 0.0189 | 0.0211 | 0.0069 | weak |
| 3.143 | 1 | V1 (Co d 56%, O p 26% and S p 13%) | C3 (O p 50%, S p 23% and Sn s 14%) | 0.0008, 0.0008, 0.0001 | 0.0007 | 0.0007 | 0.0001 | forbidden |
| 3.144 | 2 | V1 (Co d 56%, O p 26% and S p 13%) | C3 (O p 47%, S p 21% and Sn s 13%) | 0.0019, 0.0021, 0.0010 | 0.0016 | 0.0017 | 0.0008 | weak |
| 3.361 | 1 | V1 (Co d 56%, O p 26% and S p 13%) | C4 (Co d 77%) | 0.0370, 0.0504, 0.0030 | 0.0327 | 0.0444 | 0.0027 | weak |
| 3.363 | 2 | V1 (Co d 56%, O p 26% and S p 13%) | C4 (Co d 77%) | 0.0375, 0.0506, 0.0031 | 0.0331 | 0.0446 | 0.0027 | weak |
| 3.468 | 1 | V2 (Co d 55%, O p 26% and S p 11%) | C1 (Co d 84%) | 0.0130, 0.0104, 0.0016 | 0.0119 | 0.0094 | 0.0015 | weak |
| 3.468 | 2 | V2 (Co d 55%, O p 26% and S p 11%) | C1 (Co d 84%) | 0.0130, 0.0105, 0.0016 | 0.0119 | 0.0096 | 0.0015 | weak |
| 3.491 | 1 | V1 (Co d 56%, O p 26% and S p 13%) | C5 (O p 42%, Sn s 25% and S p 13%) | 0.0000, 0.0001, 0.0000 | 0.0000 | 0.0001 | 0.0000 | forbidden |
| 3.492 | 2 | V1 (Co d 56%, O p 26% and S p 13%) | C5 (O p 42%, Sn s 25% and S p 13%) | 0.0000, 0.0001, 0.0000 | 0.0000 | 0.0001 | 0.0000 | forbidden |

At Γ:

| ΔE (eV) | Spin | From | To | r² along x, y, z (Å²) | f along x | f along y | f along z | Kind |
| --- | --- | --- | --- | --- | --- | --- | --- | --- |
| 1.545 | 1 | V1 (Co d 56%, S p 22% and O p 12%) | C1 (Sn s 40%, O s 26% and O p 21%) | 0.1122, 0.1803, 0.4414 | 0.0455 | 0.0731 | 0.1791 | allowed |
| 1.545 | 2 | V1 (Co d 56%, S p 22% and O p 12%) | C1 (Sn s 40%, O s 26% and O p 21%) | 0.1126, 0.1801, 0.4408 | 0.0457 | 0.0730 | 0.1787 | allowed |
| 2.098 | 1 | V2 (O p 79%) | C1 (Sn s 40%, O s 26% and O p 21%) | 0.0013, 0.0012, 0.5080 | 0.0007 | 0.0006 | 0.2797 | allowed |
| 2.098 | 2 | V2 (O p 79%) | C1 (Sn s 40%, O s 26% and O p 21%) | 0.0012, 0.0012, 0.5116 | 0.0006 | 0.0007 | 0.2816 | allowed |
| 2.162 | 2 | V3 (Co d 68% and O p 17%) | C1 (Sn s 40%, O s 26% and O p 21%) | 0.0159, 0.0068, 0.0508 | 0.0090 | 0.0039 | 0.0288 | weak |
| 2.166 | 1 | V3 (Co d 69% and O p 17%) | C1 (Sn s 40%, O s 26% and O p 21%) | 0.0143, 0.0065, 0.0532 | 0.0081 | 0.0037 | 0.0302 | weak |
| 2.230 | 1 | V4 (Co d 67% and O p 25%) | C1 (Sn s 40%, O s 26% and O p 21%) | 0.1019, 0.0002, 0.0440 | 0.0597 | 0.0001 | 0.0258 | allowed |
| 2.230 | 2 | V4 (Co d 67% and O p 25%) | C1 (Sn s 40%, O s 26% and O p 21%) | 0.1010, 0.0002, 0.0424 | 0.0591 | 0.0001 | 0.0248 | allowed |
| 2.458 | 1 | V5 (O p 77%) | C1 (Sn s 40%, O s 26% and O p 21%) | 0.0004, 0.0095, 0.6022 | 0.0003 | 0.0061 | 0.3886 | allowed |
| 2.458 | 2 | V5 (O p 77%) | C1 (Sn s 40%, O s 26% and O p 21%) | 0.0005, 0.0095, 0.6002 | 0.0003 | 0.0061 | 0.3873 | allowed |
| 2.591 | 1 | V6 (Co d 47%, O p 33% and S p 11%) | C1 (Sn s 40%, O s 26% and O p 21%) | 0.0011, 0.0757, 0.0533 | 0.0008 | 0.0515 | 0.0363 | allowed |
| 2.592 | 2 | V6 (Co d 47%, O p 33% and S p 11%) | C1 (Sn s 40%, O s 26% and O p 21%) | 0.0010, 0.0752, 0.0552 | 0.0007 | 0.0512 | 0.0376 | allowed |

The lowest transition, at Γ, goes from Co d 56%, S p 22% and O p 12% to Sn s 40%, O s 26% and O p 21%. It is allowed, with f = 0.179 along z.

#### The spectrum

These are rows of VASP's imaginary part, every 0.1 eV and then every 0.5, on the 5×4×1 mesh, from just under the gap, before any shift.

```
  frequency dependent IMAGINARY DIELECTRIC FUNCTION (independent particle, no local field effects) density-density
     E(ev)      X         Y         Z
    1.300000    0.000000    0.000000    0.000000
    1.400000    0.000000    0.000000    0.000000
    1.500000    0.000007    0.000009    0.000022
    1.600000    0.001587    0.001902    0.004790
    1.700000    0.046210    0.056355    0.143745
    1.800000    0.183626    0.228029    0.589340
    1.900000    0.099595    0.126036    0.330102
    2.000000    0.007375    0.009517    0.025261
    2.100000    0.000174    0.000191    0.001040
    2.200000    0.006888    0.006328    0.052425
    2.300000    0.074912    0.063278    0.496957
    2.400000    0.189610    0.125164    0.762731
    2.500000    0.248293    0.127929    0.416808
    2.600000    0.240695    0.130584    0.360044
    2.700000    0.275853    0.271188    0.819533
    2.800000    0.280397    0.333179    0.661851
    2.900000    0.323432    0.312673    0.371230
    3.000000    0.560364    0.269866    0.662341
    3.100000    0.550233    0.339092    0.472361
    3.200000    0.351064    0.364550    0.197407
    3.300000    0.450928    0.307738    0.444024
    3.400000    1.028238    0.399388    0.903291
    3.500000    1.571957    0.552385    1.108887
    3.600000    1.924405    0.866712    1.105993
    3.700000    1.643085    0.892100    0.947947
    3.800000    1.085346    0.736865    1.220983
    3.900000    0.763369    0.671351    1.236200
    4.000000    0.993335    0.810300    1.071253
    4.100000    1.223327    1.144051    1.049265
    4.200000    1.315491    1.630241    1.183178
    4.300000    1.139982    1.408814    1.049279
    4.400000    1.249817    1.156115    1.081432
    4.500000    1.567430    1.213950    1.221032
    4.600000    1.941850    1.230855    1.379804
    4.700000    1.225562    1.205634    1.332268
    4.800000    0.875451    1.182449    1.298323
    4.900000    1.057821    1.392838    1.482554
    5.000000    1.453635    1.538468    1.897197
    5.100000    1.510995    1.668881    1.973390
    5.200000    1.164070    1.856523    1.651045
    5.300000    1.172386    2.781966    1.625205
    5.400000    1.343723    4.531386    1.308440
    5.500000    1.256324    4.614862    1.340594
    5.600000    1.301347    2.883901    1.357242
    5.700000    1.500056    2.119919    1.254616
    5.800000    1.396461    1.790449    1.444330
    5.900000    1.451050    1.793314    1.698242
    6.000000    1.622969    1.806658    1.821491
    6.100000    1.852060    1.755798    1.951671
    6.200000    1.995567    1.712566    1.843141
    6.300000    1.894217    1.799335    1.910542
    6.400000    1.836397    1.974252    1.716942
    6.500000    2.295964    2.364168    1.736269
    6.600000    2.713328    2.326106    2.071000
    6.700000    2.148310    1.999666    1.982680
    6.800000    1.945374    2.114125    1.929336
    6.900000    1.872102    2.489973    1.966035
    7.000000    1.716065    2.746918    1.990913
    7.100000    1.886955    2.754544    2.088056
    7.200000    1.956549    2.624854    2.379488
    7.300000    1.770056    2.640638    2.431687
    7.400000    1.861858    2.498645    2.273387
    7.500000    1.936802    2.354216    2.093335
    7.600000    1.774481    2.624826    2.126695
    7.700000    2.016512    2.747064    2.181601
    7.800000    1.999395    3.101831    2.098996
    7.900000    1.959322    3.321030    2.003898
    8.000000    2.033118    3.088453    2.005343
    8.100000    2.109272    3.220268    2.015941
    8.200000    2.116972    3.434881    1.945743
    8.300000    2.186256    3.552122    2.040601
    8.400000    2.232460    3.464791    2.171950
    8.500000    2.165020    3.211224    2.113811
    8.600000    2.423366    3.043341    2.134494
    8.700000    2.941383    3.642668    2.223675
    8.800000    2.971113    5.205569    2.206363
    8.900000    2.966304    6.075855    2.175497
    9.000000    3.049081    5.179573    2.197886
    9.100000    2.854659    5.282506    2.214048
    9.200000    2.753843    5.159306    2.267932
    9.300000    2.627542    4.679095    2.114002
    9.400000    2.465479    4.353555    2.034927
    9.500000    2.426950    4.126251    2.217050
    9.600000    2.549957    3.799722    2.398248
    9.700000    2.576795    3.900942    2.521408
    9.800000    2.736636    4.493623    2.633647
    9.900000    3.147976    4.671463    2.904020
   10.000000    3.608974    4.891406    3.152666
   10.100000    3.905355    5.729720    3.163832
   10.200000    4.086275    6.174136    3.211713
   10.300000    3.841178    5.927158    3.178298
   10.400000    3.523537    5.199278    3.064668
   10.500000    3.354145    4.067387    3.006688
   10.600000    3.196552    3.606792    2.851343
   10.700000    3.121249    3.338559    2.760013
   10.800000    2.942734    3.149966    2.781544
   10.900000    2.532709    3.051551    2.669477
   11.000000    2.285862    2.983892    2.425647
   11.100000    2.293232    2.820571    2.391003
   11.200000    2.321875    2.746855    2.481218
   11.300000    2.263370    2.680086    2.477763
   11.400000    2.079069    2.633755    2.219569
   11.500000    2.070632    2.569777    1.953371
   12.000000    2.047128    2.023811    2.058049
   12.500000    2.545138    2.291679    3.181280
   13.000000    2.057052    1.949616    2.069523
   13.500000    2.187218    2.244602    1.864660
   14.000000    2.394091    2.120069    2.159998
   14.500000    2.282965    1.821828    2.147063
   15.000000    2.369414    1.854102    2.105821
   15.500000    2.391884    1.904883    1.901369
   16.000000    2.045858    1.749915    1.959598
   16.500000    1.712489    1.626182    1.955093
   17.000000    1.550274    1.567284    1.686278
   17.500000    1.593764    1.577501    1.602496
   18.000000    1.321199    1.374720    1.474132
   18.500000    1.288684    1.282289    1.323184
   19.000000    1.154253    1.108290    1.279517
   19.500000    1.042743    0.969694    1.100140
   20.000000    0.920242    0.892947    1.010959
   20.500000    0.852973    0.722592    0.883096
   21.000000    0.829653    0.684888    0.806949
   21.500000    0.741921    0.618806    0.782808
   22.000000    0.764164    0.561012    0.789166
   22.500000    0.634296    0.501929    0.704052
   23.000000    0.589758    0.480900    0.674695
   23.500000    0.552360    0.492370    0.657867
   24.000000    0.600408    0.461688    0.619925
```

Every transition under 30 eV was moved up by the 0.815 eV that brings the gap to HSE06's, with its dipole kept, and ε₁ was found again. That takes the mean static permittivity from 3.54 to 3.30, with principal values from 3.19 to 3.53.

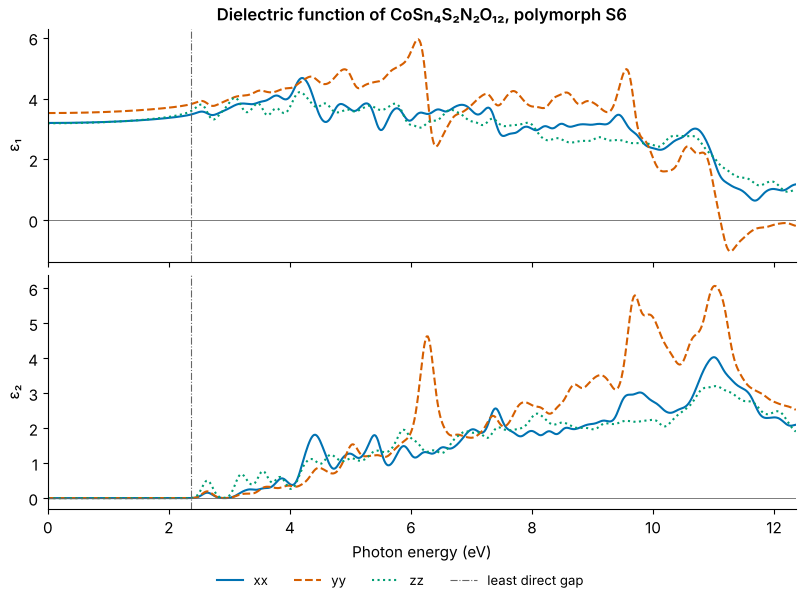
The real (top) and imaginary (bottom) diagonal parts of the dielectric tensor from independent transitions in r²SCAN+rVV10+U, moved up by 0.82 eV to HSE06's gap, smoothed by 0.05 eV.

The table gives the tensor that results, in the axes above, each value as a mean over 0.02 eV. The complex index is n + ik = √ε, the absorption coefficient is α = 4πk/λ, and the reflectance face on is |(√ε − 1)/(√ε + 1)|². In the table n, k and α are those of the mean of the tensor's diagonal, and R is the mean over its three principal polarisations.

| Energy (eV) | ε₁ xx | ε₁ yy | ε₁ zz | ε₁ xy | ε₁ xz | ε₁ yz | ε₂ xx | ε₂ yy | ε₂ zz | ε₂ xy | ε₂ xz | ε₂ yz | n | k | α (1/µm) | R (%) |
| --- | --- | --- | --- | --- | --- | --- | --- | --- | --- | --- | --- | --- | --- | --- | --- | --- |
| 0.0 | 3.20 | 3.53 | 3.19 | 0.00 | 0.00 | 0.00 | 0.00 | 0.00 | 0.00 | 0.00 | 0.00 | 0.00 | 1.818 | 0.000 | 0.00 | 8.4 |
| 0.5 | 3.21 | 3.53 | 3.20 | 0.00 | 0.00 | 0.00 | 0.00 | 0.00 | 0.00 | 0.00 | 0.00 | 0.00 | 1.820 | 0.000 | 0.00 | 8.5 |
| 1.0 | 3.23 | 3.56 | 3.23 | 0.00 | 0.00 | 0.00 | 0.00 | 0.00 | 0.00 | 0.00 | 0.00 | 0.00 | 1.828 | 0.000 | 0.00 | 8.6 |
| 1.4 | 3.27 | 3.60 | 3.28 | 0.00 | 0.00 | 0.00 | 0.00 | 0.00 | 0.00 | 0.00 | 0.00 | 0.00 | 1.839 | 0.000 | 0.00 | 8.7 |
| 1.5 | 3.28 | 3.62 | 3.29 | 0.00 | 0.00 | 0.00 | 0.00 | 0.00 | 0.00 | 0.00 | 0.00 | 0.00 | 1.843 | 0.000 | 0.00 | 8.8 |
| 1.6 | 3.30 | 3.63 | 3.31 | 0.00 | 0.00 | 0.00 | 0.00 | 0.00 | 0.00 | 0.00 | 0.00 | 0.00 | 1.847 | 0.000 | 0.00 | 8.8 |
| 1.7 | 3.31 | 3.65 | 3.33 | 0.00 | 0.00 | 0.00 | 0.00 | 0.00 | 0.00 | 0.00 | 0.00 | 0.00 | 1.851 | 0.000 | 0.00 | 8.9 |
| 1.8 | 3.33 | 3.66 | 3.35 | 0.00 | 0.00 | 0.00 | 0.00 | 0.00 | 0.00 | 0.00 | 0.00 | 0.00 | 1.856 | 0.000 | 0.00 | 9.0 |
| 1.9 | 3.35 | 3.68 | 3.37 | 0.00 | 0.01 | 0.00 | 0.00 | 0.00 | 0.00 | 0.00 | 0.00 | 0.00 | 1.862 | 0.000 | 0.00 | 9.1 |
| 2.0 | 3.37 | 3.70 | 3.40 | 0.00 | 0.01 | 0.00 | 0.00 | 0.00 | 0.00 | 0.00 | 0.00 | 0.00 | 1.868 | 0.000 | 0.00 | 9.2 |
| 2.1 | 3.39 | 3.73 | 3.43 | 0.00 | 0.01 | 0.00 | 0.00 | 0.00 | 0.00 | 0.00 | 0.00 | 0.00 | 1.875 | 0.000 | 0.00 | 9.3 |
| 2.2 | 3.41 | 3.75 | 3.47 | 0.00 | 0.02 | 0.00 | 0.00 | 0.00 | 0.00 | 0.00 | 0.00 | 0.00 | 1.883 | 0.000 | 0.00 | 9.4 |
| 2.3 | 3.45 | 3.79 | 3.53 | 0.00 | 0.03 | 0.00 | 0.00 | 0.00 | 0.00 | 0.00 | 0.00 | 0.00 | 1.894 | 0.000 | 0.00 | 9.5 |
| 2.4 | 3.49 | 3.83 | 3.62 | 0.00 | 0.06 | 0.00 | 0.00 | 0.00 | 0.00 | 0.00 | 0.00 | 0.00 | 1.910 | 0.000 | 0.01 | 9.8 |
| 2.5 | 3.57 | 3.92 | 3.81 | 0.00 | 0.13 | 0.00 | 0.03 | 0.04 | 0.10 | 0.00 | 0.05 | 0.00 | 1.941 | 0.015 | 0.37 | 10.2 |
| 2.6 | 3.57 | 3.91 | 3.75 | 0.00 | 0.08 | 0.00 | 0.17 | 0.21 | 0.54 | 0.00 | 0.25 | 0.00 | 1.937 | 0.079 | 2.08 | 10.3 |
| 2.7 | 3.43 | 3.73 | 3.25 | 0.00 | -0.18 | 0.00 | 0.13 | 0.16 | 0.41 | 0.00 | 0.19 | 0.00 | 1.864 | 0.062 | 1.69 | 9.2 |
| 2.8 | 3.50 | 3.80 | 3.39 | 0.00 | -0.15 | 0.00 | 0.01 | 0.02 | 0.04 | 0.00 | 0.02 | 0.00 | 1.887 | 0.006 | 0.18 | 9.4 |
| 2.9 | 3.59 | 3.89 | 3.61 | 0.00 | -0.09 | 0.00 | 0.00 | 0.00 | 0.00 | 0.00 | 0.00 | 0.00 | 1.923 | 0.000 | 0.00 | 10.0 |
| 3.0 | 3.68 | 3.98 | 3.86 | 0.00 | -0.08 | 0.00 | 0.00 | 0.00 | 0.03 | 0.00 | 0.00 | 0.00 | 1.960 | 0.003 | 0.11 | 10.5 |
| 3.1 | 3.80 | 4.07 | 4.12 | 0.00 | -0.07 | 0.00 | 0.06 | 0.05 | 0.40 | 0.00 | -0.03 | 0.00 | 2.000 | 0.043 | 1.34 | 11.1 |
| 3.2 | 3.85 | 4.09 | 3.71 | 0.00 | 0.01 | 0.01 | 0.18 | 0.12 | 0.79 | 0.00 | -0.03 | 0.00 | 1.973 | 0.091 | 2.97 | 10.9 |
| 3.3 | 3.83 | 4.11 | 3.50 | 0.01 | 0.03 | 0.00 | 0.25 | 0.13 | 0.46 | 0.00 | 0.08 | 0.00 | 1.954 | 0.072 | 2.41 | 10.5 |
| 3.4 | 3.80 | 4.18 | 3.73 | 0.00 | -0.08 | 0.00 | 0.24 | 0.12 | 0.33 | 0.00 | 0.14 | 0.00 | 1.977 | 0.059 | 2.03 | 10.8 |
| 3.5 | 3.90 | 4.29 | 3.92 | 0.00 | -0.15 | 0.00 | 0.25 | 0.24 | 0.72 | 0.00 | 0.13 | 0.00 | 2.012 | 0.100 | 3.54 | 11.4 |
| 3.6 | 3.91 | 4.22 | 3.38 | 0.00 | -0.26 | 0.00 | 0.29 | 0.34 | 0.77 | 0.00 | 0.07 | 0.00 | 1.963 | 0.118 | 4.32 | 10.8 |
| 3.7 | 4.05 | 4.20 | 3.57 | 0.00 | -0.29 | 0.00 | 0.30 | 0.32 | 0.36 | 0.00 | -0.04 | 0.00 | 1.986 | 0.082 | 3.08 | 10.9 |
| 3.8 | 4.14 | 4.25 | 3.73 | 0.00 | -0.27 | 0.00 | 0.52 | 0.27 | 0.63 | 0.00 | -0.22 | 0.00 | 2.013 | 0.117 | 4.52 | 11.5 |
| 3.9 | 3.95 | 4.34 | 3.45 | 0.00 | -0.05 | 0.00 | 0.59 | 0.33 | 0.54 | 0.00 | -0.26 | 0.00 | 1.982 | 0.123 | 4.84 | 11.0 |
| 4.0 | 4.02 | 4.33 | 3.69 | 0.00 | -0.01 | 0.00 | 0.38 | 0.37 | 0.21 | 0.00 | -0.11 | 0.00 | 2.005 | 0.080 | 3.25 | 11.2 |
| 4.1 | 4.46 | 4.43 | 4.17 | 0.00 | -0.09 | 0.00 | 0.38 | 0.30 | 0.36 | 0.00 | -0.09 | -0.01 | 2.088 | 0.084 | 3.48 | 12.5 |
| 4.2 | 4.74 | 4.58 | 4.23 | 0.00 | -0.06 | 0.01 | 0.96 | 0.39 | 0.87 | 0.00 | -0.22 | 0.00 | 2.133 | 0.174 | 7.42 | 13.4 |
| 4.3 | 4.53 | 4.72 | 4.00 | 0.00 | 0.06 | 0.00 | 1.53 | 0.52 | 1.11 | 0.00 | -0.07 | 0.00 | 2.116 | 0.249 | 10.86 | 13.5 |
| 4.4 | 3.97 | 4.72 | 3.72 | 0.00 | -0.11 | 0.00 | 1.89 | 0.82 | 1.12 | 0.00 | -0.06 | 0.00 | 2.057 | 0.310 | 13.83 | 13.0 |
| 4.5 | 3.36 | 4.51 | 3.74 | 0.00 | -0.08 | 0.01 | 1.66 | 0.88 | 0.92 | 0.00 | -0.17 | 0.00 | 1.988 | 0.291 | 13.26 | 11.9 |
| 4.6 | 3.17 | 4.46 | 3.90 | 0.00 | -0.08 | 0.00 | 1.19 | 0.77 | 1.15 | 0.00 | -0.27 | 0.00 | 1.979 | 0.262 | 12.21 | 11.5 |
| 4.7 | 3.44 | 4.59 | 3.59 | 0.00 | 0.18 | 0.00 | 0.79 | 0.68 | 1.27 | 0.00 | -0.31 | 0.00 | 1.981 | 0.231 | 11.00 | 11.5 |
| 4.8 | 3.86 | 4.86 | 3.54 | 0.00 | 0.25 | 0.00 | 0.94 | 0.78 | 1.09 | 0.00 | -0.03 | 0.00 | 2.034 | 0.230 | 11.20 | 12.1 |
| 4.9 | 3.79 | 5.00 | 3.62 | 0.00 | 0.08 | 0.01 | 1.22 | 1.10 | 1.04 | 0.00 | 0.08 | 0.00 | 2.052 | 0.273 | 13.53 | 12.5 |
| 5.0 | 3.65 | 4.82 | 3.64 | 0.00 | -0.06 | 0.01 | 1.31 | 1.58 | 1.18 | -0.01 | 0.02 | 0.01 | 2.036 | 0.333 | 16.89 | 12.6 |
| 5.1 | 3.56 | 4.29 | 3.55 | 0.00 | -0.06 | 0.00 | 1.14 | 1.46 | 1.07 | 0.00 | -0.12 | 0.00 | 1.975 | 0.310 | 16.02 | 11.7 |
| 5.2 | 3.82 | 4.40 | 3.68 | 0.01 | 0.04 | 0.00 | 1.19 | 1.17 | 1.07 | 0.00 | -0.17 | -0.01 | 2.011 | 0.284 | 14.95 | 12.1 |
| 5.3 | 3.88 | 4.49 | 3.80 | 0.01 | 0.17 | 0.01 | 1.50 | 1.21 | 1.18 | 0.00 | -0.07 | 0.00 | 2.039 | 0.319 | 17.11 | 12.7 |
| 5.4 | 3.42 | 4.56 | 3.71 | 0.00 | 0.03 | 0.00 | 1.95 | 1.23 | 1.38 | 0.00 | 0.10 | 0.00 | 2.010 | 0.377 | 20.66 | 12.8 |
| 5.5 | 2.83 | 4.56 | 3.60 | 0.00 | -0.12 | 0.00 | 1.37 | 1.22 | 1.34 | 0.00 | -0.04 | 0.00 | 1.943 | 0.337 | 18.79 | 11.5 |
| 5.6 | 3.23 | 4.76 | 3.68 | 0.00 | -0.06 | 0.01 | 0.88 | 1.15 | 1.30 | 0.00 | -0.17 | 0.00 | 1.992 | 0.279 | 15.83 | 11.7 |
| 5.7 | 3.64 | 4.98 | 3.84 | 0.00 | 0.04 | 0.01 | 1.01 | 1.35 | 1.43 | 0.00 | -0.20 | 0.00 | 2.060 | 0.306 | 17.70 | 12.8 |
| 5.8 | 3.72 | 5.06 | 3.83 | 0.00 | 0.13 | 0.01 | 1.37 | 1.50 | 1.82 | 0.00 | -0.14 | 0.00 | 2.084 | 0.375 | 22.07 | 13.7 |
| 5.9 | 3.38 | 5.18 | 3.31 | 0.00 | 0.13 | 0.01 | 1.55 | 1.65 | 2.02 | 0.00 | -0.05 | 0.00 | 2.034 | 0.429 | 25.63 | 13.4 |
| 6.0 | 3.22 | 5.52 | 3.12 | 0.00 | 0.06 | 0.01 | 1.22 | 1.80 | 1.67 | 0.00 | -0.02 | 0.00 | 2.025 | 0.386 | 23.48 | 12.8 |
| 6.1 | 3.52 | 6.04 | 3.08 | 0.00 | 0.04 | 0.01 | 1.14 | 2.56 | 1.64 | 0.00 | -0.07 | 0.00 | 2.096 | 0.424 | 26.21 | 13.8 |
| 6.2 | 3.54 | 5.69 | 3.04 | 0.00 | 0.07 | 0.02 | 1.34 | 4.26 | 1.35 | 0.00 | -0.08 | 0.01 | 2.097 | 0.552 | 34.70 | 14.6 |
| 6.3 | 3.47 | 3.38 | 3.28 | 0.00 | 0.10 | 0.00 | 1.28 | 4.85 | 1.33 | 0.00 | -0.06 | 0.02 | 1.946 | 0.639 | 40.79 | 14.7 |
| 6.4 | 3.64 | 2.22 | 3.25 | 0.00 | 0.06 | -0.01 | 1.27 | 3.12 | 1.38 | 0.00 | -0.01 | 0.00 | 1.821 | 0.529 | 34.30 | 12.6 |
| 6.5 | 3.63 | 2.72 | 3.37 | 0.00 | 0.03 | 0.00 | 1.49 | 2.17 | 1.26 | 0.00 | -0.07 | 0.00 | 1.853 | 0.442 | 29.12 | 11.4 |
| 6.6 | 3.55 | 3.05 | 3.63 | 0.00 | 0.09 | 0.00 | 1.41 | 1.84 | 1.38 | -0.01 | -0.06 | 0.00 | 1.891 | 0.408 | 27.31 | 11.4 |
| 6.7 | 3.71 | 3.43 | 3.63 | 0.01 | 0.04 | 0.00 | 1.43 | 1.78 | 1.68 | 0.00 | -0.03 | 0.00 | 1.941 | 0.420 | 28.53 | 12.1 |
| 6.8 | 3.80 | 3.50 | 3.53 | 0.00 | 0.08 | 0.00 | 1.59 | 1.83 | 1.80 | 0.00 | -0.09 | 0.00 | 1.951 | 0.446 | 30.74 | 12.4 |
| 6.9 | 3.79 | 3.62 | 3.37 | 0.00 | 0.09 | 0.01 | 1.81 | 1.75 | 1.94 | 0.00 | -0.02 | 0.00 | 1.953 | 0.470 | 32.85 | 12.6 |
| 7.0 | 3.62 | 3.77 | 3.23 | 0.00 | 0.08 | 0.01 | 2.00 | 1.71 | 1.86 | 0.00 | -0.03 | 0.00 | 1.942 | 0.478 | 33.90 | 12.6 |
| 7.1 | 3.43 | 3.99 | 3.22 | 0.01 | 0.04 | 0.00 | 1.92 | 1.79 | 1.90 | 0.00 | -0.01 | 0.01 | 1.944 | 0.481 | 34.62 | 12.7 |
| 7.2 | 3.58 | 4.14 | 3.07 | 0.01 | 0.03 | 0.00 | 1.83 | 1.95 | 1.77 | 0.01 | -0.06 | 0.00 | 1.955 | 0.473 | 34.51 | 12.7 |
| 7.3 | 3.79 | 4.16 | 3.35 | 0.00 | 0.03 | 0.00 | 2.22 | 2.31 | 1.70 | 0.00 | -0.08 | 0.00 | 2.009 | 0.517 | 38.24 | 13.7 |
| 7.4 | 3.20 | 3.75 | 3.31 | 0.00 | 0.09 | 0.00 | 2.70 | 2.37 | 2.04 | -0.01 | -0.13 | 0.00 | 1.947 | 0.609 | 45.68 | 14.1 |
| 7.5 | 2.71 | 3.84 | 3.08 | 0.01 | 0.13 | 0.01 | 2.23 | 2.01 | 2.00 | 0.00 | -0.07 | 0.00 | 1.875 | 0.554 | 42.14 | 12.7 |
| 7.6 | 2.84 | 4.14 | 3.10 | 0.00 | 0.14 | 0.01 | 1.95 | 2.09 | 1.92 | 0.00 | -0.08 | 0.00 | 1.905 | 0.521 | 40.16 | 12.6 |
| 7.7 | 2.85 | 4.30 | 3.13 | 0.00 | 0.19 | 0.01 | 1.89 | 2.42 | 1.96 | -0.01 | -0.02 | 0.00 | 1.929 | 0.542 | 42.29 | 13.0 |
| 7.8 | 2.96 | 4.09 | 3.14 | 0.01 | 0.12 | 0.02 | 1.73 | 2.72 | 1.98 | 0.00 | 0.04 | 0.01 | 1.925 | 0.556 | 43.99 | 13.0 |
| 7.9 | 3.11 | 3.85 | 3.20 | 0.00 | 0.13 | 0.00 | 1.85 | 2.76 | 2.06 | 0.00 | -0.01 | 0.02 | 1.929 | 0.577 | 46.22 | 13.4 |
| 8.0 | 3.00 | 3.72 | 3.19 | 0.01 | 0.16 | -0.01 | 1.96 | 2.65 | 2.33 | 0.00 | 0.10 | 0.01 | 1.916 | 0.603 | 48.92 | 13.5 |
| 8.1 | 2.93 | 3.74 | 2.84 | 0.01 | 0.00 | -0.01 | 1.80 | 2.62 | 2.45 | 0.00 | 0.13 | 0.00 | 1.882 | 0.608 | 49.92 | 13.2 |
| 8.2 | 3.13 | 3.65 | 2.65 | 0.01 | -0.03 | 0.00 | 1.83 | 2.54 | 2.30 | 0.00 | 0.02 | -0.01 | 1.871 | 0.594 | 49.39 | 13.0 |
| 8.3 | 3.01 | 3.87 | 2.62 | 0.02 | -0.03 | 0.00 | 1.96 | 2.35 | 2.12 | 0.01 | -0.05 | 0.00 | 1.869 | 0.573 | 48.20 | 12.7 |
| 8.4 | 3.06 | 4.09 | 2.72 | 0.01 | 0.07 | 0.01 | 1.78 | 2.59 | 2.10 | 0.01 | -0.08 | -0.01 | 1.900 | 0.568 | 48.32 | 12.9 |
| 8.5 | 3.22 | 4.15 | 2.65 | 0.00 | 0.05 | 0.01 | 1.97 | 2.71 | 2.18 | 0.01 | 0.00 | 0.00 | 1.922 | 0.595 | 51.27 | 13.5 |
| 8.6 | 3.05 | 4.23 | 2.55 | 0.00 | 0.00 | 0.01 | 2.02 | 3.04 | 2.11 | 0.01 | -0.06 | 0.01 | 1.915 | 0.624 | 54.41 | 13.7 |
| 8.7 | 3.10 | 3.95 | 2.56 | -0.01 | 0.07 | 0.00 | 1.96 | 3.31 | 2.02 | 0.00 | -0.09 | 0.01 | 1.900 | 0.640 | 56.41 | 13.7 |
| 8.8 | 3.16 | 3.77 | 2.62 | 0.01 | 0.07 | 0.00 | 2.02 | 3.12 | 2.00 | -0.01 | -0.07 | 0.00 | 1.891 | 0.630 | 56.18 | 13.5 |
| 8.9 | 3.15 | 3.95 | 2.60 | 0.01 | 0.11 | 0.00 | 2.10 | 3.21 | 2.02 | 0.00 | -0.10 | 0.00 | 1.909 | 0.640 | 57.71 | 13.8 |
| 9.0 | 3.13 | 3.88 | 2.62 | 0.01 | 0.15 | 0.01 | 2.12 | 3.40 | 1.96 | 0.01 | -0.04 | 0.00 | 1.908 | 0.654 | 59.61 | 13.9 |
| 9.1 | 3.18 | 3.75 | 2.76 | -0.01 | 0.08 | 0.01 | 2.17 | 3.53 | 2.02 | 0.00 | -0.03 | 0.00 | 1.919 | 0.670 | 61.84 | 14.3 |
| 9.2 | 3.14 | 3.57 | 2.67 | 0.01 | 0.12 | 0.02 | 2.24 | 3.50 | 2.17 | -0.01 | -0.08 | 0.00 | 1.898 | 0.694 | 64.68 | 14.4 |
| 9.3 | 3.21 | 3.53 | 2.61 | 0.01 | 0.15 | 0.01 | 2.16 | 3.26 | 2.12 | 0.01 | -0.05 | 0.01 | 1.887 | 0.666 | 62.73 | 14.0 |
| 9.4 | 3.50 | 4.03 | 2.64 | 0.01 | 0.13 | 0.01 | 2.36 | 3.02 | 2.12 | 0.01 | -0.02 | 0.00 | 1.950 | 0.641 | 61.05 | 14.3 |
| 9.5 | 3.39 | 4.83 | 2.62 | 0.00 | 0.09 | 0.02 | 2.87 | 3.51 | 2.21 | 0.00 | -0.08 | 0.00 | 2.028 | 0.706 | 67.95 | 15.9 |
| 9.6 | 3.01 | 5.11 | 2.54 | 0.01 | 0.19 | 0.01 | 2.97 | 4.95 | 2.21 | 0.00 | -0.11 | 0.01 | 2.056 | 0.821 | 79.92 | 17.3 |
| 9.7 | 2.88 | 3.52 | 2.53 | 0.02 | 0.20 | 0.02 | 2.96 | 6.09 | 2.18 | 0.00 | -0.05 | 0.00 | 1.969 | 0.951 | 93.47 | 18.2 |
| 9.8 | 2.64 | 2.64 | 2.55 | 0.00 | 0.24 | 0.02 | 3.06 | 5.22 | 2.20 | 0.01 | -0.04 | 0.01 | 1.867 | 0.935 | 92.92 | 17.6 |
| 9.9 | 2.41 | 2.60 | 2.51 | 0.01 | 0.21 | 0.01 | 2.89 | 5.26 | 2.22 | -0.01 | 0.01 | 0.01 | 1.841 | 0.939 | 94.21 | 17.4 |
| 10.0 | 2.38 | 2.03 | 2.50 | 0.02 | 0.20 | 0.02 | 2.76 | 5.22 | 2.26 | 0.01 | -0.03 | 0.00 | 1.791 | 0.953 | 96.61 | 17.4 |
| 10.1 | 2.30 | 1.62 | 2.37 | 0.01 | 0.27 | 0.02 | 2.66 | 4.79 | 2.16 | 0.00 | -0.06 | 0.02 | 1.721 | 0.931 | 95.31 | 16.8 |
| 10.2 | 2.35 | 1.60 | 2.59 | 0.01 | 0.33 | 0.00 | 2.47 | 4.38 | 2.01 | 0.00 | 0.03 | 0.02 | 1.711 | 0.864 | 89.28 | 15.7 |
| 10.3 | 2.53 | 1.63 | 2.77 | 0.02 | 0.29 | 0.01 | 2.42 | 4.14 | 2.19 | 0.00 | 0.07 | 0.00 | 1.737 | 0.840 | 87.68 | 15.7 |
| 10.4 | 2.66 | 1.79 | 2.77 | 0.03 | 0.31 | 0.02 | 2.52 | 3.82 | 2.38 | 0.00 | 0.05 | 0.01 | 1.758 | 0.826 | 87.09 | 15.6 |
| 10.5 | 2.73 | 2.32 | 2.77 | 0.04 | 0.35 | 0.02 | 2.57 | 3.85 | 2.49 | 0.02 | 0.07 | 0.02 | 1.811 | 0.820 | 87.29 | 15.7 |
| 10.6 | 2.93 | 2.48 | 2.76 | 0.03 | 0.46 | 0.02 | 2.71 | 4.43 | 2.62 | 0.04 | 0.07 | 0.03 | 1.866 | 0.872 | 93.65 | 16.9 |
| 10.7 | 3.04 | 2.16 | 2.78 | 0.02 | 0.61 | 0.02 | 3.08 | 4.68 | 2.86 | 0.03 | 0.29 | 0.04 | 1.883 | 0.940 | 101.98 | 18.3 |
| 10.8 | 2.91 | 2.24 | 2.54 | 0.01 | 0.48 | 0.01 | 3.53 | 4.81 | 3.13 | 0.05 | 0.59 | 0.05 | 1.893 | 1.011 | 110.67 | 19.3 |
| 10.9 | 2.54 | 2.16 | 2.25 | -0.03 | 0.24 | -0.02 | 3.88 | 5.58 | 3.17 | 0.05 | 0.67 | 0.05 | 1.887 | 1.114 | 123.12 | 20.8 |
| 11.0 | 2.03 | 1.12 | 2.10 | -0.02 | 0.05 | -0.03 | 4.09 | 6.17 | 3.20 | 0.01 | 0.71 | 0.03 | 1.812 | 1.238 | 138.03 | 22.7 |
| 11.1 | 1.43 | 0.13 | 1.81 | 0.00 | -0.16 | -0.02 | 3.89 | 5.96 | 3.19 | 0.01 | 0.56 | 0.02 | 1.675 | 1.297 | 145.96 | 23.8 |
| 11.2 | 1.25 | -0.88 | 1.69 | 0.01 | -0.15 | 0.00 | 3.55 | 5.38 | 3.07 | 0.01 | 0.48 | 0.02 | 1.540 | 1.298 | 147.35 | 24.2 |
| 11.3 | 1.12 | -1.09 | 1.53 | 0.00 | -0.27 | -0.01 | 3.39 | 4.20 | 3.02 | 0.05 | 0.47 | 0.05 | 1.431 | 1.236 | 141.55 | 23.9 |
| 11.4 | 1.04 | -0.75 | 1.41 | -0.02 | -0.33 | -0.04 | 3.20 | 3.67 | 2.87 | 0.04 | 0.32 | 0.03 | 1.390 | 1.169 | 135.04 | 22.5 |
| 11.5 | 0.94 | -0.59 | 1.40 | -0.03 | -0.36 | -0.04 | 3.13 | 3.37 | 2.77 | 0.03 | 0.23 | 0.01 | 1.365 | 1.132 | 131.89 | 21.7 |
| 11.6 | 0.73 | -0.39 | 1.35 | -0.03 | -0.34 | -0.03 | 2.99 | 3.16 | 2.78 | 0.02 | 0.04 | 0.01 | 1.341 | 1.111 | 130.59 | 21.1 |
| 11.7 | 0.60 | -0.28 | 1.16 | -0.03 | -0.17 | -0.03 | 2.60 | 3.07 | 2.70 | 0.01 | -0.05 | 0.00 | 1.290 | 1.082 | 128.27 | 20.1 |
| 11.8 | 0.82 | -0.24 | 1.14 | -0.02 | -0.03 | -0.02 | 2.30 | 3.00 | 2.45 | 0.00 | 0.03 | 0.00 | 1.268 | 1.018 | 121.79 | 18.4 |
| 11.9 | 1.00 | -0.22 | 1.26 | -0.02 | -0.03 | -0.01 | 2.29 | 2.85 | 2.38 | 0.00 | 0.15 | 0.00 | 1.280 | 0.979 | 118.10 | 17.6 |
| 12.0 | 1.04 | -0.14 | 1.28 | -0.01 | -0.10 | -0.01 | 2.32 | 2.75 | 2.47 | 0.01 | 0.17 | 0.02 | 1.293 | 0.972 | 118.21 | 17.4 |
| 12.1 | 0.98 | -0.11 | 1.08 | -0.02 | -0.14 | -0.03 | 2.28 | 2.69 | 2.50 | 0.01 | 0.18 | 0.01 | 1.269 | 0.981 | 120.28 | 17.5 |
| 12.2 | 0.99 | -0.09 | 0.91 | -0.01 | -0.19 | -0.01 | 2.10 | 2.64 | 2.26 | -0.01 | 0.11 | 0.00 | 1.228 | 0.950 | 117.50 | 16.8 |
| 12.3 | 1.16 | -0.15 | 0.96 | 0.00 | -0.14 | -0.01 | 2.06 | 2.59 | 1.99 | 0.01 | 0.06 | 0.01 | 1.218 | 0.909 | 113.37 | 15.9 |
| 12.5 | 1.14 | -0.09 | 1.39 | -0.03 | -0.10 | -0.03 | 2.03 | 2.15 | 1.73 | 0.01 | 0.08 | 0.00 | 1.213 | 0.812 | 102.94 | 14.1 |
| 13.0 | 1.36 | 0.28 | 1.67 | 0.00 | -0.40 | -0.01 | 2.00 | 1.96 | 2.21 | 0.00 | 0.22 | -0.01 | 1.311 | 0.784 | 103.36 | 13.3 |
| 13.5 | 1.14 | 0.25 | 0.44 | -0.01 | 0.22 | 0.00 | 2.56 | 1.85 | 2.92 | -0.01 | -0.17 | -0.02 | 1.251 | 0.977 | 133.69 | 17.4 |
| 14.0 | 1.25 | 0.55 | 0.84 | 0.01 | 0.20 | 0.00 | 1.97 | 2.07 | 1.84 | 0.00 | -0.02 | 0.01 | 1.230 | 0.797 | 113.07 | 12.6 |
| 14.5 | 1.18 | 0.39 | 1.12 | 0.00 | 0.04 | -0.01 | 2.34 | 2.04 | 2.08 | -0.02 | 0.05 | -0.02 | 1.270 | 0.847 | 124.54 | 13.9 |
| 15.0 | 0.98 | 0.46 | 0.91 | -0.02 | -0.02 | -0.02 | 2.52 | 2.14 | 2.06 | 0.00 | 0.07 | 0.02 | 1.256 | 0.892 | 135.54 | 14.8 |
| 15.5 | 0.80 | 0.24 | 0.82 | 0.00 | -0.13 | -0.01 | 2.38 | 1.92 | 2.20 | 0.01 | -0.01 | 0.00 | 1.199 | 0.904 | 142.00 | 15.5 |
| 16.0 | 0.60 | 0.37 | 0.67 | -0.02 | 0.03 | 0.00 | 2.46 | 1.82 | 2.14 | -0.01 | -0.03 | 0.00 | 1.174 | 0.912 | 147.85 | 15.6 |
| 16.5 | 0.15 | 0.21 | 0.63 | 0.00 | 0.03 | 0.01 | 2.34 | 1.93 | 2.06 | -0.01 | 0.02 | -0.02 | 1.110 | 0.951 | 158.96 | 17.2 |
| 17.0 | -0.05 | 0.26 | 0.49 | -0.01 | 0.02 | 0.01 | 1.92 | 1.91 | 2.02 | -0.01 | 0.09 | 0.00 | 1.047 | 0.930 | 160.29 | 17.4 |
| 17.5 | 0.03 | 0.03 | 0.13 | 0.01 | 0.00 | 0.02 | 1.69 | 1.55 | 1.85 | 0.00 | 0.09 | 0.00 | 0.939 | 0.905 | 160.45 | 18.0 |
| 18.0 | 0.10 | 0.07 | 0.14 | 0.00 | -0.05 | -0.02 | 1.53 | 1.46 | 1.60 | 0.00 | 0.07 | 0.02 | 0.904 | 0.845 | 154.15 | 16.7 |
| 18.5 | 0.03 | -0.08 | 0.15 | 0.00 | -0.05 | 0.00 | 1.49 | 1.57 | 1.53 | -0.01 | 0.03 | 0.00 | 0.884 | 0.866 | 162.31 | 17.8 |
| 19.0 | 0.06 | -0.11 | 0.13 | 0.00 | -0.08 | 0.00 | 1.34 | 1.38 | 1.49 | 0.00 | 0.03 | -0.03 | 0.847 | 0.829 | 159.72 | 17.4 |
| 19.5 | 0.02 | -0.21 | 0.06 | -0.01 | -0.05 | 0.01 | 1.24 | 1.25 | 1.34 | 0.00 | -0.04 | 0.03 | 0.785 | 0.812 | 160.43 | 18.5 |
| 20.0 | 0.00 | -0.17 | 0.01 | 0.00 | -0.05 | -0.01 | 1.18 | 0.99 | 1.17 | 0.00 | -0.07 | 0.01 | 0.727 | 0.763 | 154.63 | 18.7 |
| 20.5 | -0.04 | -0.12 | 0.04 | 0.00 | 0.03 | -0.01 | 0.97 | 0.93 | 1.00 | -0.02 | -0.04 | -0.01 | 0.681 | 0.708 | 147.21 | 18.2 |
| 21.0 | 0.06 | -0.11 | 0.05 | 0.00 | 0.03 | 0.00 | 0.91 | 0.83 | 0.98 | 0.00 | 0.02 | -0.01 | 0.674 | 0.674 | 143.42 | 17.4 |
| 21.5 | 0.10 | 0.00 | 0.12 | 0.00 | -0.02 | -0.01 | 0.84 | 0.70 | 0.85 | 0.00 | -0.02 | 0.00 | 0.661 | 0.604 | 131.62 | 15.6 |
| 22.0 | 0.13 | 0.05 | 0.19 | -0.01 | 0.01 | 0.00 | 0.75 | 0.68 | 0.80 | 0.01 | 0.01 | 0.00 | 0.661 | 0.562 | 125.34 | 14.2 |
| 22.5 | 0.17 | 0.10 | 0.22 | 0.00 | 0.00 | 0.01 | 0.75 | 0.62 | 0.77 | 0.00 | -0.02 | -0.01 | 0.669 | 0.533 | 121.57 | 13.0 |
| 23.0 | 0.14 | 0.13 | 0.21 | 0.00 | 0.00 | 0.00 | 0.71 | 0.57 | 0.73 | 0.00 | 0.03 | 0.00 | 0.652 | 0.514 | 119.92 | 13.0 |
| 23.5 | 0.20 | 0.19 | 0.22 | 0.00 | 0.00 | 0.01 | 0.64 | 0.51 | 0.68 | 0.00 | 0.01 | 0.00 | 0.650 | 0.470 | 112.01 | 11.8 |
| 24.0 | 0.21 | 0.25 | 0.23 | 0.00 | -0.01 | 0.01 | 0.57 | 0.49 | 0.68 | -0.01 | 0.03 | 0.01 | 0.653 | 0.441 | 107.21 | 10.8 |
| 24.5 | 0.29 | 0.26 | 0.24 | 0.01 | 0.00 | 0.00 | 0.56 | 0.45 | 0.65 | 0.00 | 0.01 | 0.00 | 0.660 | 0.417 | 103.62 | 9.9 |
| 25.0 | 0.24 | 0.30 | 0.20 | 0.00 | -0.01 | -0.01 | 0.56 | 0.48 | 0.60 | 0.01 | -0.02 | -0.01 | 0.652 | 0.421 | 106.71 | 10.3 |

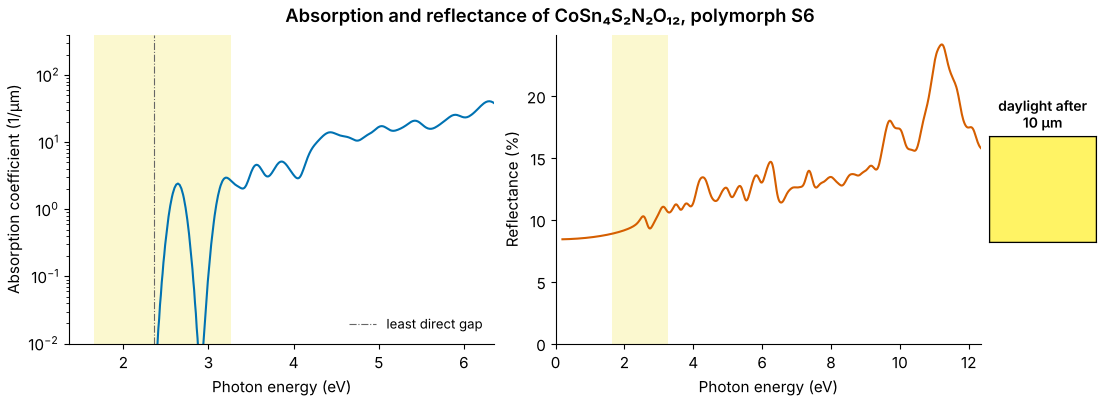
The absorption coefficient of the mean permittivity (left), and the reflectance face on as a mean over polarisations, smoothed by 0.05 eV (middle), moved up by 0.82 eV to HSE06's gap. Yellow marks the visible range. The square is the colour of daylight after 10 µm of the crystal, with no loss to reflection.

Daylight that has passed 10 µm of the crystal has the CIELAB coordinates L* 96, a* -6, b* 70, which is yellow. With no shift it has L* 62, a* 41, b* 106, which is orange. Daylight and the eye are the CIE's standards, D65 and the observer of 1931.

These are the most prominent peaks of the mean ε₂ between bands below 12 eV, after smoothing by 0.1 eV. The shares are those of the transitions within 0.25 eV of each, by the shells on which they start and end.

| Energy (eV) | ε₂ | Largest shares |
| --- | --- | --- |
| 2.64 | 0.20 | Co d → Sn s 21%, Co d → O p 15% and Co d → O s 13% |
| 6.26 | 2.23 | O p → O p 25%, O p → Co d 20% and O p → Sn s 14% |
| 9.74 | 3.55 | O p → O p 19% and O p → Sn p 18% |
| 11.02 | 4.32 | O p → O p 18%, O p → Sn p 13% and N p → N p 8% |

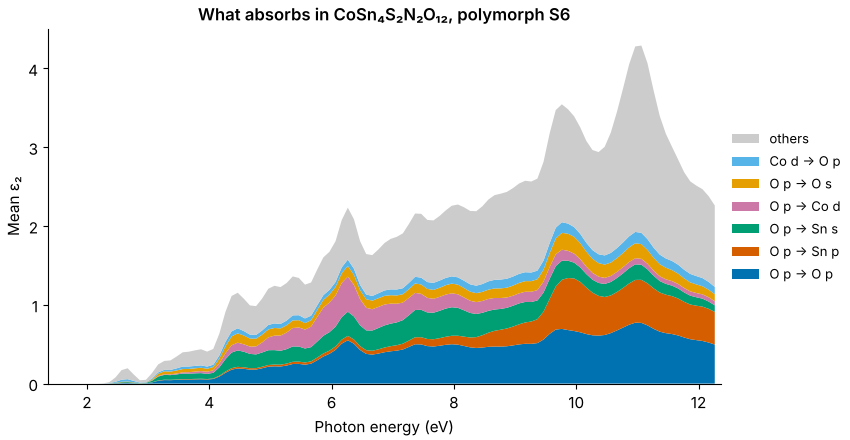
The mean ε₂, moved up by 0.82 eV to HSE06's gap, smoothed by 0.1 eV and split by the shells on which its transitions start and end. The shares are those at the coarser mesh's points, by the states' weights in the atoms' spheres.

#### Energy loss and films

A fast electron loses energy in proportion to −Im(1/ε), which peaks at a plasmon, where ε₁ passes through zero. A peak at which ε₁ stays far from zero comes from transitions between bands, and the main plasmon can lie above the range shown. Local fields, which are left out, move such peaks, and transitions above 30 eV count here only by their static part. The curve is highest near the end of its range, and isn't reliable there, since local fields can damp such a rise strongly and the calculated bands are running out.

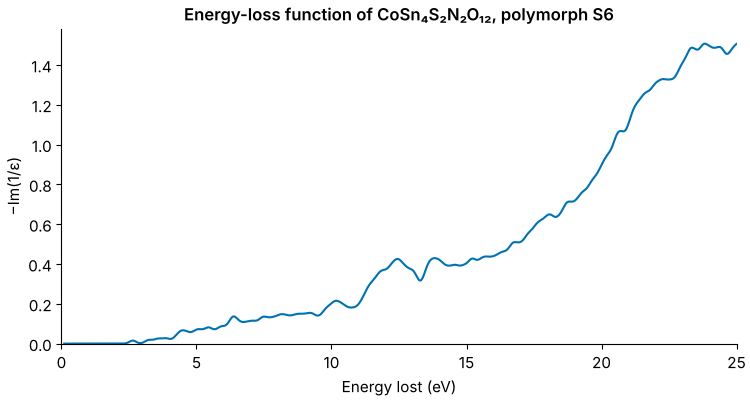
The loss function of the mean permittivity, as fast electrons would see it at small angles, moved up by 0.82 eV to HSE06's gap, smoothed by 0.1 eV.

A free-standing film of thickness d passes the share |(1 − r²) e^(iδ) / (1 − r² e^(2iδ))|² of the light, with r = (√ε − 1)/(√ε + 1) and δ = 2π √ε d/λ. The table gives it in %, for the mean permittivity.

| Wavelength (nm) | 50 nm | 200 nm | 1000 nm |
| --- | --- | --- | --- |
| 193 | 17.5 | 0.1 | 0.0 |
| 248 | 36.6 | 2.7 | 0.0 |
| 355 | 56.7 | 39.2 | 2.8 |
| 405 | 62.9 | 85.2 | 44.3 |
| 486 | 64.4 | 56.6 | 27.4 |
| 589 | 75.8 | 79.5 | 72.6 |
| 656 | 79.0 | 93.1 | 75.8 |
| 1064 | 90.1 | 77.9 | 71.4 |
| 1550 | 94.9 | 71.2 | 75.3 |
| 2500 | 98.0 | 79.8 | 71.6 |

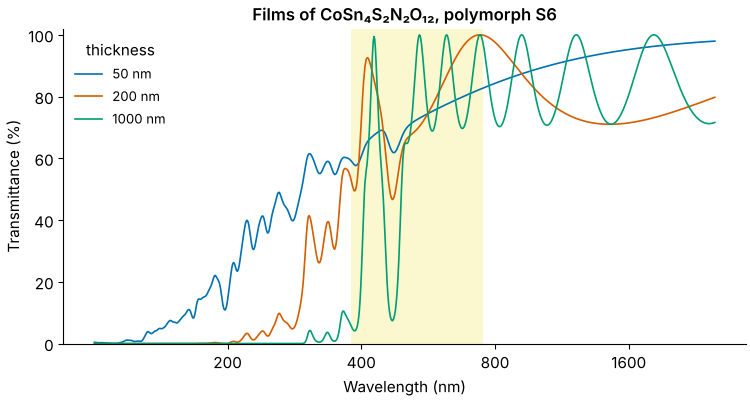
The transmittance of free-standing films of fine grains, with their interference fringes, moved up by 0.82 eV to HSE06's gap. Yellow marks the visible range.

#### Refractive index

Under the gap the principal indices are the roots of the tensor's eigenvalues, and the birefringence is the greatest less the least. The lattice's part, which lowers the index in the infrared, is left out.

| Wavelength (nm) | Least | Middle | Greatest | Mean | Birefringence |
| --- | --- | --- | --- | --- | --- |
| 589 | 1.840 | 1.854 | 1.930 | 1.875 | 0.090 |
| 656 | 1.828 | 1.836 | 1.918 | 1.861 | 0.090 |
| 1064 | 1.802 | 1.802 | 1.892 | 1.832 | 0.090 |
| 1550 | 1.793 | 1.795 | 1.884 | 1.824 | 0.091 |
| 2500 | 1.788 | 1.791 | 1.880 | 1.820 | 0.092 |
| 5000 | 1.786 | 1.789 | 1.878 | 1.818 | 0.092 |

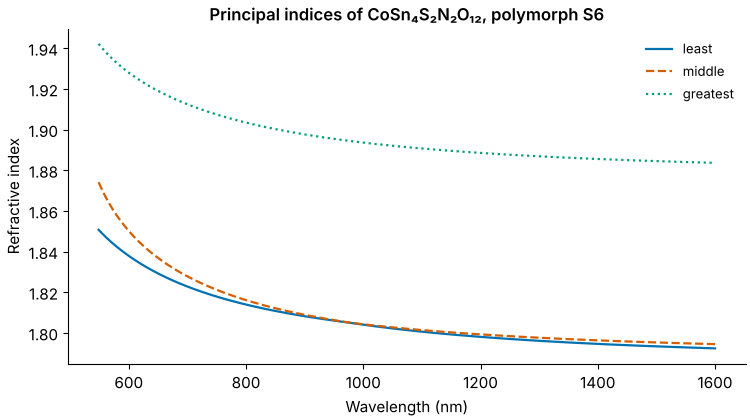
The three principal refractive indices where the crystal doesn't absorb by direct transitions, moved up by 0.82 eV to HSE06's gap. The lattice's part is left out.

Up to 1.77 eV the mean permittivity fits Sellmeier's form n² = 2.5367 + 0.7674 λ²/(λ² − 0.07373), with λ in µm, and misses by 7.3e-05 as a root mean square. From it come the group index, n − λ dn/dλ, and the dispersion of the group velocity, λ³/(2πc²) d²n/dλ². The lattice's part, which turns the dispersion negative in the infrared, is left out.

| Wavelength (nm) | Index | Group index | Dispersion (fs²/mm) |
| --- | --- | --- | --- |
| 1064 | 1.832 | 1.864 | 192 |
| 1550 | 1.824 | 1.838 | 118 |
| 2500 | 1.820 | 1.825 | 69 |

#### As a solar absorber

A film of thickness d with a mirror behind it absorbs the share 1 − exp(−2αd) of each energy in the standard spectrum AM1.5G (ASTM G173, 1000 W/m²), which gives its short-circuit current J. Its dark current is taken as the emission of a perfect absorber with its gap of 1.9329 eV, without spin–orbit coupling, at 300 K: J₀ = 2πq (kT)³ (x² + 2x + 2) exp(−x)/(h³c²) = 5.31e-27 mA/cm², with q the electron's charge and x the gap over kT. So a weak edge lowers the current, and isn't allowed to raise the open-circuit voltage, V = kT ln(J/J₀ + 1)/q. The efficiency is the greatest power on the diode's curve, J × V × the fill factor, over the sunlight's. All the sunlight above the gap would give 16.1 mA/cm² and 24.3%, which is Shockley and Queisser's limit. Defects, reflection and transport are left out.

| Thickness (nm) | J (mA/cm²) | Share of the light above the gap (%) | V (V) | Fill factor | Efficiency (%) |
| --- | --- | --- | --- | --- | --- |
| 50 | 0.79 | 5 | 1.558 | 0.917 | 1.1 |
| 100 | 1.42 | 9 | 1.573 | 0.917 | 2.0 |
| 200 | 2.35 | 15 | 1.586 | 0.918 | 3.4 |
| 500 | 3.77 | 23 | 1.598 | 0.918 | 5.5 |
| 1000 | 4.64 | 29 | 1.604 | 0.918 | 6.8 |
| 2000 | 5.29 | 33 | 1.607 | 0.919 | 7.8 |
| 5000 | 5.99 | 37 | 1.610 | 0.919 | 8.9 |

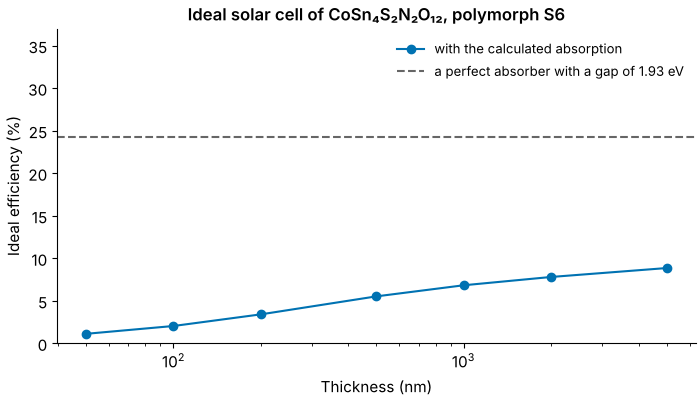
An ideal solar cell's efficiency against the film's thickness, with two passes of the light and a perfect absorber's dark current.

#### Error bars

Each value was found again from the coarser mesh's spectrum, and with the gap raised by its own error bar. Its error bar is the root of the sum of the two changes' squares. That covers the sampling of the Brillouin zone alone, and not along a₃, where both meshes have the same count. The last column has each value with r²SCAN+rVV10+U's own gap, and so shows how much it hangs on the functional. Neither covers excitons, local fields or the lattice's motion.

|  | Finer mesh | Coarser mesh | Gap raised by its error bar | ± | With no shift |
| --- | --- | --- | --- | --- | --- |
| Mean electronic permittivity after the shift | 3.304 | 3.302 | 3.302 | 0.003 | 3.543 |
| Least principal permittivity | 3.188 | 3.185 | 3.186 | 0.004 | 3.423 |
| Greatest principal permittivity | 3.525 | 3.524 | 3.523 | 0.002 | 3.779 |
| Mean index at 589 nm | 1.8749 | 1.8723 | 1.8739 | 0.0027 | – |
| Birefringence at 589 nm without local fields | 0.0903 | 0.0908 | 0.0902 | 0.0005 | – |
| Energy at which absorption first reaches 1 per µm (eV) | 2.544 | 2.687 | 2.551 | 0.143 | 1.753 |
| Absorption 0.5 eV above the least direct gap (1/µm) | 0.02 | 2.38 | 0.02 | 2.36 | 0.01 |
| Absorption 1 eV above the least direct gap (1/µm) | 2.14 | 4.22 | 2.15 | 2.08 | 1.60 |
| Ideal solar efficiency of a 500 nm film (%) | 5.53 | 4.37 | 5.47 | 1.16 | 9.88 |
| Ideal solar efficiency of a 2 µm film (%) | 7.81 | 5.86 | 7.72 | 1.96 | 13.82 |
| Solar limit of a perfect absorber with the same gap (%) | 24.29 | 24.29 | 24.11 | 0.18 | 33.33 |
| Reflectance at 589 nm (%) | 9.26 | 9.22 | 9.25 | 0.04 | 10.56 |

The error bar of HSE06's gaps is the 0.0079 eV between its two meshes, and covers the mesh alone.

#### Limits

The least gap is 0.43 eV under the least direct one, and absorption between the two, which needs a phonon, a turned spin or both, is left out.

HSE06's own direct gap is as low as 2.31 eV at its few points, so the single shift's 2.36 eV is too high.

The shift rests on HSE06. Another hybrid can give another gap, which the error bars don't cover.

Local fields differ between the axes, so they can change the birefringence by far more than its error bar here. A self-consistent response to a field includes them, and this spectrum doesn't.

Gaussians at a few k-points give the absorption just above the edge as separate bumps, and what they spill under the least direct gap is cut from ε₂ but kept in ε₁. So the onset and any thin film's efficiency are rough.

Transitions within an open shell (d–d or f–f), which are weak but can set a crystal's colour, aren't described by independent electrons. Nor are the multiplets and the pull of a hole left in such a shell, so an edge that starts on one is rough.

HSE06's gap may not have fully settled, since a run with more cycles gives a slightly different one. The error bars don't cover that.



Further known sources of error: the limited number of empty bands.

## Carrier masses and polarons of CoSn4S2N2O12 (S6)

The bands are VASP's, in r²SCAN, with a Hubbard U where the polymorph has one.

The values are those of state S6, which stands for the polymorph.

### The bands

The cell, in Å, is the one relaxed in r²SCAN+rVV10, with 42 atoms. Tensors below are in its Cartesian frame, directions in square brackets are the nearest short multiples of its vectors, within 8°, and k-points are fractions of its reciprocal vectors.

```
    4.6769    -0.0007     0.0029
    0.0013     6.4157     0.0039
    0.6610     3.1803    19.6539
```

The density was found in r²SCAN+U without spin–orbit coupling, in VASP, with plane waves to 500 eV on a 6×4×2 mesh. rVV10, which serves the forces, is left out. U − J is 2.4 eV on Co d, as fixed by matching HSE06's moment in this compound. The moments were started opposed, as in the lowest of the calculated orders that fit this cell, and the cell ended with 0.0 μB. That state is kept at every temperature.

VASP printed these iterations, with the energy, its change and the residuals:

```
       N       E                     dE             d eps       ncg     rms          rms(c)
DAV:   1     0.106975801656E+05    0.10698E+05   -0.63384E+04 37600   0.930E+03
DAV:   2     0.468409623524E+04   -0.60135E+04   -0.49728E+04 25336   0.221E+03
DAV:   3     0.123252627112E+04   -0.34516E+04   -0.32270E+04 32168   0.759E+02
DAV:   4    -0.477248595626E+02   -0.12803E+04   -0.11802E+04 45600   0.697E+02
DAV:   5    -0.458776677993E+03   -0.41105E+03   -0.37430E+03 45872   0.535E+02
DAV:   6    -0.605066971764E+03   -0.14629E+03   -0.13746E+03 46520   0.342E+02    0.749E+01
DAV:   7    -0.496477058547E+03    0.10859E+03   -0.35363E+02 46432   0.308E+02    0.502E+01
DAV:   8    -0.494410238912E+03    0.20668E+01   -0.84954E+01 46080   0.166E+02    0.397E+01
DAV:   9    -0.493200794294E+03    0.12094E+01   -0.58382E+01 46472   0.151E+02    0.197E+01
DAV:  10    -0.495293316323E+03   -0.20925E+01   -0.17455E+01 46568   0.454E+01    0.206E+01
DAV:  11    -0.495490130825E+03   -0.19681E+00   -0.14732E+00 46520   0.163E+01    0.255E+01
DAV:  12    -0.494721921878E+03    0.76821E+00   -0.40485E+00 42688   0.451E+01    0.849E+00
DAV:  13    -0.494800763690E+03   -0.78842E-01   -0.12349E+00 46504   0.902E+00    0.608E+00
DAV:  14    -0.494811291020E+03   -0.10527E-01   -0.79844E-02 46280   0.465E+00    0.547E+00
DAV:  15    -0.494810970731E+03    0.32029E-03   -0.45827E-02 45576   0.484E+00    0.354E+00
DAV:  16    -0.494811109263E+03   -0.13853E-03   -0.33224E-02 46080   0.384E+00    0.233E+00
DAV:  17    -0.494810258133E+03    0.85113E-03   -0.14042E-02 46048   0.206E+00    0.144E+00
DAV:  18    -0.494811805102E+03   -0.15470E-02   -0.71966E-03 45352   0.211E+00    0.600E-01
DAV:  19    -0.494812712864E+03   -0.90776E-03   -0.67921E-03 43752   0.153E+00    0.191E-01
DAV:  20    -0.494814106521E+03   -0.13937E-02   -0.34221E-03 40536   0.118E+00    0.230E-01
DAV:  21    -0.494815484385E+03   -0.13779E-02   -0.34793E-03 40088   0.111E+00    0.271E-01
DAV:  22    -0.494816212511E+03   -0.72813E-03   -0.19492E-03 26856   0.951E-01    0.362E-01
DAV:  23    -0.494816529820E+03   -0.31731E-03   -0.77674E-04 30480   0.536E-01    0.202E-01
DAV:  24    -0.494816739761E+03   -0.20994E-03   -0.44084E-04 22616   0.399E-01    0.758E-02
DAV:  25    -0.494817006256E+03   -0.26649E-03   -0.10456E-03 28256   0.361E-01    0.489E-02
DAV:  26    -0.494817139653E+03   -0.13340E-03   -0.17558E-04 17968   0.318E-01    0.820E-02
DAV:  27    -0.494817203967E+03   -0.64315E-04   -0.16765E-04 18248   0.222E-01    0.807E-02
DAV:  28    -0.494817228887E+03   -0.24920E-04   -0.15869E-04 18040   0.210E-01    0.825E-02
DAV:  29    -0.494817262139E+03   -0.33252E-04   -0.30983E-04 19688   0.141E-01    0.599E-02
DAV:  30    -0.494817274127E+03   -0.11988E-04   -0.10691E-04 17360   0.117E-01    0.565E-02
DAV:  31    -0.494817276875E+03   -0.27479E-05   -0.60464E-05 16328   0.109E-01
   1 F= -.49481728E+03 E0= -.49481728E+03  d E =-.153587E-88  mag=     0.0000
```

Transport needs the bands' slopes within a few kT of each edge, which a uniform mesh smooths over where a valley is narrow. So the levels were found on a 10×8×2 mesh, and its spacing was then halved, up to three times, wherever a band bends sharply near an edge. That gave 137 distinct k-points, 84 of them on the uniform mesh. 8 valence and 4 conduction levels come within 1.2 eV of the edges, and BoltzTraP2 fitted each by a Fourier series that reaches 94 Å in real space.

These are the levels in eV that VASP returned at those k-points, beginning with the nearest to either edge. V1 is the highest valence level and C1 the lowest conduction level.

| k | V3 | V2 | V1 | C1 | C2 | C3 |
| --- | --- | --- | --- | --- | --- | --- |
| (0.5, 0.5, 0) | 2.5887 | 3.1579 | 3.1582 | 6.0272 | 6.0285 | 6.2824 |
| (0.5, 0.5, 0.5) | 2.5887 | 3.1580 | 3.1582 | 6.0272 | 6.0286 | 6.2826 |
| (0, 0, 0) | 2.1642 | 2.7093 | 2.7093 | 4.2722 | 4.2725 | 5.4420 |
| (0, 0, 0.5) | 2.1658 | 2.7095 | 2.7095 | 4.2722 | 4.2725 | 5.4397 |
| (0, 0, 0.25) | 2.1650 | 2.7094 | 2.7094 | 4.2722 | 4.2725 | 5.4409 |
| (0.4, 0.5, 0) | 2.5493 | 3.1335 | 3.1339 | 6.0252 | 6.0266 | 6.2774 |
| (0.4, 0.5, 0.5) | 2.5492 | 3.1335 | 3.1338 | 6.0252 | 6.0266 | 6.2764 |
| (0.5, 0.375, 0) | 2.5710 | 3.1193 | 3.1194 | 6.0096 | 6.0108 | 6.2825 |
| (0.5, 0.375, 0.5) | 2.5710 | 3.1193 | 3.1194 | 6.0096 | 6.0108 | 6.2826 |
| (0.05, 0, 0) | 2.1750 | 2.7118 | 2.7119 | 4.3111 | 4.3113 | 5.4579 |
| (0.05, 0, 0.25) | 2.1758 | 2.7120 | 2.7120 | 4.3111 | 4.3113 | 5.4568 |
| (0.05, 0, 0.5) | 2.1765 | 2.7120 | 2.7121 | 4.3112 | 4.3114 | 5.4555 |
| (0.05, 0, −0.25) | 2.1757 | 2.7119 | 2.7120 | 4.3112 | 4.3114 | 5.4567 |
| (0, 0.062, 0) | 2.1677 | 2.7148 | 2.7148 | 4.3167 | 4.3169 | 5.4680 |
| (0, 0.062, 0.25) | 2.1683 | 2.7149 | 2.7149 | 4.3167 | 4.3169 | 5.4671 |
| (0, 0.062, 0.5) | 2.1692 | 2.7150 | 2.7150 | 4.3167 | 4.3170 | 5.4655 |
| (0, 0.062, −0.25) | 2.1687 | 2.7149 | 2.7149 | 4.3167 | 4.3170 | 5.4665 |
| (0.4, 0.375, 0) | 2.5334 | 3.0912 | 3.1017 | 5.9984 | 6.0062 | 6.2256 |
| (0.4, 0.375, 0.5) | 2.5334 | 3.0912 | 3.1017 | 5.9985 | 6.0063 | 6.2255 |
| (0.4, −0.375, 0) | 2.5312 | 3.0914 | 3.1015 | 5.9975 | 6.0076 | 6.2247 |
| (0.4, −0.375, 0.5) | 2.5312 | 3.0914 | 3.1015 | 5.9974 | 6.0076 | 6.2253 |
| (0.05, −0.062, 0) | 2.1781 | 2.7170 | 2.7186 | 4.3541 | 4.3555 | 5.4827 |
| (0.05, −0.062, 0.25) | 2.1791 | 2.7172 | 2.7187 | 4.3541 | 4.3556 | 5.4813 |
| (0.05, −0.062, 0.5) | 2.1796 | 2.7172 | 2.7188 | 4.3542 | 4.3557 | 5.4802 |
| (0.05, −0.062, −0.25) | 2.1787 | 2.7170 | 2.7186 | 4.3542 | 4.3556 | 5.4816 |
| (0.05, 0.062, 0) | 2.1782 | 2.7170 | 2.7186 | 4.3543 | 4.3553 | 5.4831 |
| (0.05, 0.062, 0.25) | 2.1788 | 2.7172 | 2.7187 | 4.3543 | 4.3553 | 5.4822 |
| (0.05, 0.062, 0.5) | 2.1797 | 2.7172 | 2.7188 | 4.3545 | 4.3554 | 5.4806 |
| (0.05, 0.062, −0.25) | 2.1791 | 2.7171 | 2.7187 | 4.3545 | 4.3554 | 5.4815 |
| (0.3, 0.5, 0) | 2.4405 | 3.0647 | 3.0653 | 6.0131 | 6.0147 | 6.2054 |
| (0.3, 0.5, 0.5) | 2.4405 | 3.0647 | 3.0653 | 6.0131 | 6.0147 | 6.2053 |
| (0.3, 0.375, 0.5) | 2.4282 | 3.0251 | 3.0392 | 5.9520 | 5.9608 | 6.0704 |
| (0.3, 0.375, 0) | 2.4281 | 3.0251 | 3.0391 | 5.9517 | 5.9603 | 6.0710 |
| (0.3, −0.375, 0) | 2.4257 | 3.0254 | 3.0386 | 5.9533 | 5.9605 | 6.0680 |
| (0.3, −0.375, 0.5) | 2.4257 | 3.0254 | 3.0386 | 5.9531 | 5.9604 | 6.0697 |
| (0.5, 0.25, 0) | 2.5222 | 3.0154 | 3.0158 | 5.9632 | 5.9640 | 6.2169 |
| (0.5, 0.25, 0.5) | 2.5224 | 3.0154 | 3.0158 | 5.9633 | 5.9641 | 6.2170 |
| (0.1, 0, 0) | 2.2046 | 2.7195 | 2.7197 | 4.4224 | 4.4227 | 5.5039 |
| (0.1, 0, 0.25) | 2.2054 | 2.7197 | 2.7199 | 4.4225 | 4.4227 | 5.5028 |
| (0.1, 0, −0.25) | 2.2052 | 2.7196 | 2.7198 | 4.4227 | 4.4230 | 5.5025 |
| (0.1, 0, 0.5) | 2.2060 | 2.7198 | 2.7199 | 4.4228 | 4.4230 | 5.5013 |
| (0.4, −0.25, 0) | 2.4860 | 2.9878 | 3.0056 | 5.9052 | 5.9381 | 6.1153 |
| (0.4, −0.25, 0.5) | 2.4862 | 2.9878 | 3.0056 | 5.9053 | 5.9382 | 6.1179 |
| (0.4, 0.25, 0) | 2.4883 | 2.9882 | 3.0054 | 5.9053 | 5.9372 | 6.1170 |
| (0.4, 0.25, 0.5) | 2.4884 | 2.9882 | 3.0054 | 5.9054 | 5.9373 | 6.1174 |
| (0, 0.125, 0) | 2.1773 | 2.7302 | 2.7303 | 4.4458 | 4.4460 | 5.5432 |
| (0, 0.125, 0.25) | 2.1776 | 2.7303 | 2.7304 | 4.4459 | 4.4461 | 5.5426 |
| (0, 0.125, −0.25) | 2.1781 | 2.7303 | 2.7305 | 4.4460 | 4.4462 | 5.5414 |
| (0, 0.125, 0.5) | 2.1783 | 2.7304 | 2.7305 | 4.4461 | 4.4463 | 5.5407 |
| (0.2, 0.5, 0) | 2.2993 | 2.9689 | 2.9695 | 5.9838 | 5.9859 | 6.1348 |
| (0.2, 0.5, 0.5) | 2.2995 | 2.9688 | 2.9695 | 5.9841 | 5.9856 | 6.1349 |
| (0.1, −0.062, 0) | 2.2071 | 2.7252 | 2.7284 | 4.4631 | 4.4647 | 5.5272 |
| (0.1, −0.062, 0.25) | 2.2080 | 2.7253 | 2.7286 | 4.4631 | 4.4648 | 5.5256 |
| (0.1, 0.062, 0) | 2.2071 | 2.7253 | 2.7283 | 4.4633 | 4.4645 | 5.5275 |
| (0.1, 0.062, 0.25) | 2.2077 | 2.7255 | 2.7285 | 4.4633 | 4.4645 | 5.5265 |
| (0.1, −0.062, −0.25) | 2.2076 | 2.7252 | 2.7285 | 4.4633 | 4.4650 | 5.5259 |
| (0.1, −0.062, 0.5) | 2.2084 | 2.7253 | 2.7286 | 4.4634 | 4.4652 | 5.5244 |
| (0.1, 0.062, 0.5) | 2.2085 | 2.7255 | 2.7286 | 4.4636 | 4.4649 | 5.5247 |
| (0.1, 0.062, −0.25) | 2.2079 | 2.7254 | 2.7284 | 4.4636 | 4.4649 | 5.5257 |
| (0.3, 0.25, 0.5) | 2.3913 | 2.9328 | 2.9558 | 5.6655 | 5.6951 | 5.9950 |
| (0.3, 0.25, 0) | 2.3898 | 2.9328 | 2.9557 | 5.6648 | 5.6944 | 5.9952 |
| (0.3, −0.25, 0) | 2.3874 | 2.9327 | 2.9556 | 5.6648 | 5.6942 | 5.9929 |
| (0.3, −0.25, 0.5) | 2.3891 | 2.9327 | 2.9556 | 5.6662 | 5.6956 | 5.9949 |
| (0.05, −0.125, 0) | 2.1870 | 2.7333 | 2.7356 | 4.4805 | 4.4826 | 5.5558 |
| (0.05, −0.125, 0.25) | 2.1878 | 2.7334 | 2.7358 | 4.4807 | 4.4828 | 5.5540 |
| (0.05, −0.125, −0.25) | 2.1873 | 2.7333 | 2.7357 | 4.4807 | 4.4828 | 5.5551 |
| (0.05, 0.125, 0) | 2.1869 | 2.7332 | 2.7358 | 4.4808 | 4.4824 | 5.5562 |
| (0.05, 0.125, 0.25) | 2.1873 | 2.7333 | 2.7358 | 4.4808 | 4.4825 | 5.5554 |
| (0.05, −0.125, 0.5) | 2.1881 | 2.7334 | 2.7358 | 4.4809 | 4.4830 | 5.5533 |
| (0.05, 0.125, 0.5) | 2.1880 | 2.7334 | 2.7359 | 4.4810 | 4.4827 | 5.5535 |
| (0.05, 0.125, −0.25) | 2.1877 | 2.7333 | 2.7359 | 4.4810 | 4.4827 | 5.5543 |
| (0.2, 0.375, 0) | 2.3008 | 2.9380 | 2.9472 | 5.7788 | 5.7798 | 5.9996 |
| (0.2, 0.375, 0.5) | 2.3011 | 2.9380 | 2.9472 | 5.7792 | 5.7805 | 5.9992 |
| (0.2, −0.375, 0) | 2.3010 | 2.9384 | 2.9465 | 5.7783 | 5.7807 | 5.9976 |
| (0.2, −0.375, 0.5) | 2.3011 | 2.9384 | 2.9465 | 5.7793 | 5.7808 | 5.9980 |
| (0.5, 0.125, 0) | 2.4731 | 2.8911 | 2.8921 | 5.8978 | 5.8983 | 6.0991 |
| (0.5, 0.125, 0.5) | 2.4744 | 2.8911 | 2.8921 | 5.8981 | 5.8984 | 6.0993 |
| (0.4, −0.125, 0) | 2.4502 | 2.8698 | 2.8861 | 5.7617 | 5.7928 | 6.0419 |
| (0.4, −0.125, 0.5) | 2.4514 | 2.8698 | 2.8861 | 5.7627 | 5.7939 | 6.0446 |
| (0.4, 0.125, 0) | 2.4503 | 2.8707 | 2.8853 | 5.7617 | 5.7930 | 6.0431 |
| (0.4, 0.125, 0.5) | 2.4513 | 2.8707 | 2.8853 | 5.7622 | 5.7936 | 6.0445 |
| (0.1, 0.5, 0) | 2.2454 | 2.8801 | 2.8807 | 5.9485 | 5.9508 | 6.0897 |
| (0.1, 0.5, 0.5) | 2.2454 | 2.8801 | 2.8806 | 5.9490 | 5.9503 | 6.0901 |
| (0.2, 0.25, 0) | 2.3018 | 2.8643 | 2.8797 | 5.3039 | 5.3129 | 5.9151 |
| (0.2, 0.25, 0.5) | 2.3025 | 2.8644 | 2.8797 | 5.3046 | 5.3137 | 5.9137 |
| (0.2, −0.25, 0) | 2.3020 | 2.8645 | 2.8793 | 5.3038 | 5.3128 | 5.9155 |
| (0.2, −0.25, 0.5) | 2.3025 | 2.8645 | 2.8793 | 5.3051 | 5.3140 | 5.9153 |
| (0.1, 0.375, 0) | 2.2431 | 2.8584 | 2.8610 | 5.5903 | 5.5904 | 5.9857 |
| (0.1, 0.375, 0.5) | 2.2431 | 2.8584 | 2.8610 | 5.5908 | 5.5910 | 5.9861 |
| (0.1, −0.375, 0.5) | 2.2432 | 2.8588 | 2.8605 | 5.5909 | 5.5911 | 5.9843 |
| (0.1, −0.375, 0) | 2.2432 | 2.8588 | 2.8604 | 5.5899 | 5.5909 | 5.9846 |
| (0.3, −0.125, 0) | 2.3868 | 2.8298 | 2.8501 | 5.3882 | 5.4048 | 5.9156 |
| (0.3, −0.125, 0.5) | 2.3877 | 2.8298 | 2.8501 | 5.3898 | 5.4065 | 5.9157 |
| (0.3, 0.125, 0) | 2.3867 | 2.8305 | 2.8496 | 5.3882 | 5.4052 | 5.9160 |
| (0.3, 0.125, 0.5) | 2.3876 | 2.8305 | 2.8496 | 5.3892 | 5.4063 | 5.9157 |
| (0.1, −0.125, 0) | 2.2140 | 2.7441 | 2.7493 | 4.5831 | 4.5855 | 5.5962 |
| (0.1, 0.125, 0) | 2.2139 | 2.7441 | 2.7493 | 4.5833 | 4.5854 | 5.5964 |
| (0.1, −0.125, 0.5) | 2.2149 | 2.7441 | 2.7494 | 4.5836 | 4.5861 | 5.5934 |
| (0.1, 0.125, 0.5) | 2.2150 | 2.7442 | 2.7495 | 4.5837 | 4.5858 | 5.5936 |
| (0, 0.5, 0) | 2.2257 | 2.8428 | 2.8433 | 5.9328 | 5.9352 | 6.0756 |
| (0, 0.5, 0.5) | 2.2257 | 2.8428 | 2.8433 | 5.9334 | 5.9346 | 6.0763 |
| (0.15, 0, 0) | 2.2470 | 2.7325 | 2.7328 | 4.5930 | 4.5932 | 5.5753 |
| (0.15, 0, 0.25) | 2.2477 | 2.7326 | 2.7329 | 4.5931 | 4.5933 | 5.5741 |
| (0.15, 0, 0.5) | 2.2481 | 2.7326 | 2.7329 | 4.5936 | 4.5938 | 5.5724 |
| (0.15, 0, −0.25) | 2.2475 | 2.7325 | 2.7328 | 4.5936 | 4.5938 | 5.5736 |
| (0.5, 0, 0) | 2.4759 | 2.8309 | 2.8323 | 5.8583 | 5.8586 | 6.0563 |
| (0.5, 0, 0.5) | 2.4765 | 2.8309 | 2.8323 | 5.8587 | 5.8589 | 6.0562 |
| (0, 0.375, 0) | 2.2213 | 2.8246 | 2.8251 | 5.5177 | 5.5182 | 5.9822 |
| (0, 0.375, 0.5) | 2.2213 | 2.8247 | 2.8251 | 5.5185 | 5.5186 | 5.9815 |
| (0.4, 0, 0) | 2.4528 | 2.8199 | 2.8211 | 5.7032 | 5.7034 | 6.0238 |
| (0.4, 0, 0.5) | 2.4535 | 2.8199 | 2.8211 | 5.7042 | 5.7044 | 6.0261 |
| (0.1, 0.25, 0) | 2.2319 | 2.8036 | 2.8090 | 5.0168 | 5.0175 | 5.8292 |
| (0.1, 0.25, 0.5) | 2.2323 | 2.8037 | 2.8090 | 5.0175 | 5.0182 | 5.8266 |
| (0.1, −0.25, 0.5) | 2.2324 | 2.8039 | 2.8086 | 5.0175 | 5.0184 | 5.8277 |
| (0.1, −0.25, 0) | 2.2321 | 2.8039 | 2.8085 | 5.0168 | 5.0175 | 5.8290 |
| (0.15, −0.062, 0) | 2.2486 | 2.7388 | 2.7441 | 4.6310 | 4.6317 | 5.5970 |
| (0.15, 0.062, 0.25) | 2.2492 | 2.7392 | 2.7440 | 4.6312 | 4.6315 | 5.5962 |
| (0.15, −0.062, 0.5) | 2.2497 | 2.7389 | 2.7442 | 4.6317 | 4.6324 | 5.5940 |
| (0.15, 0.062, −0.25) | 2.2493 | 2.7391 | 2.7440 | 4.6318 | 4.6321 | 5.5952 |
| (0.2, −0.125, 0.5) | 2.2990 | 2.7827 | 2.7960 | 4.9415 | 4.9449 | 5.7398 |
| (0.2, 0.125, 0.5) | 2.2990 | 2.7831 | 2.7959 | 4.9411 | 4.9448 | 5.7398 |
| (0.2, −0.125, 0) | 2.2982 | 2.7827 | 2.7959 | 4.9404 | 4.9438 | 5.7427 |
| (0.2, 0.125, 0) | 2.2981 | 2.7830 | 2.7958 | 4.9404 | 4.9441 | 5.7426 |
| (0.3, 0, 0) | 2.3878 | 2.7893 | 2.7902 | 5.2874 | 5.2876 | 5.8726 |
| (0.3, 0, 0.5) | 2.3886 | 2.7893 | 2.7902 | 5.2888 | 5.2890 | 5.8713 |
| (0, 0.188, 0) | 2.1903 | 2.7529 | 2.7531 | 4.6483 | 4.6484 | 5.6602 |
| (0, 0.188, 0.25) | 2.1904 | 2.7529 | 2.7531 | 4.6484 | 4.6485 | 5.6600 |
| (0, 0.188, 0.5) | 2.1909 | 2.7530 | 2.7532 | 4.6487 | 4.6489 | 5.6577 |
| (0, 0.188, −0.25) | 2.1908 | 2.7530 | 2.7532 | 4.6487 | 4.6488 | 5.6580 |
| (0, 0.25, 0.5) | 2.2038 | 2.7789 | 2.7793 | 4.9083 | 4.9084 | 5.8021 |
| (0, 0.25, 0) | 2.2035 | 2.7788 | 2.7792 | 4.9077 | 4.9078 | 5.8047 |
| (0.05, 0.188, −0.25) | 2.1993 | 2.7574 | 2.7602 | 4.6801 | 4.6819 | 5.6676 |
| (0.05, 0.188, 0.25) | 2.1990 | 2.7574 | 2.7601 | 4.6798 | 4.6814 | 5.6691 |
| (0.05, −0.188, 0.5) | 2.1994 | 2.7576 | 2.7599 | 4.6801 | 4.6821 | 5.6670 |
| (0.05, −0.188, 0) | 2.1990 | 2.7575 | 2.7598 | 4.6796 | 4.6815 | 5.6695 |
| (0.2, 0, 0) | 2.2952 | 2.7498 | 2.7503 | 4.8058 | 4.8060 | 5.6656 |
| (0.2, 0, 0.5) | 2.2962 | 2.7499 | 2.7503 | 4.8068 | 4.8070 | 5.6626 |

BoltzTraP2 returned 3.1581 eV for the valence band's top and 4.2722 eV for the conduction band's bottom. Their difference is a gap of 1.114 eV, against 0.638 eV in the run that relaxed the cell, which had rVV10 and other settings, and no Hubbard term. The gap is left as it is, with no hybrid's correction.

A series can swing between its points, so 40 further k-points beside the edges were calculated and kept out of the fit:

| k | V1 calculated | V1 fitted | C1 calculated | C1 fitted |
| --- | --- | --- | --- | --- |
| (−0.007, −0.005, 0.014) | 2.7094 | 2.7094 | 4.2733 | 4.2733 |
| (−0.005, 0.014, −0.079) | 2.7097 | 2.7096 | 4.2749 | 4.2749 |
| (0.019, −0.035, −0.048) | 2.7117 | 2.7117 | 4.2921 | 4.2921 |
| (0.035, 0.028, −0.205) | 2.7121 | 2.7121 | 4.3009 | 4.3009 |
| (−0.007, −0.005, −0.486) | 2.7096 | 2.7096 | 4.2733 | 4.2733 |
| (−0.005, 0.014, 0.421) | 2.7098 | 2.7098 | 4.2749 | 4.2749 |
| (0.019, −0.035, 0.452) | 2.7119 | 2.7119 | 4.2921 | 4.2921 |
| (0.035, 0.028, 0.295) | 2.7122 | 2.7122 | 4.3009 | 4.3009 |
| (−0.007, 0.12, 0.014) | 2.7288 | 2.7288 | 4.4322 | 4.4322 |
| (−0.005, 0.139, −0.079) | 2.7350 | 2.7350 | 4.4860 | 4.4859 |
| (0.019, 0.09, −0.048) | 2.7214 | 2.7214 | 4.3682 | 4.3683 |
| (0.035, 0.153, −0.205) | 2.7434 | 2.7435 | 4.5464 | 4.5464 |
| (0.093, −0.005, 0.014) | 2.7185 | 2.7185 | 4.4028 | 4.4029 |
| (0.095, 0.014, −0.079) | 2.7192 | 2.7192 | 4.4101 | 4.4101 |
| (0.119, −0.035, −0.048) | 2.7277 | 2.7277 | 4.4941 | 4.4941 |
| (0.135, 0.028, −0.205) | 2.7310 | 2.7310 | 4.5462 | 4.5463 |
| (0.093, −0.005, −0.486) | 2.7187 | 2.7186 | 4.4032 | 4.4032 |
| (0.095, 0.014, 0.421) | 2.7194 | 2.7195 | 4.4102 | 4.4102 |
| (0.119, −0.035, 0.452) | 2.7279 | 2.7279 | 4.4945 | 4.4944 |
| (0.135, 0.028, 0.295) | 2.7311 | 2.7311 | 4.5459 | 4.5459 |
| (0.393, 0.495, 0.014) | 3.1305 | 3.1305 | 6.0248 | 6.0249 |
| (0.395, −0.486, −0.079) | 3.1310 | 3.1311 | 6.0242 | 6.0247 |
| (0.419, 0.465, −0.048) | 3.1404 | 3.1404 | 6.0247 | 6.0241 |
| (0.435, −0.472, −0.205) | 3.1464 | 3.1465 | 6.0248 | 6.0236 |
| (0.393, 0.495, −0.486) | 3.1305 | 3.1304 | 6.0248 | 6.0249 |
| (0.395, −0.486, 0.421) | 3.1310 | 3.1311 | 6.0242 | 6.0247 |
| (0.419, 0.465, 0.452) | 3.1404 | 3.1403 | 6.0247 | 6.0242 |
| (0.435, −0.472, 0.295) | 3.1464 | 3.1465 | 6.0247 | 6.0235 |
| (0.493, 0.37, 0.014) | 3.1164 | 3.1164 | 6.0087 | 6.0086 |
| (0.495, 0.389, −0.079) | 3.1278 | 3.1277 | 6.0136 | 6.0133 |
| (−0.481, 0.34, −0.048) | 3.0959 | 3.0960 | 5.9968 | 5.9967 |
| (−0.465, 0.403, −0.205) | 3.1332 | 3.1332 | 6.0143 | 6.0128 |
| (0.493, 0.495, 0.014) | 3.1580 | 3.1580 | 6.0272 | 6.0271 |
| (0.495, −0.486, −0.079) | 3.1576 | 3.1576 | 6.0269 | 6.0268 |
| (−0.481, 0.465, −0.048) | 3.1542 | 3.1542 | 6.0254 | 6.0248 |
| (−0.465, −0.472, −0.205) | 3.1536 | 3.1536 | 6.0265 | 6.0256 |
| (0.493, 0.495, −0.486) | 3.1581 | 3.1580 | 6.0272 | 6.0271 |
| (0.495, −0.486, 0.421) | 3.1576 | 3.1576 | 6.0269 | 6.0268 |
| (−0.481, 0.465, 0.452) | 3.1542 | 3.1542 | 6.0253 | 6.0248 |
| (−0.465, −0.472, 0.295) | 3.1536 | 3.1536 | 6.0265 | 6.0256 |

Over all the bands, weighted by how near each level is to its edge, the root mean square miss is 0.1 meV. The series doesn't overshoot the calculated edges.

### Valleys and band edges

A valley is a minimum of a band's distance from the gap. Minima with a barrier of under 15 meV between them count as one valley, which is placed at a point of symmetry if it holds one, and its depth is that of its lowest point. These lie within 0.3 eV of their edge. Copies are those that symmetry makes, less any that are joined in that way, and more copies or bands hold more carriers at the same energy. Each band here holds one electron to a cell, since the two spins are counted apart.

| Carriers | k | Depth (eV) | Copies | Bands |
| --- | --- | --- | --- | --- |
| holes | (0.5, 0.5, 0) | 0.000 | 1 | 1 |
| holes | (0.5, 0.5, 0.5) | 0.000 | 1 | 1 |
| electrons | (0, 0, 0) | 0.000 | 1 | 1 |
| electrons | (0, 0, 0.5) | 0.000 | 1 | 1 |

The highest valence band is 0.45 eV wide among the calculated points, and the lowest conduction band 1.76 eV.

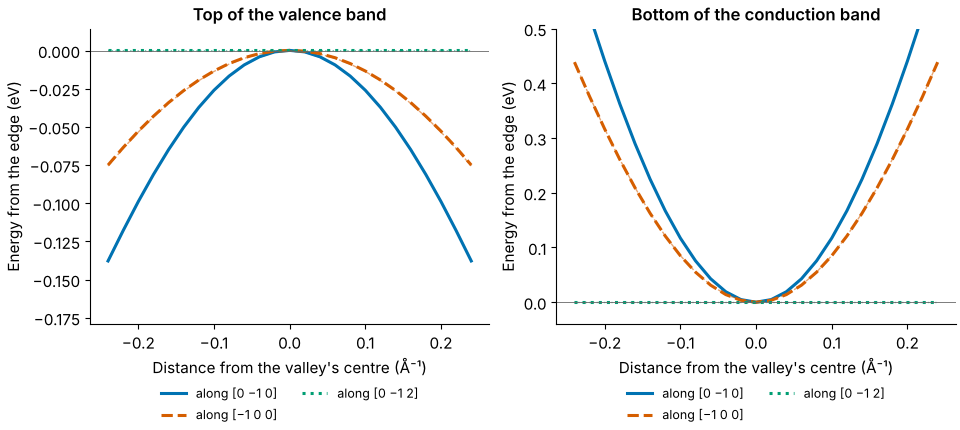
The interpolated bands of CoSn4S2N2O12 (S6) near each edge, in r²SCAN+U, along the three principal axes of that side's conductivity. Thick lines are the band at the edge, and thin ones any of the next three that come into view. The two panels have their own scales.

The band at the holes' edge, in eV from that edge, through k = (0.5, 0.5, 0):

| Distance (Å⁻¹) | Along [0 −1 0] | Along [−1 0 0] | Along [0 −1 2] |
| --- | --- | --- | --- |
| −0.24 | −0.1378 | −0.0750 | 0.0001 |
| −0.22 | −0.1179 | −0.0635 | 0.0001 |
| −0.20 | −0.0989 | −0.0528 | 0.0001 |
| −0.18 | −0.0812 | −0.0430 | 0.0001 |
| −0.16 | −0.0649 | −0.0341 | 0.0001 |
| −0.14 | −0.0502 | −0.0262 | 0.0001 |
| −0.12 | −0.0372 | −0.0193 | 0.0001 |
| −0.10 | −0.0260 | −0.0134 | 0.0001 |
| −0.08 | −0.0167 | −0.0085 | 0.0001 |
| −0.06 | −0.0094 | −0.0047 | 0.0001 |
| −0.04 | −0.0041 | −0.0020 | 0.0001 |
| −0.02 | −0.0009 | −0.0004 | 0.0001 |
| 0.00 | 0.0001 | 0.0001 | 0.0001 |
| 0.02 | −0.0009 | −0.0004 | 0.0001 |
| 0.04 | −0.0041 | −0.0020 | 0.0001 |
| 0.06 | −0.0094 | −0.0047 | 0.0001 |
| 0.08 | −0.0167 | −0.0085 | 0.0001 |
| 0.10 | −0.0260 | −0.0134 | 0.0001 |
| 0.12 | −0.0372 | −0.0193 | 0.0001 |
| 0.14 | −0.0502 | −0.0262 | 0.0001 |
| 0.16 | −0.0649 | −0.0341 | 0.0001 |
| 0.18 | −0.0812 | −0.0430 | 0.0001 |
| 0.20 | −0.0989 | −0.0528 | 0.0001 |
| 0.22 | −0.1179 | −0.0635 | 0.0001 |
| 0.24 | −0.1378 | −0.0750 | 0.0001 |

Its rise is its mean move away from the gap at ±0.04 Å⁻¹, and a parabola has m/mₑ = 3.81 eV Å² × k² over that rise. These masses are the fitted series' at this one point, and the next section's average over all the warm carriers.

| Along | Rise (meV) | Mass (mₑ) |
| --- | --- | --- |
| [0 −1 0] | 4.20 | 1.5 |
| [−1 0 0] | 2.10 | 2.9 |
| [0 −1 2] | 0.00 | flat |

The band at the electrons' edge, in eV from that edge, through k = (0, 0, 0):

| Distance (Å⁻¹) | Along [0 −1 0] | Along [−1 0 0] | Along [0 −1 2] |
| --- | --- | --- | --- |
| −0.24 | 0.6129 | 0.4387 | 0.0000 |
| −0.22 | 0.5246 | 0.3759 | 0.0000 |
| −0.20 | 0.4407 | 0.3164 | 0.0000 |
| −0.18 | 0.3622 | 0.2606 | 0.0000 |
| −0.16 | 0.2900 | 0.2092 | 0.0000 |
| −0.14 | 0.2248 | 0.1625 | 0.0000 |
| −0.12 | 0.1670 | 0.1209 | 0.0000 |
| −0.10 | 0.1171 | 0.0849 | 0.0000 |
| −0.08 | 0.0756 | 0.0549 | 0.0000 |
| −0.06 | 0.0428 | 0.0311 | 0.0000 |
| −0.04 | 0.0191 | 0.0139 | 0.0000 |
| −0.02 | 0.0048 | 0.0035 | 0.0000 |
| 0.00 | 0.0000 | 0.0000 | 0.0000 |
| 0.02 | 0.0048 | 0.0035 | 0.0000 |
| 0.04 | 0.0191 | 0.0139 | 0.0000 |
| 0.06 | 0.0428 | 0.0311 | 0.0000 |
| 0.08 | 0.0756 | 0.0549 | 0.0000 |
| 0.10 | 0.1171 | 0.0849 | 0.0000 |
| 0.12 | 0.1670 | 0.1209 | 0.0000 |
| 0.14 | 0.2248 | 0.1625 | 0.0000 |
| 0.16 | 0.2900 | 0.2092 | 0.0000 |
| 0.18 | 0.3622 | 0.2606 | 0.0000 |
| 0.20 | 0.4407 | 0.3164 | 0.0000 |
| 0.22 | 0.5246 | 0.3759 | 0.0000 |
| 0.24 | 0.6129 | 0.4387 | 0.0000 |

Its rises and masses are found in the same way.

| Along | Rise (meV) | Mass (mₑ) |
| --- | --- | --- |
| [0 −1 0] | 19.10 | 0.32 |
| [−1 0 0] | 13.90 | 0.44 |
| [0 −1 2] | 0.00 | flat |

### Effective masses

The mass that counts for conduction averages over every valley and band that the carriers occupy. With one time τ between collisions, σ = ne²τ/m, so the calculated σ/τ and n give the tensor 1/m without any knowledge of τ.

For holes at 300 K, BoltzTraP2 returned these densities and conductivities, with σ/τ in 10¹⁶ S/(m s):

| Fermi level into the band (eV) | Holes per cm³ | xx | xy | xz | yy | yz | zz |
| --- | --- | --- | --- | --- | --- | --- | --- |
| −0.240 | 1.06×10¹⁶ | 0.0100 | 0.0000 | 0.0000 | 0.0193 | 0.0000 | 0.0000 |
| −0.220 | 2.31×10¹⁶ | 0.0218 | 0.0000 | 0.0000 | 0.0418 | 0.0000 | 0.0000 |
| −0.200 | 5.00×10¹⁶ | 0.0471 | 0.0000 | 0.0000 | 0.0907 | 0.0001 | 0.0000 |
| −0.180 | 1.08×10¹⁷ | 0.1022 | −0.0001 | 0.0001 | 0.1965 | 0.0001 | 0.0000 |
| −0.160 | 2.35×10¹⁷ | 0.2213 | −0.0002 | 0.0001 | 0.4257 | 0.0003 | 0.0000 |
| −0.140 | 5.08×10¹⁷ | 0.4792 | −0.0004 | 0.0003 | 0.9215 | 0.0006 | 0.0000 |
| −0.120 | 1.10×10¹⁸ | 1.0360 | −0.0009 | 0.0006 | 1.9923 | 0.0012 | 0.0000 |
| −0.100 | 2.37×10¹⁸ | 2.2330 | −0.0020 | 0.0014 | 4.2941 | 0.0026 | 0.0000 |
| −0.080 | 5.07×10¹⁸ | 4.7819 | −0.0042 | 0.0030 | 9.1954 | 0.0056 | 0.0000 |
| −0.060 | 1.07×10¹⁹ | 10.1044 | −0.0085 | 0.0063 | 19.4292 | 0.0117 | 0.0000 |
| −0.040 | 2.21×10¹⁹ | 20.7941 | −0.0164 | 0.0130 | 39.9791 | 0.0242 | 0.0000 |
| −0.020 | 4.36×10¹⁹ | 40.7934 | −0.0288 | 0.0255 | 78.4140 | 0.0474 | 0.0001 |
| 0.000 | 7.99×10¹⁹ | 74.2477 | −0.0459 | 0.0465 | 142.6850 | 0.0863 | 0.0002 |

Between those rows, the 1.0×10¹⁷ holes per cm³ of a net doping of 10¹⁷ have this σ/τ, in the same unit:

```
    0.094341    -0.000085     0.000059
   -0.000085     0.181426     0.000110
    0.000059     0.000110     0.000000
```

Dividing by ne²/mₑ = 0.2818, also in that unit, gives 1/m in 1/mₑ:

```
    0.33479    -0.00030     0.00021
   -0.00030     0.64382     0.00039
    0.00021     0.00039     0.00000
```

Its principal masses are 1.6 along [0 1 0], 3.0 along [1 0 0] and over 30 along [0 −1 2]. The conductivity mass of grains side by side is their harmonic mean, 3.07 mₑ. The Fermi level lies 0.182 eV from the edge, inside the gap, where one parabolic band of free electrons would hold 2.19×10¹⁶ per cm³. The density-of-states mass is therefore (1.00×10¹⁷/2.19×10¹⁶)^(2/3) = 2.75 mₑ.

With four different tenths of the k-points left out of the fit, though never the two at the edges, the conductivity mass is 3.066, 3.064, 3.066 and 3.066. Its largest change, 0.0017 mₑ, is taken as the error from the sampling.

For electrons at 300 K, BoltzTraP2 returned these densities and conductivities, with σ/τ in 10¹⁶ S/(m s):

| Fermi level into the band (eV) | Electrons per cm³ | xx | xy | xz | yy | yz | zz |
| --- | --- | --- | --- | --- | --- | --- | --- |
| −0.194 | 1.13×10¹⁶ | 0.0708 | 0.0000 | 0.0000 | 0.0980 | 0.0001 | 0.0000 |
| −0.174 | 2.45×10¹⁶ | 0.1535 | 0.0001 | 0.0001 | 0.2123 | 0.0001 | 0.0000 |
| −0.154 | 5.31×10¹⁶ | 0.3325 | 0.0002 | 0.0002 | 0.4598 | 0.0003 | 0.0000 |
| −0.134 | 1.15×10¹⁷ | 0.7197 | 0.0004 | 0.0005 | 0.9952 | 0.0006 | 0.0000 |
| −0.114 | 2.48×10¹⁷ | 1.5550 | 0.0008 | 0.0010 | 2.1503 | 0.0013 | 0.0000 |
| −0.094 | 5.34×10¹⁷ | 3.3472 | 0.0017 | 0.0021 | 4.6288 | 0.0028 | 0.0000 |
| −0.074 | 1.14×10¹⁸ | 7.1483 | 0.0036 | 0.0045 | 9.8863 | 0.0060 | 0.0000 |
| −0.054 | 2.40×10¹⁸ | 15.0209 | 0.0071 | 0.0094 | 20.7787 | 0.0126 | 0.0000 |
| −0.034 | 4.89×10¹⁸ | 30.5902 | 0.0131 | 0.0192 | 42.3332 | 0.0256 | 0.0001 |
| −0.014 | 9.45×10¹⁸ | 58.9813 | 0.0220 | 0.0370 | 81.6838 | 0.0494 | 0.0001 |
| +0.006 | 1.69×10¹⁹ | 104.8590 | 0.0337 | 0.0658 | 145.3960 | 0.0880 | 0.0002 |
| +0.026 | 2.73×10¹⁹ | 169.0600 | 0.0427 | 0.1060 | 234.8230 | 0.1421 | 0.0004 |
| +0.046 | 4.03×10¹⁹ | 247.7330 | 0.0352 | 0.1553 | 344.8590 | 0.2086 | 0.0006 |
| +0.066 | 5.49×10¹⁹ | 335.2800 | 0.0259 | 0.2102 | 467.9010 | 0.2830 | 0.0009 |
| +0.086 | 7.05×10¹⁹ | 427.1890 | 0.0467 | 0.2678 | 597.7550 | 0.3616 | 0.0012 |
| +0.106 | 8.68×10¹⁹ | 520.6450 | 0.0641 | 0.3263 | 730.5970 | 0.4419 | 0.0016 |

Between those rows, the 1.0×10¹⁷ electrons per cm³ of a net doping of 10¹⁷ have this σ/τ, in the same unit:

```
    0.6264     0.0003     0.0004
    0.0003     0.8661     0.0005
    0.0004     0.0005     0.0000
```

Dividing by ne²/mₑ = 0.2818, also in that unit, gives 1/m in 1/mₑ:

```
    2.223     0.001     0.001
    0.001     3.074     0.002
    0.001     0.002     0.000
```

Its principal masses are 0.33 along [0 1 0], 0.45 along [1 0 0] and over 30 along [0 −1 2]. The conductivity mass of grains side by side is their harmonic mean, 0.566 mₑ. The Fermi level lies 0.138 eV from the edge, inside the gap, where one parabolic band of free electrons would hold 1.22×10¹⁷ per cm³. The density-of-states mass is therefore (1.00×10¹⁷/1.22×10¹⁷)^(2/3) = 0.878 mₑ.

With four different tenths of the k-points left out of the fit, though never the two at the edges, the conductivity mass is 0.5666, 0.5665, 0.5665 and 0.5665. Its largest change, 1.2×10⁻⁴ mₑ, is taken as the error from the sampling. BoltzTraP2's four fits and sums, for both carriers, took 9 s on 4 CPUs (AMD EPYC).

Hotter carriers reach further from the edge, where a band is no longer a parabola and other valleys begin:

| Carriers | T (K) | Lightest | Middle | Heaviest | Conductivity mass | Density-of-states mass |
| --- | --- | --- | --- | --- | --- | --- |
| holes | 300 | 1.55 | 2.99 | over 30 | 3.07 | 2.75 |
| holes | 600 | 1.74 | 3.36 | over 30 | 3.44 | 2.26 |
| holes | 900 | 2.06 | 4.00 | over 30 | 4.08 | 2.06 |
| electrons | 300 | 0.325 | 0.450 | over 30 | 0.566 | 0.878 |
| electrons | 600 | 0.332 | 0.464 | over 30 | 0.580 | 0.704 |
| electrons | 900 | 0.339 | 0.478 | over 30 | 0.595 | 0.621 |

### Polarons

A carrier in a polar crystal polarises the ions round it, and drags that cloud along. The coupling comes from the gap between the electronic permittivity ε∞ and the static one ε₀, which were calculated with the infrared response:

```
    3.260     0.000    -0.017
    0.000     3.540     0.001
   -0.017     0.001     2.820
```

```
    8.800     0.000    -0.359
    0.000     7.252     0.002
   -0.359     0.002     5.774
```

For long waves along x, y and z the longitudinal modes are the zeros of ε(ω), and each contributes a part of 1/ε∞ − 1/ε₀, here divided by three for the mean over the directions. The strongest are:

| Wave along | Energy (meV) | Frequency (THz) | Part of 1/ε∞ − 1/ε₀ |
| --- | --- | --- | --- |
| x | 88.5 | 21.39 | 0.0140 |
| y | 80.6 | 19.50 | 0.0123 |
| y | 71.3 | 17.23 | 0.0088 |
| z | 94.0 | 22.73 | 0.0081 |
| z | 89.6 | 21.67 | 0.0069 |
| z | 25.0 | 6.06 | 0.0068 |
| z | 43.5 | 10.51 | 0.0060 |
| x | 93.3 | 22.57 | 0.0060 |
| x | 47.8 | 11.55 | 0.0057 |
| x | 43.1 | 10.41 | 0.0054 |
| y | 78.9 | 19.07 | 0.0049 |
| z | 27.5 | 6.65 | 0.0040 |
| y | 74.5 | 18.01 | 0.0040 |
| x | 37.7 | 9.11 | 0.0038 |
| x | 46.4 | 11.21 | 0.0035 |
| x | 82.1 | 19.85 | 0.0035 |
| y | 121.8 | 29.45 | 0.0031 |
| y | 67.1 | 16.23 | 0.0027 |
| z | 77.6 | 18.76 | 0.0026 |
| z | 6.5 | 1.57 | 0.0025 |
| x | 87.1 | 21.05 | 0.0025 |
| y | 142.6 | 34.49 | 0.0023 |
| z | 40.2 | 9.72 | 0.0022 |
| x | 41.9 | 10.14 | 0.0022 |
| x | 37.5 | 9.07 | 0.0021 |
| z | 5.9 | 1.43 | 0.0021 |
| z | 12.7 | 3.07 | 0.0018 |
| x | 129.2 | 31.24 | 0.0016 |
| x | 40.4 | 9.76 | 0.0016 |
| x | 78.1 | 18.88 | 0.0016 |

All of them add up to 0.1730. They are replaced by the one phonon that a slow carrier would absorb as often, which is 43.7 meV at 300 K.

For holes, with their conductivity mass at 300 K, Fröhlich's coupling is α = (1/ε∞ − 1/ε₀) √(m Ry/ħω) = 0.1730 × √(3.07 × 13.606/0.0437) = 5.35. Feynman's model ties the carrier by a spring to a second particle that stands for the cloud, and chooses its two frequencies v and w, in units of ω, to make the energy least. At 0 K they are 4.21 and 2.05, which binds the polaron by 256 meV. At 300 K the free energy is least for 7.31 and 2.90. The length √(ħ/mω) is 7.5 Å, so the radius is 7.5 × √(3v/(2(v² − w²))) = 3.7 Å. That is under 5 Å, no more than a few bonds, so the continuum fails: its binding isn't to be believed, and its mass and mobility aren't given. Such a carrier is likely to trap itself on one site and move by hopping.

For electrons, with their conductivity mass at 300 K, Fröhlich's coupling is α = (1/ε∞ − 1/ε₀) √(m Ry/ħω) = 0.1730 × √(0.566 × 13.606/0.0437) = 2.30. Feynman's model ties the carrier by a spring to a second particle that stands for the cloud, and chooses its two frequencies v and w, in units of ω, to make the energy least. At 0 K they are 3.29 and 2.68, which binds the polaron by 104 meV. At 300 K the free energy is least for 5.18 and 3.80. The length √(ħ/mω) is 17.5 Å, so the radius is 17.5 × √(3v/(2(v² − w²))) = 14 Å. That spans many atoms, so the continuum applies. The mass rises by a factor of about (v/w)² = 1.85, and Hellwarth and Biaggio's formula gives a mobility of 18 cm²/(V s).

| Carriers | T (K) | Phonon (meV) | α | v | w | Radius (Å) | Mobility (cm²/(V s)) |
| --- | --- | --- | --- | --- | --- | --- | --- |
| holes | 300 | 43.7 | 5.35 | 7.31 | 2.90 | 3.7 | none |
| holes | 600 | 47.3 | 5.14 | 10.57 | 5.59 | 3.2 | none |
| holes | 900 | 47.8 | 5.11 | 14.28 | 8.62 | 2.9 | none |
| electrons | 300 | 43.7 | 2.30 | 5.18 | 3.80 | 14 | 18 |
| electrons | 600 | 47.3 | 2.21 | 8.42 | 6.69 | 12 | 10 |
| electrons | 900 | 47.8 | 2.20 | 11.95 | 9.89 | 11 | 8.1 |

The model takes one round, parabolic band, with its mass at 300 K in every row, and one phonon, and leaves out the short-range pull of the lattice, which can trap a carrier even where the radius is large.

### The undoped crystal, and its dopants

A band holds carriers as N = 2(m kT/2πħ²)^(3/2) levels at its edge would, with m the density-of-states mass above. Heat then excites nᵢ = √(N_c N_v) exp(−E_g/2kT) of each kind. The gap is 1.114 eV, as these bands have it, and is kept at its value for atoms at rest.

| T (K) | N_c (per cm³) | N_v (per cm³) | E_g/2kT | nᵢ (per cm³) | Fermi level above the valence top (eV) |
| --- | --- | --- | --- | --- | --- |
| 300 | 2.06×10¹⁹ | 1.14×10²⁰ | 21.55 | 2.13×10¹⁰ | 0.579 |
| 600 | 4.19×10¹⁹ | 2.41×10²⁰ | 10.77 | 2.10×10¹⁵ | 0.602 |
| 900 | 6.38×10¹⁹ | 3.86×10²⁰ | 7.18 | 1.19×10¹⁷ | 0.627 |

A singly charged acceptor that kept the band's shape would hold one of its holes as a hydrogen atom does. With the mean static permittivity of 7.275, it is bound by 13.606 eV × 3.07/7.275² = 788 meV, at a radius of 0.529 Å × 7.275/3.07 = 1.3 Å. That is under 5 Å, too small for this picture, so the real level depends on the dopant and is likely to be deep.

A singly charged donor that kept the band's shape would hold one of its electrons as a hydrogen atom does. With the mean static permittivity of 7.275, it is bound by 13.606 eV × 0.566/7.275² = 146 meV, at a radius of 0.529 Å × 7.275/0.566 = 6.8 Å. The band is far from round, and a carrier that can't spread along one axis is bound more tightly, so this is rough.

Doping fills the band, which moves the absorption edge up once the Fermi level is inside it, and the free carriers reflect light below their plasma energy ħ√((σ/τ)/(ε_vac ε∞)), where ε_vac is the vacuum's permittivity. Carriers with a mass over 3 are left out. With a mean ε∞ of 3.21, at 300 K:

| Carriers | Per cm³ | Fermi level into the band (eV) | Mean σ/τ (10¹⁶ S/(m s)) | Plasma energy (eV) |
| --- | --- | --- | --- | --- |
| electrons | 10¹⁸ | −0.078 | 4.97 | 0.0275 |
| electrons | 10¹⁹ | −0.012 | 49.6 | 0.0870 |
| electrons | 10²⁰ | +0.122 | 478 | 0.270 |

### The Hall effect

With one kind of carrier alone, a Hall measurement gives n/r in place of the carriers' density n. With one time between collisions, the factor r is 1 for a single parabolic band, and departs from it where bands are warped or where light and heavy carriers conduct together. The sums were taken on a mesh of 105×77×25. For each carrier, S is the sum of v²(−∂f/∂E) along an axis, in 1/mₑ, and A is that of the slopes times the band's curvature in the plane of two axes, in 1/mₑ². For a field along axis 3, r₃ = A₁₂/(S₁S₂), and likewise for the others. None is given where the carriers would have to move along an axis with a mass over 3, since they would hop. A time that changes with energy would raise r.

For electrons, axes 1, 2 and 3 lie along [0 −1 0], [1 0 0] and [0 −1 2].

| T (K) | Per cm³ | S₁ | S₂ | S₃ | A₂₃ | A₁₃ | A₁₂ | r₃ |
| --- | --- | --- | --- | --- | --- | --- | --- | --- |
| 300 | 10¹⁷ | 3.077 | 2.222 | 3.030×10⁻⁶ | 5.037×10⁻⁷ | 5.396×10⁻⁶ | 6.839 | 1.00 |
| 300 | 10¹⁹ | 3.069 | 2.214 | 3.124×10⁻⁶ | 9.540×10⁻⁸ | 5.450×10⁻⁶ | 6.797 | 1.00 |
| 300 | 10²⁰ | 2.971 | 2.113 | 5.156×10⁻⁶ | −2.579×10⁻⁶ | 6.546×10⁻⁶ | 6.280 | 1.00 |
| 600 | 10¹⁷ | 3.014 | 2.157 | 4.292×10⁻⁶ | −1.199×10⁻⁶ | 5.799×10⁻⁶ | 6.510 | 1.00 |
| 600 | 10¹⁹ | 3.007 | 2.149 | 4.445×10⁻⁶ | −1.393×10⁻⁶ | 5.847×10⁻⁶ | 6.470 | 1.00 |
| 600 | 10²⁰ | 2.925 | 2.066 | 6.311×10⁻⁶ | −2.679×10⁻⁶ | 6.152×10⁻⁶ | 6.052 | 1.00 |
| 900 | 10¹⁷ | 2.951 | 2.094 | 5.770×10⁻⁶ | −1.713×10⁻⁶ | 5.051×10⁻⁶ | 6.198 | 1.00 |
| 900 | 10¹⁹ | 2.944 | 2.087 | 5.938×10⁻⁶ | −1.799×10⁻⁶ | 5.000×10⁻⁶ | 6.162 | 1.00 |
| 900 | 10²⁰ | 2.869 | 2.012 | 7.744×10⁻⁶ | −2.159×10⁻⁶ | 3.871×10⁻⁶ | 5.794 | 1.00 |

### Limits

A mass's error bar is its largest change when a tenth of the k-points is left out of the fit. That covers the sampling alone, and not the functional or the model. Along [0 −1 2] the electrons' mass is over 3, so their motion that way would be by hopping, and band transport's values along it aren't to be believed. Any open shell's filling is the one in which the run settled, and wasn't compared with others. No Boltzmann mobility is given. Moments that heat has disordered would scatter the carriers and change their bands, which this calculation leaves out. Whether the crystal can be doped is a question for its defects.

## The gap against temperature of CoSn4S2N2O12 in polymorph S6

Structure: S6 (P1), 42 atoms
Spins: collinear, with opposed sublattices (Co↑, Co↓), held fully ordered at every temperature; U − J: Co 2.4 eV, from the calculation of the Hubbard U

Atoms move even at 0 K, and that moves the band edges. The shift is found here by freezing the motion. In a supercell every phonon is given its root mean square amplitude at a temperature, with a random sign, and DFT gives the levels of that one arrangement. Each pattern of signs is calculated forward and reversed, which cancels every term that is odd in the displacements, and several patterns show how much is left of the cross terms between modes. The same signs serve at every temperature. Freezing the atoms is sound between levels that lie far more than a phonon's energy apart, and is rough for closer ones.

The levels are from VASP with r²SCAN+rVV10+U at a cutoff of 500 eV. The density is summed at the one wave vector (¼, ¼, ¼) of the supercell, which can split degenerate levels a little, and the wave vectors of the band edges are added with no weight. The weighted point alone sets the Fermi level, so the occupations that VASP prints at the others mean nothing, and the edges are found by counting bands. Only differences from the same supercell at rest are used. A single edge's shift is measured from the cell's mean electrostatic potential, and only the gap's is free of that reference.

### The magnetic state

The crystal's own cell was first run in r²SCAN+rVV10+U with its moment free, at 600 eV and on a 5×4×2 mesh. VASP's last line, and its levels at the edges, were:

```
   1 F= -.48502001E+03 E0= -.48502001E+03  d E =-.674940E-19  mag=     0.0000
 spin component 1
 k-point    11 :       0.4000    0.5000    0.0000
  band No.  band energies     occupation
    166       2.5386      1.00000
    167       3.1265      1.00000
    168       6.0101      0.00000
    169       6.2575      0.00000
 spin component 2
 k-point    12 :       0.0000    0.0000    0.5000
  band No.  band energies     occupation
    166       2.1468      1.00000
    167       2.6975      1.00000
    168       4.2424      0.00000
    169       5.4120      0.00000
```

The moments within the atoms' spheres, in μB, are +2.43 on Co and −2.43 on Co, and the gap is 1.116 eV. Every supercell is held at this cell's net moment, 0 μB for each cell in it, and takes these edges' wave vectors. The supercells' energies can't be compared with this one, as their cutoff and wave vectors differ.

### The supercells and their phonons

A displaced supercell samples only the phonons whose waves fit it, so it should be wide in every direction. Among the multiples of the cell of its size, the roundest was taken, and a smaller one to show how much the size matters.

| Supercell | Atoms | Rows, in the cell's vectors | Lengths (Å) | Volume (Å³) |
| --- | --- | --- | --- | --- |
| Main | 84 | 1 −1 0; 1 1 0; 0 0 1 | 7.94, 7.94, 19.92 | 1179 |
| Small | 42 | 1 0 0; 0 1 0; 0 0 1 | 4.68, 6.42, 19.92 | 590 |

The phonons come from PET-MAD, a potential learned from r²SCAN, which is the one meant here unless another is named, by displacements of 0.02 Å at DFT's lattice. Relaxed in it, the atoms moved by up to 1.40 Å, to another structure, so its curvatures were taken at DFT's own positions, where its forces reach 1.96 eV/Å. The main supercell has 249 modes besides the translations, of which 6 lie under 0.25 THz or are imaginary and are given no amplitude. Their frequencies in THz are:

```
4.05i 3.06i 1.91i 1.76i 1.59i 1.03i 0.57 0.85 0.85 1.02 1.18 1.35 1.36 1.53 1.61 1.67
1.74 1.76 1.86 2.03 2.05 2.08 2.12 2.21 2.23 2.37 2.42 2.53 2.54 2.54 2.80 2.89
2.94 3.00 3.03 3.08 3.28 3.29 3.33 3.35 3.39 3.50 3.57 3.58 3.63 3.72 3.83 3.88
3.90 3.91 3.93 4.02 4.18 4.19 4.20 4.25 4.28 4.33 4.34 4.35 4.42 4.45 4.47 4.70
4.79 4.80 4.82 4.92 5.05 5.08 5.16 5.23 5.23 5.29 5.45 5.46 5.61 5.62 5.65 5.71
5.74 5.83 5.83 5.88 5.90 5.93 6.01 6.22 6.29 6.37 6.44 6.46 6.62 6.64 6.71 6.75
6.79 6.83 6.89 6.99 7.05 7.15 7.18 7.29 7.32 7.36 7.38 7.42 7.45 7.48 7.49 7.53
7.56 7.60 7.68 7.75 7.75 7.78 7.88 7.92 7.96 8.00 8.01 8.06 8.15 8.46 8.67 8.81
8.84 8.90 9.07 9.26 9.29 9.30 9.30 9.36 9.37 9.46 9.48 9.59 9.70 9.70 9.76 9.95
9.97 10.46 10.59 10.59 10.85 12.43 12.47 12.82 13.22 13.32 13.53 13.55 13.69 13.74 14.08 14.11
14.57 14.68 14.73 14.77 14.78 14.87 14.97 15.12 15.19 15.22 15.28 15.47 15.47 15.48 15.56 15.60
15.67 15.70 15.73 15.86 15.95 15.96 16.05 16.07 16.10 16.15 16.50 16.59 16.68 16.70 16.71 16.82
16.89 16.93 17.10 17.10 17.16 17.22 17.32 17.39 17.57 17.76 17.77 17.88 17.96 18.17 18.34 18.41
18.51 18.54 18.82 18.85 18.85 19.04 19.08 19.28 20.39 20.41 20.57 21.01 21.12 21.35 21.38 21.51
21.55 21.67 22.14 22.45 22.81 22.81 22.99 29.02 29.05 29.16 29.36 30.01 30.20 32.85 32.85 34.48
34.49 39.37 39.42 39.85 39.94 70.68 70.79 70.82 70.84
```

A mode of angular frequency ω has the mean square amplitude σ² = (ħ/2ω) coth(ħω/2kT), in coordinates weighted by the square root of the mass. Summed over the modes, that gives each element's root mean square displacement along one axis, in pm:

| T (K) | N | O | S | Co | Sn |
| --- | --- | --- | --- | --- | --- |
| 0 | 12.0 | 6.1 | 5.2 | 3.9 | 2.9 |
| 75 | 19.8 | 7.3 | 6.4 | 4.8 | 3.3 |
| 150 | 27.3 | 9.0 | 8.2 | 6.2 | 4.0 |
| 300 | 38.2 | 12.0 | 11.2 | 8.5 | 5.5 |
| 600 | 53.9 | 16.6 | 15.7 | 11.9 | 7.6 |

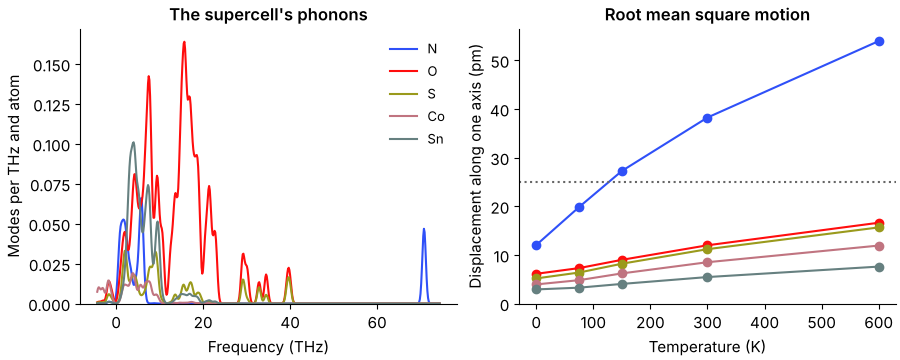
The phonons from which the supercell of 84 atoms is displaced, divided among the elements by their shares of each mode's kinetic energy (left), and each element's harmonic motion (right). Temperatures at which any element passes the dotted line aren't used.

Harmonic motion is taken as a guide only up to 25 pm, and the supercells are displaced as at 0 K.

### The main supercell, of 84 atoms

At rest its 668 electrons fill 334 and 334 bands in the two spins. VASP's settings, its cycles and its levels round the gap were:

```
ENCUT = 500
EDIFF = 2.52e-05
NBANDS = 410
ISMEAR = 0
SIGMA = 0.02
ISPIN = 2
NUPDOWN = 0
LDAU = True
LDAUL = -1 -1 -1 2 -1
LDAUU = 0.0 0.0 0.0 2.4 0.0
METAGGA = R2SCAN
LUSE_VDW = True
BPARAM = 11.95
CPARAM = 0.0093
ISYM = -1
```

```
       N       E                     dE             d eps       ncg     rms          rms(c)
DAV:   1     0.236507748955E+05    0.23651E+05   -0.10287E+05  7510   0.944E+03
DAV:   2     0.994180486260E+04   -0.13709E+05   -0.11400E+05  5230   0.210E+03
DAV:   3     0.276042576432E+04   -0.71814E+04   -0.67505E+04  6730   0.765E+02
DAV:   4     0.925276139070E+02   -0.26679E+04   -0.24759E+04  9620   0.720E+02
DAV:   5    -0.794979365507E+03   -0.88751E+03   -0.80040E+03  9670   0.568E+02
DAV:   6    -0.113800362861E+04   -0.34302E+03   -0.32093E+03  9780   0.364E+02    0.107E+02
DAV:   7    -0.962508125596E+03    0.17550E+03   -0.97862E+02  9600   0.335E+02    0.763E+01
DAV:   8    -0.968132634788E+03   -0.56245E+01   -0.34380E+02  9410   0.226E+02    0.589E+01
DAV:   9    -0.964487096523E+03    0.36455E+01   -0.13782E+02  9790   0.152E+02    0.309E+01
DAV:  10    -0.971726524829E+03   -0.72394E+01   -0.58340E+01  9840   0.685E+01    0.279E+01
DAV:  11    -0.972938713654E+03   -0.12122E+01   -0.95020E+00  9300   0.304E+01    0.336E+01
DAV:  12    -0.968986259902E+03    0.39525E+01   -0.17326E+01  9130   0.611E+01    0.329E+01
DAV:  13    -0.969825446093E+03   -0.83919E+00   -0.49782E+00  9740   0.233E+01    0.164E+01
DAV:  14    -0.969774688517E+03    0.50758E-01   -0.72504E-01  9710   0.128E+01    0.158E+01
DAV:  15    -0.969754206426E+03    0.20482E-01   -0.20639E-01  9840   0.553E+00    0.140E+01
DAV:  16    -0.969741762440E+03    0.12444E-01   -0.95934E-02  9630   0.395E+00    0.119E+01
DAV:  17    -0.969744765315E+03   -0.30029E-02   -0.42597E-02  9470   0.380E+00    0.954E+00
DAV:  18    -0.969732554952E+03    0.12210E-01   -0.42673E-02  9660   0.352E+00    0.675E+00
DAV:  19    -0.969730894257E+03    0.16607E-02   -0.28101E-02  9570   0.205E+00    0.517E+00
DAV:  20    -0.969731146245E+03   -0.25199E-03   -0.10210E-02  9440   0.135E+00    0.405E+00
DAV:  21    -0.969730861530E+03    0.28471E-03   -0.54793E-03  9730   0.120E+00    0.303E+00
DAV:  22    -0.969729949343E+03    0.91219E-03   -0.15664E-02  9400   0.269E+00    0.977E-01
DAV:  23    -0.969730655121E+03   -0.70578E-03   -0.96243E-03  9420   0.116E+00    0.495E-01
DAV:  24    -0.969730991371E+03   -0.33625E-03   -0.23216E-03  9070   0.109E+00    0.158E-01
DAV:  25    -0.969731537861E+03   -0.54649E-03   -0.38014E-03  9050   0.146E+00    0.718E-01
DAV:  26    -0.969732040835E+03   -0.50297E-03   -0.31060E-03  9530   0.555E-01    0.637E-01
DAV:  27    -0.969732205251E+03   -0.16442E-03   -0.56275E-04  7680   0.326E-01    0.750E-01
DAV:  28    -0.969732315074E+03   -0.10982E-03   -0.53930E-04  7590   0.357E-01    0.533E-01
DAV:  29    -0.969732435455E+03   -0.12038E-03   -0.34556E-04  5820   0.254E-01    0.417E-01
DAV:  30    -0.969732556714E+03   -0.12126E-03   -0.60094E-04  6380   0.303E-01    0.284E-01
DAV:  31    -0.969732648368E+03   -0.91654E-04   -0.53270E-04  7600   0.190E-01    0.203E-01
DAV:  32    -0.969732669336E+03   -0.20968E-04   -0.71147E-05  4620   0.814E-02
   1 F= -.96973267E+03 E0= -.96973267E+03  d E =-.780445E-81  mag=    -0.0000
```

```
 spin component 1
 k-point     3 :       0.0000    0.0000   -0.5000
  band No.  band energies     occupation
    329       2.0670      1.00000
    330       2.1644      1.00000
    331       2.4522      1.00000
    332       2.5733      1.00000
    333       2.6880      1.00000
    334       3.1416      1.00000
    335       4.2380      0.00000
    336       5.4118      0.00000
    337       5.8786      0.00000
    338       6.0075      0.00000
    339       6.2785      0.00000
    340       6.2909      0.00000
 spin component 2
 k-point     3 :       0.0000    0.0000   -0.5000
  band No.  band energies     occupation
    329       2.0627      1.00000
    330       2.1642      1.00000
    331       2.4522      1.00000
    332       2.5719      1.00000
    333       2.6854      1.00000
    334       3.1402      1.00000
    335       4.2379      0.00000
    336       5.4118      0.00000
    337       5.8817      0.00000
    338       6.0097      0.00000
    339       6.2782      0.00000
    340       6.2946      0.00000
```

In the supercell's zone the valence edge lies at (0, 0, −0.5) in spin 1 (the other spin's is within 10 meV), and the conduction edge at (0, 0, −0.5) in spin 2 (the other spin's is within 10 meV). The gap at rest is 4.2379 − 3.1416 = 1.0963 eV, the energy is −969.7327 eV, and the root mean square force 0.067 eV/Å.

Vibrations mix levels that are closer than a phonon's energy, which here reaches 293 meV. So each edge is followed as the mean of a group of levels, cut off at the widest spacing that starts within 100 meV of the edge and ends beyond 35 meV. That is one level for the valence edge, at 3.1416 eV, and one level for the conduction edge, at 4.2379 eV. Their separation at rest is 1.0963 eV, and its change is taken as the gap's shift.

#### Main supercell at 0 K

Pattern 1, forward: 38 cycles, energy −966.2873 eV, root mean square force 1.323 eV/Å.

```
 spin component 1
 k-point     3 :       0.0000    0.0000   -0.5000
  band No.  band energies     occupation
    329       2.2068      1.00000
    330       2.3027      1.00000
    331       2.3334      1.00000
    332       2.8501      1.00000
    333       2.9510      1.00000
    334       3.4145      0.99961
    335       4.2648      0.00000
    336       5.4021      0.00000
    337       5.7929      0.00000
    338       5.9357      0.00000
    339       6.0115      0.00000
    340       6.2877      0.00000
 spin component 2
 k-point     3 :       0.0000    0.0000   -0.5000
  band No.  band energies     occupation
    329       2.2068      1.00000
    330       2.3053      1.00000
    331       2.3740      1.00000
    332       2.8837      1.00000
    333       2.9519      1.00000
    334       3.4478      0.84261
    335       4.2543      0.00000
    336       5.3936      0.00000
    337       5.7920      0.00000
    338       6.0098      0.00000
    339       6.0511      0.00000
    340       6.3600      0.00000
```

Pattern 1, reversed: 114 cycles, energy −966.4560 eV, root mean square force 1.367 eV/Å.

```
 spin component 1
 k-point     3 :       0.0000    0.0000   -0.5000
  band No.  band energies     occupation
    329       2.1552      1.00000
    330       2.4057      1.00000
    331       2.4361      1.00000
    332       2.4653      1.00000
    333       2.7447      1.00000
    334       2.9481      1.00000
    335       4.0986      0.00000
    336       5.3424      0.00000
    337       5.5609      0.00000
    338       5.7806      0.00000
    339       5.8640      0.00000
    340       6.0547      0.00000
 spin component 2
 k-point     3 :       0.0000    0.0000   -0.5000
  band No.  band energies     occupation
    329       2.1552      1.00000
    330       2.3391      1.00000
    331       2.4121      1.00000
    332       2.4763      1.00000
    333       2.7446      1.00000
    334       2.9019      1.00000
    335       4.1045      0.00000
    336       5.3379      0.00000
    337       5.4935      0.00000
    338       5.8153      0.00000
    339       5.8722      0.00000
    340       6.0447      0.00000
```

Pattern 2, forward: 41 cycles, energy −966.4369 eV, root mean square force 1.279 eV/Å.

```
 spin component 1
 k-point     3 :       0.0000    0.0000   -0.5000
  band No.  band energies     occupation
    329       2.1552      1.00000
    330       2.2457      1.00000
    331       2.5335      1.00000
    332       2.6222      1.00000
    333       2.6660      1.00000
    334       3.1234      1.00000
    335       4.1656      0.00000
    336       5.3835      0.00000
    337       5.8537      0.00000
    338       5.9878      0.00000
    339       6.0256      0.00000
    340       6.1670      0.00000
 spin component 2
 k-point     3 :       0.0000    0.0000   -0.5000
  band No.  band energies     occupation
    329       2.1551      1.00000
    330       2.2456      1.00000
    331       2.5185      1.00000
    332       2.6231      1.00000
    333       2.6739      1.00000
    334       3.0958      0.82125
    335       4.1708      0.00000
    336       5.3902      0.00000
    337       5.7361      0.00000
    338       5.8805      0.00000
    339       5.9881      0.00000
    340       6.0997      0.00000
```

Pattern 2, reversed: 64 cycles, energy −966.5928 eV, root mean square force 1.151 eV/Å.

```
 spin component 1
 k-point     3 :       0.0000    0.0000   -0.5000
  band No.  band energies     occupation
    329       2.0762      1.00000
    330       2.1531      1.00000
    331       2.4263      1.00000
    332       2.6593      1.00000
    333       2.7815      1.00000
    334       3.2057      1.00000
    335       4.2656      0.00000
    336       5.3335      0.00000
    337       5.8953      0.00000
    338       6.0087      0.00000
    339       6.0157      0.00000
    340       6.1661      0.00000
 spin component 2
 k-point     3 :       0.0000    0.0000   -0.5000
  band No.  band energies     occupation
    329       2.1131      1.00000
    330       2.1945      1.00000
    331       2.4261      1.00000
    332       2.6837      1.00000
    333       2.7784      1.00000
    334       3.2563      0.99178
    335       4.2635      0.00000
    336       5.3410      0.00000
    337       5.9715      0.00000
    338       6.0105      0.00000
    339       6.1668      0.00000
    340       6.1842      0.00000
```

Pattern 3, forward: 34 cycles, energy −966.6070 eV, root mean square force 1.176 eV/Å.

```
 spin component 1
 k-point     3 :       0.0000    0.0000   -0.5000
  band No.  band energies     occupation
    329       2.2013      1.00000
    330       2.2100      1.00000
    331       2.3009      1.00000
    332       2.7776      1.00000
    333       2.9508      1.00000
    334       3.3710      1.00000
    335       4.2536      0.00000
    336       5.3620      0.00000
    337       5.8060      0.00000
    338       5.9049      0.00000
    339       5.9938      0.00000
    340       6.2059      0.00000
 spin component 2
 k-point     3 :       0.0000    0.0000   -0.5000
  band No.  band energies     occupation
    329       2.2015      1.00000
    330       2.2732      1.00000
    331       2.3273      1.00000
    332       2.8152      1.00000
    333       2.9386      1.00000
    334       3.4052      0.99996
    335       4.2539      0.00000
    336       5.3682      0.00000
    337       5.9032      0.00000
    338       5.9919      0.00000
    339       6.1279      0.00000
    340       6.2184      0.00000
```

Pattern 3, reversed: 29 cycles, energy −966.3391 eV, root mean square force 1.399 eV/Å.

```
 spin component 1
 k-point     3 :       0.0000    0.0000   -0.5000
  band No.  band energies     occupation
    329       2.1690      1.00000
    330       2.4319      1.00000
    331       2.4648      1.00000
    332       2.5091      1.00000
    333       2.7390      1.00000
    334       3.0290      1.00000
    335       4.1654      0.00000
    336       5.3265      0.00000
    337       5.6345      0.00000
    338       5.9715      0.00000
    339       6.0780      0.00000
    340       6.2028      0.00000
 spin component 2
 k-point     3 :       0.0000    0.0000   -0.5000
  band No.  band energies     occupation
    329       2.1684      1.00000
    330       2.3668      1.00000
    331       2.4492      1.00000
    332       2.5201      1.00000
    333       2.7394      1.00000
    334       2.8998      0.99998
    335       4.1673      0.00000
    336       5.3157      0.00000
    337       5.6048      0.00000
    338       5.7291      0.00000
    339       5.9599      0.00000
    340       6.0159      0.00000
```

| Pattern | Separation, forward (eV) | Reversed (eV) | Their mean (eV) | Less that at rest (meV) | Valence edge's shift (meV) | Conduction edge's shift (meV) |
| --- | --- | --- | --- | --- | --- | --- |
| 1 | 0.8398 | 1.1564 | 0.9981 | −98.2 | +39.7 | −58.5 |
| 2 | 1.0474 | 1.0578 | 1.0526 | −43.7 | +23.0 | −20.7 |
| 3 | 0.8829 | 1.1383 | 1.0106 | −85.7 | +58.4 | −27.3 |

The mean shift of the gap is −75.9 meV, with a standard error of 16.5 meV over the 3 patterns.

### The small supercell, of 42 atoms

At rest its 334 electrons fill 167 and 167 bands in the two spins. VASP's settings, its cycles and its levels round the gap were:

```
ENCUT = 500
EDIFF = 1.26e-05
NBANDS = 205
ISMEAR = 0
SIGMA = 0.02
ISPIN = 2
NUPDOWN = 0
LDAU = True
LDAUL = -1 -1 -1 2 -1
LDAUU = 0.0 0.0 0.0 2.4 0.0
METAGGA = R2SCAN
LUSE_VDW = True
BPARAM = 11.95
CPARAM = 0.0093
ISYM = -1
```

```
       N       E                     dE             d eps       ncg     rms          rms(c)
DAV:   1     0.988371637627E+04    0.98837E+04   -0.75629E+04  4145   0.942E+03
DAV:   2     0.442058727331E+04   -0.54631E+04   -0.46083E+04  2710   0.225E+03
DAV:   3     0.114649154597E+04   -0.32741E+04   -0.30779E+04  3500   0.771E+02
DAV:   4    -0.808947621252E+02   -0.12274E+04   -0.11379E+04  4830   0.712E+02
DAV:   5    -0.468702369059E+03   -0.38781E+03   -0.35629E+03  4830   0.525E+02
DAV:   6    -0.603160599737E+03   -0.13446E+03   -0.12670E+03  4905   0.334E+02    0.779E+01
DAV:   7    -0.492391733448E+03    0.11077E+03   -0.36707E+02  4850   0.303E+02    0.652E+01
DAV:   8    -0.483227646922E+03    0.91641E+01   -0.20396E+02  4720   0.256E+02    0.434E+01
DAV:   9    -0.482845141108E+03    0.38251E+00   -0.52012E+01  4910   0.116E+02    0.284E+01
DAV:  10    -0.485490009090E+03   -0.26449E+01   -0.23393E+01  4920   0.687E+01    0.189E+01
DAV:  11    -0.485125982605E+03    0.36403E+00   -0.64535E+00  4910   0.425E+01    0.109E+01
DAV:  12    -0.485034413181E+03    0.91569E-01   -0.30668E+00  4910   0.265E+01    0.422E+00
DAV:  13    -0.484906123285E+03    0.12829E+00   -0.74453E-01  4770   0.186E+01    0.502E+00
DAV:  14    -0.484920976185E+03   -0.14853E-01   -0.17044E-01  4680   0.416E+00    0.415E+00
DAV:  15    -0.484915741864E+03    0.52343E-02   -0.27125E-02  4880   0.455E+00    0.308E+00
DAV:  16    -0.484906043139E+03    0.96987E-02   -0.56931E-02  4910   0.116E+01    0.189E+00
DAV:  17    -0.484899578126E+03    0.64650E-02   -0.43761E-02  4910   0.758E+00    0.106E+00
DAV:  18    -0.484891804113E+03    0.77740E-02   -0.34515E-02  4920   0.715E+00    0.804E-01
DAV:  19    -0.484891039751E+03    0.76436E-03   -0.35806E-02  4920   0.631E+00    0.642E-01
DAV:  20    -0.484892300699E+03   -0.12609E-02   -0.21928E-02  4920   0.379E+00    0.446E-01
DAV:  21    -0.484892953996E+03   -0.65330E-03   -0.11648E-02  4800   0.336E+00    0.334E-01
DAV:  22    -0.484894738174E+03   -0.17842E-02   -0.11713E-02  4800   0.257E+00    0.248E-01
DAV:  23    -0.484896104284E+03   -0.13661E-02   -0.86597E-03  4740   0.232E+00    0.179E-01
DAV:  24    -0.484897338011E+03   -0.12337E-02   -0.80248E-03  4410   0.239E+00    0.173E-01
DAV:  25    -0.484898316916E+03   -0.97890E-03   -0.51409E-03  4920   0.969E-01    0.156E-01
DAV:  26    -0.484898807284E+03   -0.49037E-03   -0.14219E-03  4560   0.655E-01    0.179E-01
DAV:  27    -0.484899332449E+03   -0.52517E-03   -0.49445E-03  4640   0.802E-01    0.136E-01
DAV:  28    -0.484899640628E+03   -0.30818E-03   -0.11757E-03  2940   0.429E-01    0.115E-01
DAV:  29    -0.484899784865E+03   -0.14424E-03   -0.12879E-03  3610   0.493E-01    0.661E-02
DAV:  30    -0.484899864194E+03   -0.79330E-04   -0.47242E-04  2930   0.450E-01    0.428E-02
DAV:  31    -0.484899913948E+03   -0.49753E-04   -0.28540E-04  2600   0.327E-01    0.306E-02
DAV:  32    -0.484899961256E+03   -0.47309E-04   -0.75379E-04  2450   0.574E-01    0.361E-02
DAV:  33    -0.484900024091E+03   -0.62835E-04   -0.69727E-04  2940   0.356E-01    0.450E-02
DAV:  34    -0.484900066955E+03   -0.42863E-04   -0.18898E-04  2390   0.165E-01    0.410E-02
DAV:  35    -0.484900090706E+03   -0.23751E-04   -0.17522E-04  2010   0.220E-01    0.378E-02
DAV:  36    -0.484900112358E+03   -0.21651E-04   -0.26021E-04  2620   0.254E-01    0.359E-02
DAV:  37    -0.484900120462E+03   -0.81044E-05   -0.37796E-05  1680   0.118E-01
   1 F= -.48490012E+03 E0= -.48490012E+03  d E =-.545303-125  mag=    -0.0000
```

```
 spin component 1
 k-point     2 :       0.4000   -0.5000    0.0000
  band No.  band energies     occupation
    162       1.7809      1.00000
    163       1.8469      1.00000
    164       2.0450      1.00000
    165       2.4218      1.00000
    166       2.5414      1.00000
    167       3.1303      1.00000
    168       6.0260      0.00000
    169       6.2733      0.00000
    170       6.2772      0.00000
    171       6.4736      0.00000
    172       6.6218      0.00000
    173       6.7823      0.00000
 spin component 1
 k-point     3 :       0.0000    0.0000   -0.5000
  band No.  band energies     occupation
    162       1.6428      1.00000
    163       1.7903      1.00000
    164       2.0161      1.00000
    165       2.0861      1.00000
    166       2.1577      1.00000
    167       2.7059      1.00000
    168       4.2365      0.00000
    169       5.4089      0.00000
    170       5.8915      0.00000
    171       6.3092      0.00000
    172       6.3969      0.00000
    173       6.5689      0.00000
```

In the supercell's zone the valence edge lies at (0.4, −0.5, 0) in spin 1 (the other spin's is within 10 meV), and the conduction edge at (0, 0, −0.5) in spin 1 (the other spin's is within 10 meV). The gap at rest is 4.2365 − 3.1303 = 1.1062 eV, the energy is −484.9001 eV, and the root mean square force 0.073 eV/Å.

Vibrations mix levels that are closer than a phonon's energy, which here reaches 293 meV. So each edge is followed as the mean of a group of levels, cut off at the widest spacing that starts within 100 meV of the edge and ends beyond 35 meV. That is one level for the valence edge, at 3.1303 eV, and one level for the conduction edge, at 4.2365 eV. Their separation at rest is 1.1062 eV, and its change is taken as the gap's shift.

#### Small supercell at 0 K

Pattern 1, forward: 34 cycles, energy −483.3957 eV, root mean square force 1.185 eV/Å.

```
 spin component 1
 k-point     2 :       0.4000   -0.5000    0.0000
  band No.  band energies     occupation
    162       1.7342      1.00000
    163       1.8377      1.00000
    164       2.2632      1.00000
    165       2.5513      1.00000
    166       2.5822      1.00000
    167       3.0864      0.00461
    168       6.0582      0.00000
    169       6.0954      0.00000
    170       6.1595      0.00000
    171       6.3834      0.00000
    172       6.6673      0.00000
    173       6.7112      0.00000
 spin component 1
 k-point     3 :       0.0000    0.0000   -0.5000
  band No.  band energies     occupation
    162       1.7770      1.00000
    163       1.8955      1.00000
    164       1.9740      1.00000
    165       2.0960      1.00000
    166       2.2905      1.00000
    167       2.6248      1.00000
    168       4.0108      0.00000
    169       5.2390      0.00000
    170       5.9187      0.00000
    171       6.2539      0.00000
    172       6.4857      0.00000
    173       6.6510      0.00000
```

Pattern 1, reversed: 37 cycles, energy −483.2156 eV, root mean square force 1.269 eV/Å.

```
 spin component 1
 k-point     2 :       0.4000   -0.5000    0.0000
  band No.  band energies     occupation
    162       1.8730      1.00000
    163       1.8958      1.00000
    164       1.9746      1.00000
    165       2.2708      1.00000
    166       2.5619      1.00000
    167       3.1978      0.98184
    168       5.8510      0.00000
    169       5.9546      0.00000
    170       6.2675      0.00000
    171       6.3722      0.00000
    172       6.6413      0.00000
    173       6.7591      0.00000
 spin component 1
 k-point     3 :       0.0000    0.0000   -0.5000
  band No.  band energies     occupation
    162       1.7113      1.00000
    163       1.8768      1.00000
    164       2.0350      1.00000
    165       2.0837      1.00000
    166       2.1360      1.00000
    167       2.8271      1.00000
    168       4.4226      0.00000
    169       5.4566      0.00000
    170       5.8312      0.00000
    171       5.9354      0.00000
    172       6.2775      0.00000
    173       6.4518      0.00000
```

Pattern 2, forward: 37 cycles, energy −483.1154 eV, root mean square force 1.411 eV/Å.

```
 spin component 1
 k-point     2 :       0.4000   -0.5000    0.0000
  band No.  band energies     occupation
    162       1.7694      1.00000
    163       2.1756      1.00000
    164       2.2310      1.00000
    165       2.6008      1.00000
    166       3.0229      1.00000
    167       3.6429      0.00000
    168       6.2109      0.00000
    169       6.3709      0.00000
    170       6.6303      0.00000
    171       6.6886      0.00000
    172       6.7415      0.00000
    173       6.8832      0.00000
 spin component 1
 k-point     3 :       0.0000    0.0000   -0.5000
  band No.  band energies     occupation
    162       1.8619      1.00000
    163       2.1231      1.00000
    164       2.3462      1.00000
    165       2.4688      1.00000
    166       2.6327      1.00000
    167       3.1781      1.00000
    168       4.2124      0.00000
    169       5.3939      0.00000
    170       6.3082      0.00000
    171       6.5505      0.00000
    172       6.6752      0.00000
    173       6.8282      0.00000
```

Pattern 2, reversed: 37 cycles, energy −483.4666 eV, root mean square force 1.118 eV/Å.

```
 spin component 1
 k-point     2 :       0.4000   -0.5000    0.0000
  band No.  band energies     occupation
    162       1.6516      1.00000
    163       1.7119      1.00000
    164       2.0903      1.00000
    165       2.2906      1.00000
    166       2.4212      1.00000
    167       2.6333      0.00000
    168       5.5550      0.00000
    169       5.8141      0.00000
    170       5.9968      0.00000
    171       6.0658      0.00000
    172       6.2957      0.00000
    173       6.7649      0.00000
 spin component 1
 k-point     3 :       0.0000    0.0000   -0.5000
  band No.  band energies     occupation
    162       1.6159      1.00000
    163       1.7394      1.00000
    164       1.8257      1.00000
    165       2.0476      1.00000
    166       2.0939      1.00000
    167       2.2536      1.00000
    168       4.1566      0.00000
    169       5.3875      0.00000
    170       5.4275      0.00000
    171       5.8039      0.00000
    172       6.0497      0.00000
    173       6.1468      0.00000
```

| Pattern | Separation, forward (eV) | Reversed (eV) | Their mean (eV) | Less that at rest (meV) | Valence edge's shift (meV) | Conduction edge's shift (meV) |
| --- | --- | --- | --- | --- | --- | --- |
| 1 | 0.9244 | 1.2248 | 1.0746 | −31.6 | +11.8 | −19.8 |
| 2 | 0.5695 | 1.5233 | 1.0464 | −59.8 | +7.8 | −52.0 |

The mean shift of the gap is −45.7 meV, with a standard error of 14.1 meV over the 2 patterns.

### Wider groups of levels

Displacements also make the edge's levels repel those a little further out. That narrows the gap in the real crystal too, but a supercell holds only a few of those levels, and one that happens to lie close can push far too hard. In a flat band the outermost level is also just that of the site which the displacements favour most. The mean of a wider group, cut off at the widest spacing between 0.15 and 0.35 eV from the edge, has none of these effects among its own levels, real or not, though it keeps those with deeper ones, and may take in other bands that move differently. Its difference from the edge's own shift is counted as an error. In the main supercell the wide groups have 1 and 1 of the valence and conduction levels, whose means lie 1.0963 eV apart at rest. In the small supercell the wide groups have 1 and 1 of the valence and conduction levels, whose means lie 1.1062 eV apart at rest.

| Supercell | T (K) | Pattern | Separation, forward (eV) | Reversed (eV) | Their mean less that at rest (meV) |
| --- | --- | --- | --- | --- | --- |
| Main | 0 | 1 | 0.8398 | 1.1564 | −98.2 |
| Main | 0 | 2 | 1.0474 | 1.0578 | −43.7 |
| Main | 0 | 3 | 0.8829 | 1.1383 | −85.7 |
| Small | 0 | 1 | 0.9244 | 1.2248 | −31.6 |
| Small | 0 | 2 | 0.5695 | 1.5233 | −59.8 |

### The amplitudes against DFT's forces

The displaced supercells also test the amplitudes. DFT's forces F do the work W = −F·u against the displacements u, which for harmonic motion is twice the energy E above rest. So 2E − W/2 is the quadratic part of DFT's energy, which should equal the potential's harmonic energy, and W/2 − E is the quartic part.

| T (K) | Pattern | Potential's harmonic energy (eV) | E, mean of the pair (eV) | W, mean of the pair (eV) | Quadratic part (eV) | Quartic part (eV) |
| --- | --- | --- | --- | --- | --- | --- |
| 0 | 1 | 3.058 | 3.361 | 6.945 | 3.250 | 0.111 |
| 0 | 2 | 3.058 | 3.218 | 6.467 | 3.202 | 0.016 |
| 0 | 3 | 3.058 | 3.260 | 6.640 | 3.199 | 0.061 |

The mean work over twice the potential's mean harmonic energy is r = 1.093 at 0 K. A ratio above 1, from either part, means that DFT's own amplitudes would be smaller. Their squares, and with them the shift, go as 1/√r at 0 K and nearer to 1/r when warm.

### Polar waves longer than the supercell

A periodic supercell holds no wave longer than itself, and so misses the long-range field of those longitudinal optical phonons, which binds a free electron and a free hole. That part is added by Fröhlich's model, to lowest order, over a sphere of wave vectors with the volume of the supercell's zone. Its radius is q = (6π²/1179)^(1/3) = 0.3689 Å⁻¹. A phonon of energy ħω and strength s moves an edge of mass m into the gap by s (e²k/π) [(n + 1) arctan(q/k) + (n/2) ln|(q − k)/(q + k)|], where k = √(2mω/ħ), n is its Bose occupation and e² = 14.400 eV Å. The second term, for absorption, works against the first, so this part need not grow on warming. Its singularity at q = k is rounded off over a tenth of k.

The phonons and strengths are the poles of the inverse of the direction-averaged permittivity, from this structure's Born charges, modes at Γ and electronic permittivity, ε∞ = 3.207. Those three are taken from the calculation of the permittivity and Born charges, by perturbation theory and finite displacements. The strengths add up to 0.1732, which is 1/ε∞ less the inverse of the static permittivity. The bands' curvatures are second differences of VASP's r²SCAN levels in the relaxed structure, at each edge and 0.05 Å⁻¹ to either side of it:

| Inverse mass (1/mₑ) | Along x | Along y | Along z |
| --- | --- | --- | --- |
| Holes | 0.215 | 0.409 | 0.000 |
| Electrons | 2.173 | 3.055 | 0.010 |

The masses are the inverses of these, and are capped at 50 electron masses. An inverse mass under 0.1 means that the level moves by under 1 meV over that step, or the wrong way, so it shows little more than that the band is flat there. The formula is averaged over 400 directions d, along each of which the inverse mass is the sum of d²/m over x, y and z. Those masses are from a run without a U that started from parallel spins, and the permittivity has its own calculation's spin order and U, so they need not be of the supercell's electronic state.

| Phonon (meV) | Strength s | Hole at 0 K (meV) | Electron at 0 K (meV) |
| --- | --- | --- | --- |
| 4.12 | 0.0004 | 0.2 | 0.1 |
| 4.52 | 0.0001 | 0.1 | 0.0 |
| 5.37 | 0.0002 | 0.1 | 0.0 |
| 5.82 | 0.0017 | 1.0 | 0.4 |
| 6.40 | 0.0017 | 1.0 | 0.4 |
| 7.46 | 0.0005 | 0.3 | 0.1 |
| 8.58 | 0.0005 | 0.3 | 0.1 |
| 8.90 | 0.0006 | 0.4 | 0.2 |
| 9.34 | 0.0004 | 0.2 | 0.1 |
| 10.46 | 0.0002 | 0.2 | 0.1 |
| 11.80 | 0.0004 | 0.3 | 0.1 |
| 12.55 | 0.0011 | 0.8 | 0.4 |
| 13.40 | 0.0005 | 0.4 | 0.2 |
| 14.14 | 0.0002 | 0.2 | 0.1 |
| 14.99 | 0.0001 | 0.1 | 0.0 |
| 15.33 | 0.0004 | 0.3 | 0.1 |
| 15.86 | 0.0003 | 0.2 | 0.1 |
| 16.15 | 0.0002 | 0.2 | 0.1 |
| 16.74 | 0.0002 | 0.2 | 0.1 |
| 18.22 | 0.0002 | 0.2 | 0.1 |
| 19.76 | 0.0009 | 0.8 | 0.4 |
| 20.28 | 0.0002 | 0.2 | 0.1 |
| 20.98 | 0.0003 | 0.2 | 0.1 |
| 21.90 | 0.0002 | 0.2 | 0.1 |
| 22.21 | 0.0001 | 0.1 | 0.1 |
| 23.60 | 0.0029 | 2.7 | 1.3 |
| 24.75 | 0.0011 | 1.1 | 0.5 |
| 27.11 | 0.0012 | 1.2 | 0.6 |
| 27.30 | 0.0007 | 0.7 | 0.3 |
| 29.68 | 0.0001 | 0.1 | 0.1 |
| 30.52 | 0.0011 | 1.1 | 0.5 |
| 30.77 | 0.0002 | 0.3 | 0.1 |
| 31.94 | 0.0001 | 0.1 | 0.1 |
| 32.22 | 0.0048 | 4.9 | 2.4 |
| 32.33 | 0.0003 | 0.3 | 0.2 |
| 32.59 | 0.0006 | 0.6 | 0.3 |
| 33.17 | 0.0002 | 0.3 | 0.1 |
| 33.71 | 0.0022 | 2.2 | 1.1 |
| 33.81 | 0.0002 | 0.2 | 0.1 |
| 33.96 | 0.0022 | 2.3 | 1.1 |
| 34.63 | 0.0140 | 14.5 | 7.2 |
| 37.32 | 0.0003 | 0.4 | 0.2 |
| 39.93 | 0.0040 | 4.3 | 2.1 |
| 41.13 | 0.0015 | 1.7 | 0.8 |
| 41.33 | 0.0006 | 0.6 | 0.3 |
| 42.61 | 0.0034 | 3.8 | 1.9 |
| 44.17 | 0.0004 | 0.5 | 0.2 |
| 45.66 | 0.0010 | 1.1 | 0.6 |
| 47.20 | 0.0003 | 0.4 | 0.2 |
| 50.06 | 0.0012 | 1.4 | 0.7 |
| 52.71 | 0.0026 | 3.1 | 1.6 |
| 56.29 | 0.0009 | 1.0 | 0.5 |
| 59.38 | 0.0038 | 4.5 | 2.4 |
| 59.72 | 0.0017 | 2.1 | 1.1 |
| 61.57 | 0.0038 | 4.5 | 2.4 |
| 62.08 | 0.0036 | 4.3 | 2.3 |
| 62.15 | 0.0009 | 1.1 | 0.6 |
| 63.21 | 0.0050 | 6.1 | 3.3 |
| 64.07 | 0.0002 | 0.3 | 0.1 |
| 64.50 | 0.0002 | 0.2 | 0.1 |
| 65.01 | 0.0022 | 2.7 | 1.5 |
| 66.04 | 0.0027 | 3.3 | 1.8 |
| 68.15 | 0.0010 | 1.2 | 0.7 |
| 69.91 | 0.0022 | 2.7 | 1.5 |
| 72.22 | 0.0002 | 0.3 | 0.1 |
| 72.35 | 0.0008 | 0.9 | 0.5 |
| 74.55 | 0.0030 | 3.8 | 2.1 |
| 76.30 | 0.0002 | 0.2 | 0.1 |
| 76.61 | 0.0007 | 0.8 | 0.5 |
| 78.09 | 0.0083 | 10.5 | 5.8 |
| 80.56 | 0.0122 | 15.5 | 8.6 |
| 85.64 | 0.0100 | 12.8 | 7.2 |
| 86.18 | 0.0041 | 5.3 | 3.0 |
| 87.98 | 0.0001 | 0.2 | 0.1 |
| 88.59 | 0.0219 | 28.3 | 16.0 |
| 93.06 | 0.0108 | 14.0 | 8.0 |
| 95.25 | 0.0005 | 0.7 | 0.4 |
| 96.28 | 0.0005 | 0.6 | 0.3 |
| 120.63 | 0.0029 | 4.0 | 2.4 |
| 122.57 | 0.0029 | 4.0 | 2.4 |
| 128.70 | 0.0015 | 2.1 | 1.3 |
| 141.67 | 0.0026 | 3.6 | 2.2 |
| 142.73 | 0.0005 | 0.7 | 0.5 |
| 163.55 | 0.0005 | 0.7 | 0.4 |
| 164.67 | 0.0018 | 2.6 | 1.6 |
| Sum | 0.1732 | 203.4 | 109.7 |

Both edges move into the gap, so its shift is minus their sum. A band isn't parabolic over the whole sphere, so the sum is repeated with every mass halved and doubled, and the larger change is its error bar.

| T (K) | Shift of the gap (meV) | With the masses halved | Doubled | Error bar |
| --- | --- | --- | --- | --- |
| 0 | −313.0 | −255.4 | −371.0 | 57.9 |

Fröhlich's coupling constant, the sum of s e²k/2ħω averaged over directions, is 7.04 for holes and 2.64 for electrons with these masses. The carriers' calculation uses its own bands' thermally averaged masses and one effective phonon, so its constants differ.

### Thermal expansion

The gap's change with volume hasn't been calculated, so the shifts are at a fixed lattice.

### Error bars and the sum

The sampling error is the standard error over the patterns. The error from the choice of levels is the difference from the wide groups' mean shifts, of −75.9 meV at 0 K. The error from the size is the difference between the two supercells' wide groups at 0 K, |−75.9 − (−45.7)| = 30.2 meV, or that difference's standard error of 21.7 meV if it is more. It includes the smaller supercell's sampling noise and its coarser sum over the electrons' wave vectors, and tests no direction in which the two are equally long. At another temperature it is multiplied by the ratio of the wide groups' shifts, capped at 2. The error from the amplitudes is the shift times |1/√r − 1| at 0 K, and times |1/r − 1| above.

| T (K) | Sampling (meV) | Choice of levels (meV) | Supercell's size, by the wider groups (meV) | Amplitudes (meV) | In quadrature (meV) | DFT's restoring work over the harmonic one |
| --- | --- | --- | --- | --- | --- | --- |
| 0 | 16.5 | 0.0 | 30.2 | 3.3 | 34.5 | 1.09 |

The parts add up as follows, and their bars in quadrature.

| T (K) | In the supercell (meV) | By longer polar waves (meV) | In all (meV) |
| --- | --- | --- | --- |
| 0 | −76 ± 35 | −313 ± 58 | −389 ± 67 |

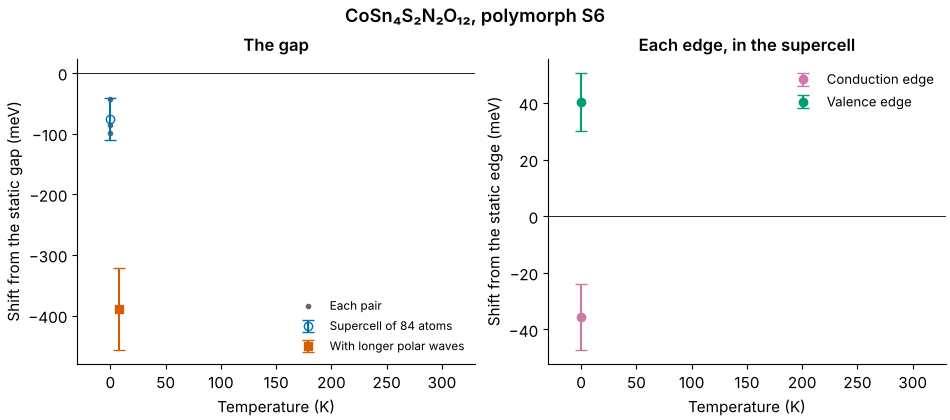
The gap's shift from its value with the atoms at rest, with its error bars (left), and each edge's shift in the main supercell, with its standard error (right). Points of one temperature are set a little apart.

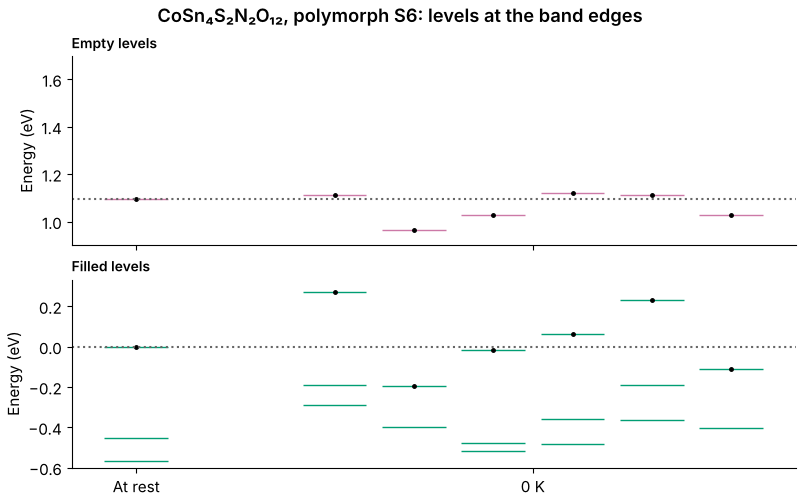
The levels at each band edge's wave vector in the main supercell, at rest and in each displaced arrangement that is used, measured from the highest filled level at rest. Black dots are the means that stand for the edges, and the dotted lines are those at rest.

### Limits

No bar covers the functional's error in the coupling. Self-trapping, spin disorder and spin–orbit coupling are left out. Each edge is followed at one wave vector and in one spin, and another may pass it.

6 of the supercell's 249 modes are imaginary or under 0.25 THz in the potential. They are given no amplitude, so their part of the harmonic shift is missing and no bar covers it.

The potential has no minimum at this structure, as relaxing moved its atoms by up to 1.40 Å. Its curvatures were taken at DFT's positions, where its forces reach 1.96 eV/Å, and no dynamics was run in it. It has no spins.

Fröhlich's coupling constant is 7.0 for holes, from the masses at the very edges and summed over all polar phonons (thermally averaged masses and one effective phonon, as used for mobility, give other values). The longer polar waves are taken only to lowest order, which no bar covers.

The longer polar waves' part is for a free electron and a free hole, and would be smaller for a bound pair. Its bar is from halving and doubling the masses. They come from a run without a U that started from parallel spins, so this state's own may lie outside that range.

Thermal expansion is left out.

Harmonic motion would pass 25 pm at 75 K, so no harmonic displacements were made above 0 K.

### Wall time and hardware

Phonons by finite displacements in PET-MAD, supercells of 84 and 42 atoms: 238 s of wall time on 16 virtual x86-64 CPUs (AMD EPYC), loading included

